# Simulated properties of FeCuNiO3, polymorph F1 (part 3 of 3)

The nominal charges in FeCuNiO3 are Fe +2, Cu +2, Ni +2 and O -2. A structure search gave the polymorphs and their orderings their names. “The learned potential” is the interatomic potential of that search. PET-MAD and PET-OMat are open learned potentials, and are named wherever they're used. Our DFT code, like VASP, is a plane-wave DFT code. These logs supplement a report on the compound, whose other calculations supply the inputs that aren't derived here.

F1-1, one ordering of polymorph F1, as relaxed in r²SCAN+rVV10 with no U, in fractional coordinates:
P21/m; a 5.162, b 3.002, c 16.336, α 90.0, β 96.0, γ 90.0
Fe 2e 0.032 0.250 0.346
Fe 2e 0.250 0.250 0.999
Cu 2e 0.146 0.750 0.176
Cu 2e 0.360 0.750 0.823
Ni 2e 0.252 0.750 0.501
Ni 2e 0.535 0.750 0.350
O 2e 0.387 0.250 0.428
O 2e 0.178 0.750 0.289
O 2e 0.317 0.750 0.711
O 2e 0.102 0.250 0.573
O 2e 0.106 0.750 0.064
O 2e 0.396 0.750 0.935
Fe has 6 O at 1.93–2.16 Å; Cu has 2 O at 1.82–1.83 Å; Ni has 6 O at 1.99–2.16 Å.
By those neighbours, the Fe polyhedra share edges with one another and form chains and sheets; no two Cu share an anion; the Ni polyhedra share corners and edges with one another and form sheets. All the bonds between cations and anions together form a three-dimensional network.

A calculation below may use another cell or other axes, or relax the structure again.

## Molecular dynamics of FeCuNiO3, polymorph F1

Classical molecular dynamics in a learned interatomic potential, by velocity Verlet with stochastic rescaling of the velocities and of the cell, which sample the constant-temperature, constant-pressure ensemble. It asks whether the structure survives heat, where it melts, and how its atoms move. The nuclei are classical, which overstates the heat capacity and the expansion of light or stiffly bound atoms near room temperature, and understates their motion. The potential has no explicit electrons or spins. The runs last tens of picoseconds in small boxes, so surviving them shows that nothing happens quickly, and says nothing of slow decomposition.

Polymorph F1 has several orderings. Those run were F1-4 (65%) and F1-1 (25%), with the shares that they stand for at 300 K, by which the averages are weighted. No run is long enough for the orderings to come to equilibrium, so each keeps the one that it began with unless atoms are seen to move.

### Ordering F1-4

#### The box

Relaxed again in the learned potential, the cell has 48 atoms, with a = 5.986, b = 5.993 and c = 16.277 Å, α = 95.3°, β = 90.0° and γ = 120.0°. Its volume is 10.480 Å³ per atom, the same as in r²SCAN+rVV10. This is the smallest cell with its shortest edges, and all directions below refer to it.

| Atom | Element | x | y | z |
| --- | --- | --- | --- | --- |
| 1 | O | 0.0645 | 0.6400 | 0.4275 |
| 2 | O | 0.2097 | 0.4278 | 0.2906 |
| 3 | O | 0.2872 | 0.5682 | 0.7098 |
| 4 | O | 0.9342 | 0.3545 | 0.5728 |
| 5 | O | 0.1775 | 0.3544 | 0.0638 |
| 6 | O | 0.3220 | 0.6458 | 0.9366 |
| 7 | O | 0.0654 | 0.1384 | 0.4268 |
| 8 | O | 0.7190 | 0.4318 | 0.2902 |
| 9 | O | 0.7819 | 0.5722 | 0.7094 |
| 10 | O | 0.9270 | 0.8616 | 0.5732 |
| 11 | O | 0.6762 | 0.3542 | 0.0634 |
| 12 | O | 0.8231 | 0.6456 | 0.9362 |
| 13 | O | 0.5780 | 0.1470 | 0.4279 |
| 14 | O | 0.7183 | 0.9320 | 0.2901 |
| 15 | O | 0.7863 | 0.0680 | 0.7099 |
| 16 | O | 0.4311 | 0.8530 | 0.5721 |
| 17 | O | 0.6766 | 0.8538 | 0.0633 |
| 18 | O | 0.8227 | 0.1462 | 0.9367 |
| 19 | O | 0.5797 | 0.6455 | 0.4272 |
| 20 | O | 0.2095 | 0.9273 | 0.2907 |
| 21 | O | 0.2822 | 0.0727 | 0.7093 |
| 22 | O | 0.4246 | 0.3600 | 0.5725 |
| 23 | O | 0.1772 | 0.8548 | 0.0640 |
| 24 | O | 0.3224 | 0.1452 | 0.9360 |
| 25 | Fe | 0.8925 | 0.2822 | 0.3457 |
| 26 | Fe | 0.1095 | 0.2176 | 0.6540 |
| 27 | Fe | 0.9999 | 0.5003 | 0.0005 |
| 28 | Fe | 0.8920 | 0.7824 | 0.3460 |
| 29 | Fe | 0.0001 | 0.0000 | 0.0000 |
| 30 | Fe | 0.6103 | 0.7178 | 0.6543 |
| 31 | Fe | 0.4994 | 0.0000 | 1.0000 |
| 32 | Fe | 0.4996 | 0.4997 | 0.9995 |
| 33 | Ni | 0.2511 | 0.5010 | 0.4990 |
| 34 | Ni | 0.1083 | 0.7172 | 0.6500 |
| 35 | Ni | 0.7501 | 0.4990 | 0.5010 |
| 36 | Ni | 0.3909 | 0.7829 | 0.3500 |
| 37 | Ni | 0.7488 | 0.0000 | 0.5000 |
| 38 | Ni | 0.3911 | 0.2828 | 0.3500 |
| 39 | Ni | 0.6080 | 0.2171 | 0.6500 |
| 40 | Ni | 0.2526 | 0.0000 | 0.5000 |
| 41 | Cu | 0.1960 | 0.3924 | 0.1773 |
| 42 | Cu | 0.3033 | 0.6082 | 0.8235 |
| 43 | Cu | 0.6951 | 0.3918 | 0.1765 |
| 44 | Cu | 0.8036 | 0.6076 | 0.8227 |
| 45 | Cu | 0.6950 | 0.8916 | 0.1764 |
| 46 | Cu | 0.8034 | 0.1084 | 0.8236 |
| 47 | Cu | 0.1957 | 0.8923 | 0.1774 |
| 48 | Cu | 0.3034 | 0.1077 | 0.8226 |

It was repeated 3×3×1 times, which gives 432 atoms and a box 15.5 Å wide at its narrowest. The time step was 2 fs, set by the lightest atom.

#### Heating until it flows

Three independent runs began at 100 K and were heated at 20 K/ps at zero pressure, with the cell free to change size and shape. The first run's table has every element. Each row is a mean over 2 ps. An element's order is the projection of its 20 strongest Bragg amplitudes on those of the crystal at rest, Re Σ F(hkl) F₀(hkl)* / Σ |F₀(hkl)|². Vibration lowers it gently, and melting takes it to 0. Its move is the mean squared shift, in Å², of its atoms' mean positions since two rows before. The order counts as lost from where its mean over the atoms stays under 0.25, which sliding layers or turning groups can bring about too. The box flows from where every element's move stays over 1.5 Å².

| T (K) | Enthalpy (meV/atom) | V (Å³/atom) | O order | Fe order | Ni order | Cu order | Mean order | O move | Fe move | Ni move | Cu move |
| --- | --- | --- | --- | --- | --- | --- | --- | --- | --- | --- | --- |
| 120 | 0.0 | 10.509 | 0.99 | 1.00 | 1.00 | 0.99 | 0.99 | 0.00 | 0.00 | 0.00 | 0.00 |
| 160 | 11.2 | 10.539 | 0.99 | 0.99 | 0.99 | 0.99 | 0.99 | 0.00 | 0.00 | 0.00 | 0.00 |
| 200 | 21.1 | 10.541 | 0.98 | 0.99 | 0.99 | 0.98 | 0.99 | 0.00 | 0.00 | 0.00 | 0.00 |
| 240 | 32.7 | 10.560 | 0.98 | 0.99 | 0.99 | 0.98 | 0.98 | 0.00 | 0.00 | 0.00 | 0.00 |
| 280 | 43.6 | 10.555 | 0.98 | 0.99 | 0.99 | 0.97 | 0.98 | 0.00 | 0.00 | 0.00 | 0.00 |
| 320 | 53.1 | 10.572 | 0.97 | 0.98 | 0.99 | 0.97 | 0.98 | 0.00 | 0.00 | 0.00 | 0.00 |
| 360 | 66.6 | 10.589 | 0.97 | 0.98 | 0.98 | 0.96 | 0.97 | 0.00 | 0.00 | 0.00 | 0.00 |
| 400 | 73.4 | 10.590 | 0.97 | 0.98 | 0.98 | 0.96 | 0.97 | 0.00 | 0.00 | 0.00 | 0.00 |
| 440 | 84.8 | 10.622 | 0.96 | 0.98 | 0.98 | 0.96 | 0.97 | 0.00 | 0.00 | 0.00 | 0.00 |
| 480 | 98.8 | 10.660 | 0.96 | 0.98 | 0.98 | 0.95 | 0.96 | 0.00 | 0.00 | 0.00 | 0.00 |
| 520 | 103.4 | 10.647 | 0.95 | 0.97 | 0.98 | 0.95 | 0.96 | 0.00 | 0.00 | 0.00 | 0.00 |
| 560 | 113.8 | 10.670 | 0.95 | 0.97 | 0.97 | 0.95 | 0.96 | 0.00 | 0.00 | 0.00 | 0.00 |
| 600 | 125.3 | 10.647 | 0.95 | 0.97 | 0.97 | 0.95 | 0.96 | 0.00 | 0.00 | 0.00 | 0.00 |
| 640 | 140.9 | 10.682 | 0.94 | 0.97 | 0.97 | 0.94 | 0.95 | 0.00 | 0.00 | 0.00 | 0.00 |
| 680 | 156.3 | 10.703 | 0.93 | 0.96 | 0.96 | 0.94 | 0.94 | 0.00 | 0.00 | 0.00 | 0.00 |
| 720 | 166.9 | 10.722 | 0.92 | 0.95 | 0.96 | 0.93 | 0.94 | 0.00 | 0.00 | 0.00 | 0.00 |
| 760 | 169.9 | 10.735 | 0.93 | 0.96 | 0.96 | 0.92 | 0.94 | 0.00 | 0.00 | 0.00 | 0.00 |
| 800 | 183.6 | 10.757 | 0.92 | 0.95 | 0.96 | 0.92 | 0.93 | 0.00 | 0.00 | 0.00 | 0.00 |
| 840 | 194.1 | 10.778 | 0.92 | 0.95 | 0.96 | 0.92 | 0.93 | 0.00 | 0.00 | 0.00 | 0.00 |
| 880 | 205.1 | 10.763 | 0.91 | 0.95 | 0.96 | 0.91 | 0.92 | 0.00 | 0.00 | 0.00 | 0.00 |
| 920 | 212.3 | 10.788 | 0.91 | 0.94 | 0.95 | 0.91 | 0.92 | 0.00 | 0.00 | 0.00 | 0.00 |
| 960 | 225.1 | 10.802 | 0.90 | 0.94 | 0.95 | 0.90 | 0.92 | 0.00 | 0.00 | 0.00 | 0.00 |
| 1000 | 231.6 | 10.794 | 0.91 | 0.94 | 0.95 | 0.89 | 0.92 | 0.00 | 0.00 | 0.00 | 0.00 |
| 1040 | 248.7 | 10.840 | 0.90 | 0.93 | 0.95 | 0.89 | 0.91 | 0.00 | 0.00 | 0.00 | 0.00 |
| 1080 | 254.9 | 10.800 | 0.89 | 0.93 | 0.94 | 0.89 | 0.90 | 0.00 | 0.00 | 0.00 | 0.00 |
| 1120 | 264.6 | 10.854 | 0.89 | 0.93 | 0.94 | 0.89 | 0.91 | 0.00 | 0.00 | 0.00 | 0.00 |
| 1160 | 279.0 | 10.850 | 0.88 | 0.92 | 0.94 | 0.88 | 0.90 | 0.00 | 0.00 | 0.00 | 0.00 |
| 1200 | 291.2 | 10.932 | 0.88 | 0.93 | 0.93 | 0.88 | 0.90 | 0.00 | 0.00 | 0.00 | 0.00 |
| 1240 | 295.3 | 10.891 | 0.87 | 0.92 | 0.93 | 0.88 | 0.89 | 0.00 | 0.00 | 0.00 | 0.00 |
| 1280 | 301.4 | 10.912 | 0.88 | 0.92 | 0.94 | 0.88 | 0.90 | 0.00 | 0.00 | 0.00 | 0.00 |
| 1320 | 324.2 | 10.906 | 0.87 | 0.92 | 0.93 | 0.87 | 0.89 | 0.00 | 0.00 | 0.00 | 0.00 |
| 1360 | 346.3 | 10.982 | 0.86 | 0.91 | 0.93 | 0.85 | 0.88 | 0.00 | 0.00 | 0.00 | 0.00 |
| 1400 | 355.8 | 10.974 | 0.85 | 0.91 | 0.92 | 0.86 | 0.87 | 0.00 | 0.00 | 0.00 | 0.00 |
| 1440 | 355.4 | 10.952 | 0.86 | 0.91 | 0.92 | 0.85 | 0.87 | 0.00 | 0.00 | 0.00 | 0.00 |
| 1480 | 379.3 | 11.016 | 0.84 | 0.89 | 0.92 | 0.83 | 0.86 | 0.00 | 0.00 | 0.00 | 0.00 |
| 1520 | 385.6 | 11.012 | 0.83 | 0.89 | 0.91 | 0.83 | 0.86 | 0.01 | 0.01 | 0.01 | 0.01 |
| 1560 | 399.2 | 11.019 | 0.82 | 0.89 | 0.90 | 0.83 | 0.85 | 0.00 | 0.00 | 0.00 | 0.01 |
| 1600 | 421.7 | 11.068 | 0.81 | 0.87 | 0.90 | 0.83 | 0.84 | 0.00 | 0.00 | 0.00 | 0.01 |
| 1640 | 419.3 | 11.024 | 0.81 | 0.88 | 0.90 | 0.80 | 0.84 | 0.01 | 0.01 | 0.00 | 0.01 |
| 1680 | 420.2 | 11.038 | 0.82 | 0.90 | 0.90 | 0.81 | 0.84 | 0.00 | 0.00 | 0.00 | 0.01 |
| 1720 | 441.5 | 11.089 | 0.81 | 0.88 | 0.90 | 0.82 | 0.84 | 0.00 | 0.00 | 0.00 | 0.01 |
| 1760 | 455.0 | 11.079 | 0.81 | 0.88 | 0.89 | 0.80 | 0.83 | 0.01 | 0.01 | 0.00 | 0.01 |
| 1800 | 475.3 | 11.135 | 0.79 | 0.88 | 0.88 | 0.78 | 0.82 | 0.01 | 0.01 | 0.01 | 0.01 |
| 1840 | 461.4 | 11.135 | 0.78 | 0.86 | 0.88 | 0.77 | 0.81 | 0.00 | 0.00 | 0.00 | 0.01 |
| 1880 | 508.0 | 11.155 | 0.77 | 0.85 | 0.87 | 0.77 | 0.80 | 0.00 | 0.00 | 0.00 | 0.01 |
| 1920 | 499.3 | 11.143 | 0.78 | 0.85 | 0.87 | 0.78 | 0.80 | 0.02 | 0.01 | 0.01 | 0.01 |
| 1960 | 530.9 | 11.300 | 0.77 | 0.86 | 0.88 | 0.78 | 0.80 | 0.01 | 0.01 | 0.01 | 0.02 |
| 2000 | 556.3 | 11.286 | 0.72 | 0.81 | 0.85 | 0.75 | 0.76 | 0.01 | 0.01 | 0.01 | 0.02 |
| 2040 | 537.7 | 11.237 | 0.76 | 0.85 | 0.87 | 0.74 | 0.79 | 0.02 | 0.01 | 0.01 | 0.03 |
| 2080 | 568.9 | 11.304 | 0.73 | 0.83 | 0.85 | 0.73 | 0.77 | 0.03 | 0.03 | 0.02 | 0.03 |
| 2120 | 581.3 | 11.368 | 0.75 | 0.84 | 0.86 | 0.74 | 0.78 | 0.02 | 0.01 | 0.01 | 0.02 |
| 2160 | 616.4 | 11.386 | 0.69 | 0.80 | 0.82 | 0.70 | 0.73 | 0.01 | 0.02 | 0.01 | 0.03 |
| 2200 | 606.9 | 11.355 | 0.71 | 0.81 | 0.84 | 0.69 | 0.74 | 0.01 | 0.01 | 0.01 | 0.03 |
| 2240 | 613.0 | 11.421 | 0.73 | 0.84 | 0.84 | 0.71 | 0.76 | 0.02 | 0.02 | 0.01 | 0.03 |
| 2280 | 663.9 | 11.474 | 0.69 | 0.80 | 0.83 | 0.66 | 0.73 | 0.03 | 0.02 | 0.02 | 0.04 |
| 2320 | 698.0 | 11.487 | 0.60 | 0.72 | 0.79 | 0.59 | 0.65 | 0.05 | 0.06 | 0.03 | 0.23 |
| 2360 | 669.5 | 11.444 | 0.65 | 0.76 | 0.81 | 0.65 | 0.70 | 0.04 | 0.03 | 0.02 | 1.23 |
| 2400 | 690.8 | 11.356 | 0.56 | 0.63 | 0.79 | 0.54 | 0.61 | 0.23 | 0.33 | 0.03 | 1.72 |
| 2440 | 780.1 | 11.441 | 0.33 | 0.27 | 0.71 | 0.21 | 0.36 | 0.51 | 0.89 | 0.05 | 5.41 |
| 2480 | 937.4 | 12.349 | 0.16 | 0.18 | 0.42 | 0.10 | 0.20 | 1.64 | 2.05 | 0.82 | 16.60 |
| 2520 | 1034.2 | 13.271 | 0.02 | 0.03 | 0.05 | 0.00 | 0.02 | 10.98 | 8.58 | 9.06 | 26.58 |
| 2560 | 1058.9 | 13.327 | 0.01 | -0.01 | 0.04 | 0.01 | 0.01 | 18.38 | 12.02 | 19.82 | 20.96 |
| 2600 | 1067.0 | 13.323 | 0.00 | 0.00 | 0.01 | 0.00 | 0.00 | 19.60 | 13.13 | 20.56 | 28.19 |
| 2640 | 1088.9 | 13.516 | 0.00 | 0.00 | 0.01 | -0.01 | 0.00 | 20.54 | 18.10 | 21.08 | 31.91 |
| 2680 | 1143.3 | 13.980 | 0.00 | -0.01 | 0.03 | 0.01 | 0.00 | 24.63 | 23.52 | 22.69 | 35.97 |

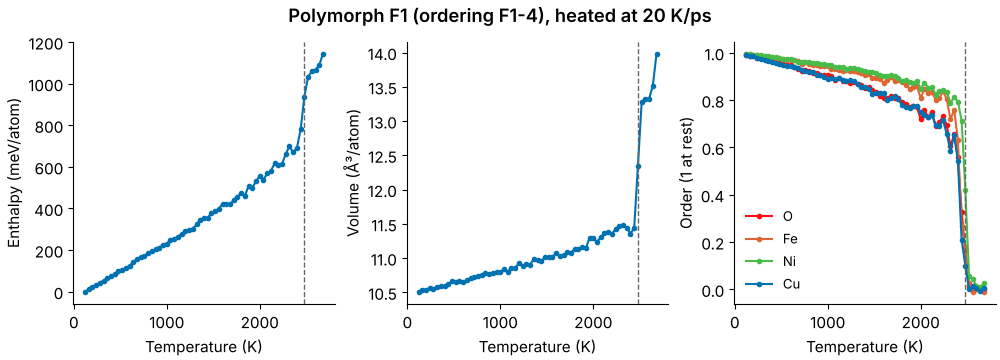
The enthalpy (from the first point), volume and each element's order as polymorph F1 (ordering F1-4) is heated at 20 K/ps in the learned potential. The dashed line, at 2480 K, is where the order's mean over the atoms falls under 0.25 for good.

Heated at 20 K/ps, the crystal lost its order at about 2480 K, and all its atoms flowed from about 2520 K. A perfect crystal with no surface superheats at this rate, so it would melt below where it flowed.

Another run, with the order's mean over the atoms, and the least move among the elements:

| T (K) | Enthalpy (meV/atom) | V (Å³/atom) | Mean order | Move |
| --- | --- | --- | --- | --- |
| 120 | 0.0 | 10.514 | 0.99 | 0.00 |
| 160 | 9.4 | 10.529 | 0.99 | 0.00 |
| 200 | 20.6 | 10.545 | 0.98 | 0.00 |
| 240 | 31.3 | 10.545 | 0.98 | 0.00 |
| 280 | 41.0 | 10.553 | 0.98 | 0.00 |
| 320 | 52.5 | 10.590 | 0.97 | 0.00 |
| 360 | 63.0 | 10.587 | 0.97 | 0.00 |
| 400 | 73.4 | 10.586 | 0.97 | 0.00 |
| 440 | 80.7 | 10.600 | 0.97 | 0.00 |
| 480 | 94.6 | 10.622 | 0.96 | 0.00 |
| 520 | 106.8 | 10.640 | 0.96 | 0.00 |
| 560 | 113.8 | 10.653 | 0.96 | 0.00 |
| 600 | 120.2 | 10.651 | 0.95 | 0.00 |
| 640 | 138.4 | 10.694 | 0.95 | 0.00 |
| 680 | 150.5 | 10.695 | 0.94 | 0.00 |
| 720 | 165.6 | 10.714 | 0.94 | 0.00 |
| 760 | 169.4 | 10.741 | 0.94 | 0.00 |
| 800 | 180.2 | 10.741 | 0.94 | 0.00 |
| 840 | 195.3 | 10.757 | 0.93 | 0.00 |
| 880 | 204.9 | 10.751 | 0.93 | 0.00 |
| 920 | 211.8 | 10.796 | 0.93 | 0.00 |
| 960 | 233.6 | 10.830 | 0.92 | 0.00 |
| 1000 | 240.0 | 10.816 | 0.91 | 0.00 |
| 1040 | 244.0 | 10.840 | 0.91 | 0.00 |
| 1080 | 258.8 | 10.842 | 0.91 | 0.00 |
| 1120 | 271.7 | 10.872 | 0.91 | 0.00 |
| 1160 | 288.4 | 10.899 | 0.89 | 0.00 |
| 1200 | 287.4 | 10.908 | 0.90 | 0.00 |
| 1240 | 303.1 | 10.886 | 0.89 | 0.00 |
| 1280 | 307.5 | 10.911 | 0.89 | 0.00 |
| 1320 | 331.7 | 10.940 | 0.88 | 0.00 |
| 1360 | 333.9 | 10.940 | 0.89 | 0.00 |
| 1400 | 353.3 | 10.979 | 0.88 | 0.00 |
| 1440 | 364.2 | 10.967 | 0.87 | 0.00 |
| 1480 | 364.1 | 10.984 | 0.87 | 0.00 |
| 1520 | 381.4 | 11.009 | 0.87 | 0.00 |
| 1560 | 397.5 | 11.073 | 0.86 | 0.00 |
| 1600 | 418.1 | 11.062 | 0.85 | 0.00 |
| 1640 | 418.8 | 11.032 | 0.85 | 0.00 |
| 1680 | 424.0 | 11.009 | 0.85 | 0.00 |
| 1720 | 441.1 | 11.095 | 0.84 | 0.00 |
| 1760 | 460.8 | 11.155 | 0.84 | 0.00 |
| 1800 | 478.7 | 11.131 | 0.82 | 0.00 |
| 1840 | 477.5 | 11.148 | 0.82 | 0.01 |
| 1880 | 505.6 | 11.227 | 0.81 | 0.00 |
| 1920 | 514.2 | 11.296 | 0.80 | 0.00 |
| 1960 | 531.9 | 11.218 | 0.78 | 0.01 |
| 2000 | 531.5 | 11.227 | 0.78 | 0.01 |
| 2040 | 550.3 | 11.323 | 0.79 | 0.01 |
| 2080 | 570.0 | 11.280 | 0.76 | 0.01 |
| 2120 | 580.7 | 11.221 | 0.75 | 0.01 |
| 2160 | 633.6 | 11.356 | 0.74 | 0.02 |
| 2200 | 619.7 | 11.415 | 0.76 | 0.01 |
| 2240 | 626.9 | 11.354 | 0.68 | 0.02 |
| 2280 | 676.2 | 11.415 | 0.65 | 0.01 |
| 2320 | 694.1 | 11.320 | 0.50 | 0.06 |
| 2360 | 747.5 | 11.354 | 0.41 | 0.06 |
| 2400 | 782.4 | 11.464 | 0.34 | 0.25 |
| 2440 | 830.0 | 11.658 | 0.30 | 0.13 |
| 2480 | 960.7 | 12.645 | 0.07 | 3.34 |
| 2520 | 1039.4 | 13.341 | 0.01 | 12.36 |
| 2560 | 1033.5 | 13.395 | 0.01 | 13.63 |
| 2600 | 1063.7 | 13.516 | 0.01 | 15.38 |
| 2640 | 1074.5 | 13.381 | 0.00 | 19.24 |

Another run, with the order's mean over the atoms, and the least move among the elements:

| T (K) | Enthalpy (meV/atom) | V (Å³/atom) | Mean order | Move |
| --- | --- | --- | --- | --- |
| 120 | 0.0 | 10.511 | 0.99 | 0.00 |
| 160 | 10.8 | 10.532 | 0.99 | 0.00 |
| 200 | 23.4 | 10.541 | 0.99 | 0.00 |
| 240 | 33.2 | 10.552 | 0.98 | 0.00 |
| 280 | 42.9 | 10.560 | 0.98 | 0.00 |
| 320 | 50.7 | 10.560 | 0.98 | 0.00 |
| 360 | 61.3 | 10.594 | 0.97 | 0.00 |
| 400 | 75.1 | 10.613 | 0.97 | 0.00 |
| 440 | 86.8 | 10.604 | 0.97 | 0.00 |
| 480 | 96.4 | 10.638 | 0.96 | 0.00 |
| 520 | 108.7 | 10.642 | 0.96 | 0.00 |
| 560 | 119.5 | 10.670 | 0.95 | 0.00 |
| 600 | 130.2 | 10.685 | 0.95 | 0.00 |
| 640 | 135.7 | 10.690 | 0.95 | 0.00 |
| 680 | 148.8 | 10.688 | 0.94 | 0.00 |
| 720 | 162.4 | 10.709 | 0.94 | 0.00 |
| 760 | 171.4 | 10.732 | 0.94 | 0.00 |
| 800 | 177.9 | 10.724 | 0.93 | 0.00 |
| 840 | 190.0 | 10.749 | 0.93 | 0.00 |
| 880 | 200.8 | 10.764 | 0.93 | 0.00 |
| 920 | 220.9 | 10.808 | 0.92 | 0.00 |
| 960 | 227.9 | 10.793 | 0.92 | 0.00 |
| 1000 | 242.9 | 10.794 | 0.91 | 0.00 |
| 1040 | 246.6 | 10.852 | 0.91 | 0.00 |
| 1080 | 260.1 | 10.871 | 0.90 | 0.00 |
| 1120 | 273.2 | 10.889 | 0.90 | 0.00 |
| 1160 | 272.4 | 10.837 | 0.90 | 0.00 |
| 1200 | 291.9 | 10.898 | 0.90 | 0.00 |
| 1240 | 302.6 | 10.875 | 0.89 | 0.00 |
| 1280 | 310.0 | 10.892 | 0.89 | 0.00 |
| 1320 | 331.7 | 10.915 | 0.88 | 0.00 |
| 1360 | 338.0 | 10.951 | 0.88 | 0.00 |
| 1400 | 358.7 | 10.982 | 0.87 | 0.00 |
| 1440 | 364.7 | 11.000 | 0.88 | 0.00 |
| 1480 | 376.3 | 11.021 | 0.88 | 0.00 |
| 1520 | 386.5 | 11.025 | 0.86 | 0.00 |
| 1560 | 400.1 | 11.055 | 0.86 | 0.00 |
| 1600 | 421.2 | 11.101 | 0.86 | 0.00 |
| 1640 | 425.8 | 11.056 | 0.85 | 0.00 |
| 1680 | 427.4 | 11.092 | 0.85 | 0.00 |
| 1720 | 446.0 | 11.081 | 0.84 | 0.01 |
| 1760 | 460.5 | 11.096 | 0.83 | 0.00 |
| 1800 | 463.5 | 11.163 | 0.81 | 0.01 |
| 1840 | 463.1 | 11.146 | 0.82 | 0.00 |
| 1880 | 507.5 | 11.204 | 0.80 | 0.00 |
| 1920 | 521.2 | 11.224 | 0.79 | 0.01 |
| 1960 | 523.4 | 11.193 | 0.80 | 0.01 |
| 2000 | 525.3 | 11.257 | 0.80 | 0.00 |
| 2040 | 563.1 | 11.280 | 0.79 | 0.00 |
| 2080 | 554.7 | 11.287 | 0.78 | 0.00 |
| 2120 | 589.6 | 11.313 | 0.77 | 0.01 |
| 2160 | 607.8 | 11.355 | 0.75 | 0.01 |
| 2200 | 602.9 | 11.333 | 0.78 | 0.01 |
| 2240 | 631.2 | 11.307 | 0.61 | 0.04 |
| 2280 | 646.2 | 11.219 | 0.57 | 0.13 |
| 2320 | 688.4 | 11.246 | 0.50 | 0.03 |
| 2360 | 735.9 | 11.324 | 0.45 | 0.09 |
| 2400 | 743.6 | 11.391 | 0.47 | 0.04 |
| 2440 | 737.5 | 11.350 | 0.48 | 0.02 |
| 2480 | 771.0 | 11.485 | 0.45 | 0.03 |
| 2520 | 780.4 | 11.404 | 0.30 | 0.30 |
| 2560 | 822.1 | 11.598 | 0.35 | 0.17 |
| 2600 | 970.4 | 12.584 | 0.13 | 1.38 |
| 2640 | 1060.1 | 13.444 | 0.01 | 10.91 |
| 2680 | 1130.9 | 13.798 | 0.01 | 15.46 |
| 2720 | 1121.0 | 13.780 | 0.01 | 19.76 |
| 2760 | 1126.0 | 13.636 | 0.00 | 18.06 |
| 2800 | 1128.1 | 13.687 | 0.00 | 20.76 |

Read in the same way, the runs give:

| Run | Order lost (K) | Flows (K) |
| --- | --- | --- |
| 1 | 2480 | 2520 |
| 2 | 2480 | 2480 |
| 3 | 2600 | 2640 |

Over 3 independent heating runs the order was lost at 2520 ± 40 K. That error is the runs' scatter, and leaves out the potential's own. It is the standard error of the mean, or half the step between rows if that is larger.

#### The crystal beside its own melt

A second copy of the box was melted, and cooled to 1760 K. That melt and the crystal were each followed there for 8 ps at zero pressure. The enthalpy is from the crystal at rest. Errors are from five blocks, and are doubled, since blocks so short are correlated.

|  | Enthalpy (meV/atom) | V (Å³/atom) |
| --- | --- | --- |
| Crystal | 483.8 ± 12.8 | 11.114 ± 0.017 |
| Melt | 789.8 ± 10.5 | 12.438 ± 0.071 |

So the heat of melting at that temperature is 789.8 − 483.8 = 306 ± 17 meV per atom, and the volume changes by 12.438/11.114 − 1 = 12%. A melt that is thick at that temperature may not have had time to settle, which those errors leave out.

A surface takes away the barrier to melting, so such a melt was stacked on a slab of the crystal 31.6 Å thick, cut across the b axis where that leaves the least dipole. That gave 1296 atoms, 50.4 Å long, with two interfaces of 303 Å². Copies settled for 4 ps at each temperature and then ran for 40 ps at zero pressure. Melting takes up heat and freezing gives it out, so the enthalpy shows which side grows. The table has it in meV per atom, from the mean of each run's first three values.

| Time (ps) | 1410 K | 1590 K | 1760 K | 1940 K | 2120 K | 2290 K |
| --- | --- | --- | --- | --- | --- | --- |
| 1 | 4.2 | 8.8 | 5.1 | 5.6 | -14.4 | -41.1 |
| 3 | -0.9 | -4.3 | 1.6 | -0.3 | -2.7 | 10.1 |
| 5 | -3.3 | -4.4 | -6.7 | -5.3 | 17.2 | 31.0 |
| 7 | -3.8 | -8.0 | -4.4 | -9.8 | 16.5 | 61.0 |
| 9 | -10.0 | -0.8 | 3.3 | 5.9 | 38.2 | 71.4 |
| 11 | -16.0 | -9.4 | 7.5 | 2.2 | 40.6 | 90.3 |
| 13 | -12.9 | -1.6 | 2.2 | 10.5 | 52.8 | 85.1 |
| 15 | -11.3 | -3.1 | 9.7 | 19.5 | 82.1 | 88.3 |
| 17 | -13.2 | -16.7 | 8.7 | 7.0 | 95.8 | 102.9 |
| 19 | -14.2 | -14.8 | 15.8 | 11.6 | 105.1 | 77.6 |
| 21 | -18.5 | -4.6 | 6.8 | 7.4 | 121.2 | 90.2 |
| 23 | -18.0 | -8.0 | 2.0 | 24.5 | 138.7 | 89.0 |
| 25 | -12.9 | -11.7 | -10.8 | 38.9 | 144.5 | 90.2 |
| 27 | -10.0 | -16.8 | 10.9 | 44.3 | 147.4 | 90.9 |
| 29 | -7.9 | -16.5 | 1.5 | 39.3 | 145.0 | 85.7 |
| 31 | -11.1 | -14.5 | 7.7 | 38.3 | 143.5 | 73.9 |
| 33 | -4.4 | -21.9 | 2.9 | 44.5 | 139.4 | 90.8 |
| 35 | -7.7 | -19.1 | 3.8 | 45.3 | 157.5 | 87.1 |
| 37 | -10.2 | -21.0 | 14.8 | 53.8 | 150.2 | 89.0 |
| 39 | -13.2 | -12.0 | 11.4 | 58.5 | 141.0 | 108.6 |

The mean of the last three values, over the heat of melting of 306 meV per atom, is the run's rise, which is about the share of the box that melted between those times. It misses what melted sooner, so it can be small in a hot run whose slab has gone. Its error is from the scatter between successive values, taken 1.6 times since they are correlated. The table also gives the share of each element's atoms in the slab that ended within 1.5 Å of where they began, and the share of the melt's atoms within 0.7 Å of the crystal's lattice, carried on beyond its faces, at the start and at the end. A run melts if its rise is over 6% and over twice its error. If instead no element kept 30% of its places, its slab counts as gone, by melting while it settled, provided that a colder run melted. Otherwise it has only left its places, as sliding would do too. It grows if half the melt ends on the lattice, or if the enthalpy fell by 6% and the share on the lattice rose by 10 points, since a cold melt also gives out heat by relaxing.

| T (K) | Rise (%) | O kept (%) | Fe kept (%) | Ni kept (%) | Cu kept (%) | Melt on the lattice (%) | Verdict |
| --- | --- | --- | --- | --- | --- | --- | --- |
| 1410 | -3 ± 1 | 100 | 99 | 100 | 100 | 13 to 28 | steady |
| 1590 | -6 ± 2 | 100 | 100 | 99 | 99 | 20 to 34 | steady |
| 1760 | 3 ± 3 | 96 | 96 | 97 | 83 | 13 to 13 | steady |
| 1940 | 17 ± 2 | 74 | 74 | 78 | 42 | 4 to 6 | melts |
| 2120 | 49 ± 3 | 1 | 1 | 0 | 0 | 8 to 4 | melts |
| 2290 | 31 ± 5 | 0 | 1 | 1 | 0 | 6 to 4 | melts |

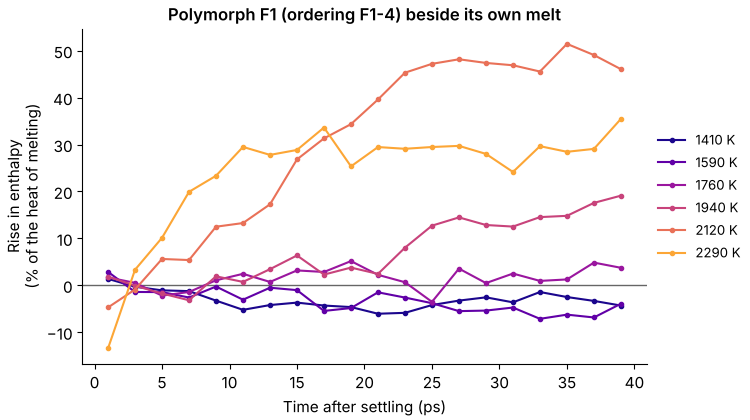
The enthalpy of a box of polymorph F1 (ordering F1-4) and its melt against time, at 6 temperatures, from each run's start and as a share of the heat of melting. A rising line is melting, and a falling one is growth or a relaxing melt. A level line is a slab that neither melts nor grows, or one that has already gone.

Beside its own melt it melted from 1940 K, and at 1760 K did not clearly melt in 40 ps. It was never seen to grow, so the melting point may be well below 1940 K, and below runs in which the slab stood. A complex crystal grows far more slowly than it melts, and a slab this thin can melt a little below the bulk. This is melting to a liquid of the same composition, and a real sample may first split into other compounds, which takes longer than any of these runs.

#### Runs at fixed temperatures

Independent runs began from the crystal at rest. Each settled for 10 ps and was measured for 20 ps at zero pressure, and then ran for 20 ps in its mean cell with a weak thermostat, so that the vibrations are undisturbed. The temperatures were chosen from the runs above. The enthalpy is measured from the crystal at rest, and errors are from five blocks.

| T set (K) | T found (K) | Enthalpy (meV/atom) | V (Å³/atom) | a (Å) | b (Å) | c (Å) | α (°) | β (°) | γ (°) |
| --- | --- | --- | --- | --- | --- | --- | --- | --- | --- |
| 300 | 301 | 78.7 ± 0.6 | 10.573 ± 0.003 | 6.004 ± 0.001 | 6.017 ± 0.003 | 16.313 ± 0.004 | 95.29 ± 0.12 | 90.17 ± 0.10 | 119.97 ± 0.04 |
| 675 | 671 | 177.6 ± 1.1 | 10.700 ± 0.005 | 6.033 ± 0.005 | 6.045 ± 0.004 | 16.344 ± 0.006 | 95.20 ± 0.07 | 90.11 ± 0.11 | 119.93 ± 0.06 |
| 1050 | 1043 | 279.9 ± 1.4 | 10.826 ± 0.004 | 6.067 ± 0.003 | 6.082 ± 0.006 | 16.380 ± 0.016 | 95.49 ± 0.16 | 89.28 ± 0.21 | 120.16 ± 0.03 |
| 1400 | 1394 | 380.6 ± 3.0 | 10.990 ± 0.007 | 6.098 ± 0.004 | 6.108 ± 0.006 | 16.432 ± 0.012 | 95.56 ± 0.26 | 89.69 ± 0.24 | 119.86 ± 0.06 |
| 1775 | 1774 | 495.6 ± 2.9 | 11.127 ± 0.005 | 6.136 ± 0.007 | 6.146 ± 0.006 | 16.434 ± 0.025 | 94.94 ± 0.58 | 89.66 ± 0.41 | 119.96 ± 0.06 |

A run that is still changing shows a drift. These are successive tenths of each measured stretch, as the enthalpy in meV per atom and V in Å³ per atom.

| Tenth | 300 K | 675 K | 1050 K | 1400 K | 1775 K |
| --- | --- | --- | --- | --- | --- |
| 1 | 79.6, 10.571 | 171.1, 10.696 | 279.6, 10.840 | 375.8, 10.984 | 490.1, 11.123 |
| 2 | 80.2, 10.583 | 177.3, 10.701 | 285.2, 10.835 | 369.4, 10.956 | 482.2, 11.120 |
| 3 | 80.5, 10.559 | 176.4, 10.713 | 282.4, 10.827 | 379.9, 10.997 | 485.1, 11.114 |
| 4 | 79.9, 10.567 | 175.8, 10.704 | 278.4, 10.816 | 372.6, 10.954 | 499.5, 11.154 |
| 5 | 78.8, 10.573 | 179.4, 10.678 | 275.5, 10.835 | 377.3, 10.985 | 497.7, 11.133 |
| 6 | 78.0, 10.578 | 179.8, 10.684 | 274.9, 10.835 | 385.2, 11.024 | 502.8, 11.125 |
| 7 | 76.9, 10.576 | 177.3, 10.715 | 281.1, 10.812 | 381.4, 10.969 | 506.7, 11.111 |
| 8 | 77.9, 10.578 | 178.6, 10.702 | 275.6, 10.819 | 384.4, 11.014 | 496.6, 11.110 |
| 9 | 76.4, 10.566 | 182.0, 10.708 | 281.7, 10.796 | 396.0, 11.007 | 508.0, 11.165 |
| 10 | 79.2, 10.580 | 178.2, 10.702 | 284.1, 10.842 | 384.5, 11.006 | 487.5, 11.110 |

Straight lines were put through the runs at 300, 675, 1050, 1400 and 1775 K. They take the two coldest runs, and further ones for as long as the framework stands, no element diffuses and the relaxed frame stays within 3 meV per atom of the coldest's (below). A line's slope is Σ (T − T̄) y / Σ (T − T̄)², where T is the temperature found and Σ (T − T̄)² = 1346305 K². With y = ln V, the volume's expansion is 47.231/1346305 = 35 ± 1 × 10⁻⁶/K. The same for a, b and c gives 15 ± 1, 14 ± 1 and 5 ± 1 × 10⁻⁶/K. With y the enthalpy in meV, the heat capacity is 380441/1346305 = 0.2826 meV/K per atom, or 3.28 ± 0.05 k. The errors are from the blocks' errors, or from the points' scatter about the line where that is larger. These are means over that range with classical nuclei, and a classical harmonic crystal has exactly 3 k.

#### Whether it survives

The last frame of each run was relaxed at 0 K, cell and all. A crystal that only vibrated returns to its starting energy, one that gathered defects ends above it, and an end below it is a lower structure or distortion that this box can hold. The framework counts as standing if the order's mean over the atoms is over 0.2 and some element's is over 0.3.

| T (K) | O order | Fe order | Ni order | Cu order | Mean order | Relaxed energy (meV/atom) | Relaxed V (Å³/atom) | Atoms off their sites |
| --- | --- | --- | --- | --- | --- | --- | --- | --- |
| 300 | 0.97 | 0.98 | 0.99 | 0.97 | 0.97 | 0.0 | 10.481 | 0 |
| 675 | 0.93 | 0.96 | 0.97 | 0.93 | 0.94 | 0.0 | 10.480 | 0 |
| 1050 | 0.90 | 0.94 | 0.95 | 0.90 | 0.91 | 0.0 | 10.480 | 0 |
| 1400 | 0.85 | 0.91 | 0.92 | 0.85 | 0.87 | 0.0 | 10.480 | 0 |
| 1775 | 0.81 | 0.88 | 0.90 | 0.80 | 0.83 | 0.0 | 10.480 | 0 |

The framework stood for 50 ps at 300, 675, 1050, 1400 and 1775 K. Relaxed at 0 K, the last frame from 300, 675, 1050, 1400 and 1775 K returned to the starting structure. No element's own diffusion was resolved while the framework stood.

#### Thermal motion

The atoms' paths were followed over the last 40 ps of each run.

The mean squared displacement of O, in Å²:

| Time (ps) | 300 K | 675 K | 1050 K | 1400 K | 1775 K |
| --- | --- | --- | --- | --- | --- |
| 0.05 | 0.027 | 0.063 | 0.102 | 0.148 | 0.198 |
| 0.10 | 0.027 | 0.063 | 0.102 | 0.149 | 0.204 |
| 0.15 | 0.031 | 0.073 | 0.120 | 0.178 | 0.240 |
| 0.25 | 0.030 | 0.071 | 0.112 | 0.170 | 0.234 |
| 0.45 | 0.030 | 0.069 | 0.111 | 0.170 | 0.238 |
| 0.75 | 0.027 | 0.064 | 0.105 | 0.164 | 0.232 |
| 1.35 | 0.034 | 0.076 | 0.114 | 0.159 | 0.201 |
| 2.30 | 0.032 | 0.069 | 0.105 | 0.153 | 0.228 |
| 4.00 | 0.030 | 0.063 | 0.102 | 0.170 | 0.223 |
| 6.00 | 0.032 | 0.064 | 0.101 | 0.178 | 0.229 |
| 8.00 | 0.031 | 0.066 | 0.102 | 0.163 | 0.239 |
| 10.00 | 0.028 | 0.069 | 0.103 | 0.155 | 0.239 |
| 12.00 | 0.025 | 0.071 | 0.105 | 0.162 | 0.234 |
| 14.00 | 0.025 | 0.072 | 0.105 | 0.169 | 0.234 |
| 16.00 | 0.030 | 0.074 | 0.107 | 0.168 | 0.221 |

The mean squared displacement of Fe, in Å²:

| Time (ps) | 300 K | 675 K | 1050 K | 1400 K | 1775 K |
| --- | --- | --- | --- | --- | --- |
| 0.05 | 0.022 | 0.049 | 0.076 | 0.105 | 0.132 |
| 0.10 | 0.039 | 0.087 | 0.139 | 0.197 | 0.257 |
| 0.15 | 0.037 | 0.085 | 0.139 | 0.205 | 0.276 |
| 0.25 | 0.031 | 0.070 | 0.109 | 0.165 | 0.226 |
| 0.45 | 0.032 | 0.070 | 0.114 | 0.179 | 0.251 |
| 0.75 | 0.027 | 0.067 | 0.111 | 0.173 | 0.242 |
| 1.35 | 0.039 | 0.086 | 0.125 | 0.166 | 0.205 |
| 2.30 | 0.037 | 0.073 | 0.110 | 0.158 | 0.237 |
| 4.00 | 0.033 | 0.066 | 0.107 | 0.181 | 0.231 |
| 6.00 | 0.036 | 0.068 | 0.106 | 0.192 | 0.239 |
| 8.00 | 0.035 | 0.070 | 0.106 | 0.172 | 0.249 |
| 10.00 | 0.031 | 0.075 | 0.107 | 0.159 | 0.239 |
| 12.00 | 0.028 | 0.076 | 0.110 | 0.165 | 0.242 |
| 14.00 | 0.028 | 0.077 | 0.113 | 0.176 | 0.240 |
| 16.00 | 0.032 | 0.083 | 0.109 | 0.175 | 0.235 |

The mean squared displacement of Ni, in Å²:

| Time (ps) | 300 K | 675 K | 1050 K | 1400 K | 1775 K |
| --- | --- | --- | --- | --- | --- |
| 0.05 | 0.022 | 0.049 | 0.076 | 0.106 | 0.134 |
| 0.10 | 0.033 | 0.080 | 0.130 | 0.191 | 0.254 |
| 0.15 | 0.024 | 0.061 | 0.104 | 0.164 | 0.232 |
| 0.25 | 0.026 | 0.060 | 0.093 | 0.140 | 0.193 |
| 0.45 | 0.024 | 0.057 | 0.092 | 0.143 | 0.206 |
| 0.75 | 0.023 | 0.059 | 0.095 | 0.145 | 0.198 |
| 1.35 | 0.027 | 0.065 | 0.100 | 0.141 | 0.185 |
| 2.30 | 0.027 | 0.059 | 0.092 | 0.141 | 0.204 |
| 4.00 | 0.024 | 0.057 | 0.094 | 0.148 | 0.196 |
| 6.00 | 0.025 | 0.057 | 0.090 | 0.151 | 0.204 |
| 8.00 | 0.026 | 0.057 | 0.091 | 0.140 | 0.210 |
| 10.00 | 0.023 | 0.059 | 0.092 | 0.145 | 0.203 |
| 12.00 | 0.024 | 0.058 | 0.094 | 0.139 | 0.208 |
| 14.00 | 0.022 | 0.062 | 0.094 | 0.143 | 0.218 |
| 16.00 | 0.024 | 0.062 | 0.095 | 0.140 | 0.209 |

The mean squared displacement of Cu, in Å²:

| Time (ps) | 300 K | 675 K | 1050 K | 1400 K | 1775 K |
| --- | --- | --- | --- | --- | --- |
| 0.05 | 0.023 | 0.053 | 0.084 | 0.115 | 0.145 |
| 0.10 | 0.064 | 0.148 | 0.237 | 0.328 | 0.418 |
| 0.15 | 0.091 | 0.210 | 0.341 | 0.477 | 0.622 |
| 0.25 | 0.062 | 0.150 | 0.258 | 0.392 | 0.581 |
| 0.45 | 0.058 | 0.131 | 0.202 | 0.277 | 0.359 |
| 0.75 | 0.035 | 0.088 | 0.149 | 0.240 | 0.377 |
| 1.35 | 0.047 | 0.128 | 0.226 | 0.321 | 0.417 |
| 2.30 | 0.054 | 0.122 | 0.196 | 0.298 | 0.446 |
| 4.00 | 0.051 | 0.128 | 0.205 | 0.294 | 0.428 |
| 6.00 | 0.057 | 0.126 | 0.204 | 0.311 | 0.430 |
| 8.00 | 0.052 | 0.121 | 0.203 | 0.301 | 0.424 |
| 10.00 | 0.054 | 0.122 | 0.207 | 0.311 | 0.440 |
| 12.00 | 0.053 | 0.127 | 0.202 | 0.295 | 0.450 |
| 14.00 | 0.052 | 0.120 | 0.219 | 0.307 | 0.457 |
| 16.00 | 0.052 | 0.124 | 0.203 | 0.298 | 0.427 |

U is the variance of an atom's position along one direction, for the atoms that kept to one site, with their mean position over each picosecond within 1 Å of it, and B = 8π²U is the thermal factor that diffraction would measure. Their errors are from the scatter among copies of one site, and from how far the run was off its temperature, and are doubled, since the copies don't move independently. The counts and the furthest move compare an atom's mean position in the last picosecond with that in the first, so they leave out vibration and fast turning. D is a sixth of the slope of the mean squared displacement, between a tenth and four tenths of the run. It is resolved if it's over three times its error, from resampling the atoms, and ten atoms went beyond 2 Å, or if it's over twice its error and five went beyond 6 Å. The element then diffuses if two went beyond 6 Å, and otherwise D is an upper limit. Short of that, it changes place if any atom went beyond 2 Å, and strays if over a quarter of its atoms didn't keep to one site. Otherwise it vibrates, off its site if half its atoms ended over 0.5 Å from any.

| T (K) | Element | Atoms | Kept one site | Median from a site (Å) | U (Å²) | B (Å²) | Over 2 Å | Over 6 Å | Furthest (Å) | D (cm²/s) | Verdict |
| --- | --- | --- | --- | --- | --- | --- | --- | --- | --- | --- | --- |
| 300 | O | 216 | 216 | 0.01 | 0.0047 ± 0.0001 | 0.37 ± 0.01 | 0 | 0 | 0.1 | not resolved | vibrates |
| 300 | Fe | 72 | 72 | 0.01 | 0.0052 ± 0.0001 | 0.41 ± 0.01 | 0 | 0 | 0.0 | not resolved | vibrates |
| 300 | Ni | 72 | 72 | 0.01 | 0.0040 ± 0.0001 | 0.31 ± 0.01 | 0 | 0 | 0.0 | not resolved | vibrates |
| 300 | Cu | 72 | 72 | 0.01 | 0.0088 ± 0.0002 | 0.69 ± 0.02 | 0 | 0 | 0.0 | not resolved | vibrates |
| 675 | O | 216 | 216 | 0.02 | 0.0111 ± 0.0001 | 0.87 ± 0.01 | 0 | 0 | 0.1 | not resolved | vibrates |
| 675 | Fe | 72 | 72 | 0.02 | 0.0118 ± 0.0002 | 0.93 ± 0.02 | 0 | 0 | 0.1 | not resolved | vibrates |
| 675 | Ni | 72 | 72 | 0.02 | 0.0096 ± 0.0002 | 0.76 ± 0.01 | 0 | 0 | 0.1 | not resolved | vibrates |
| 675 | Cu | 72 | 72 | 0.03 | 0.0207 ± 0.0006 | 1.64 ± 0.05 | 0 | 0 | 0.1 | not resolved | vibrates |
| 1050 | O | 216 | 216 | 0.03 | 0.0178 ± 0.0002 | 1.41 ± 0.02 | 0 | 0 | 0.1 | not resolved | vibrates |
| 1050 | Fe | 72 | 72 | 0.03 | 0.0189 ± 0.0003 | 1.49 ± 0.02 | 0 | 0 | 0.1 | not resolved | vibrates |
| 1050 | Ni | 72 | 72 | 0.03 | 0.0157 ± 0.0003 | 1.24 ± 0.02 | 0 | 0 | 0.1 | not resolved | vibrates |
| 1050 | Cu | 72 | 72 | 0.04 | 0.0346 ± 0.0010 | 2.73 ± 0.08 | 0 | 0 | 0.2 | not resolved | vibrates |
| 1400 | O | 216 | 216 | 0.04 | 0.0271 ± 0.0003 | 2.14 ± 0.02 | 0 | 0 | 0.2 | not resolved | vibrates |
| 1400 | Fe | 72 | 72 | 0.04 | 0.0286 ± 0.0004 | 2.25 ± 0.03 | 0 | 0 | 0.1 | not resolved | vibrates |
| 1400 | Ni | 72 | 72 | 0.04 | 0.0241 ± 0.0004 | 1.91 ± 0.03 | 0 | 0 | 0.1 | not resolved | vibrates |
| 1400 | Cu | 72 | 72 | 0.06 | 0.0509 ± 0.0013 | 4.02 ± 0.10 | 0 | 0 | 0.2 | not resolved | vibrates |
| 1775 | O | 216 | 216 | 0.05 | 0.0384 ± 0.0002 | 3.03 ± 0.02 | 0 | 0 | 0.2 | not resolved | vibrates |
| 1775 | Fe | 72 | 72 | 0.05 | 0.0398 ± 0.0004 | 3.14 ± 0.03 | 0 | 0 | 0.3 | not resolved | vibrates |
| 1775 | Ni | 72 | 72 | 0.05 | 0.0340 ± 0.0004 | 2.69 ± 0.03 | 0 | 0 | 0.2 | not resolved | vibrates |
| 1775 | Cu | 72 | 72 | 0.07 | 0.0725 ± 0.0017 | 5.72 ± 0.13 | 0 | 0 | 0.2 | not resolved | vibrates |

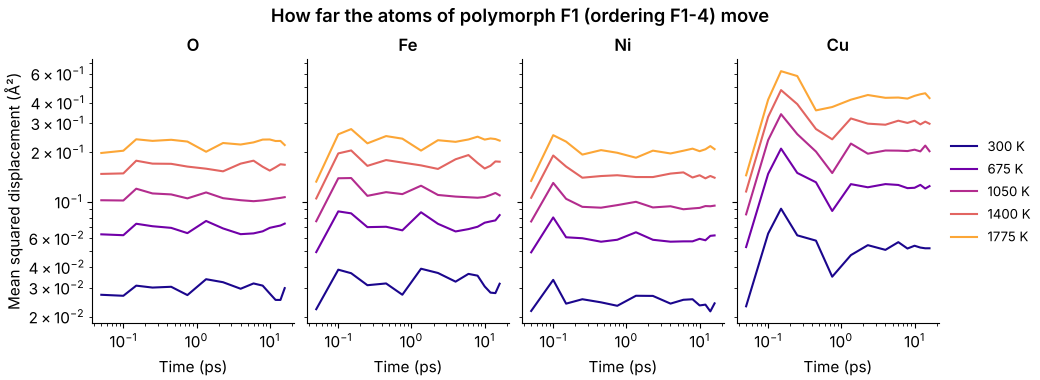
Each element's mean squared displacement against time in polymorph F1 (ordering F1-4), with no defects put in. A level line is bounded motion, such as vibration or a group's turning, and one that keeps rising is hopping, diffusion or the sliding of layers or chains.

#### Radial distributions

g(r) is the density of one element's atoms at a distance r from another's, over their mean density. It was gathered in the mean cell in steps of 0.05 Å, and is printed in steps of 0.1 Å from the first that isn't empty.

At 300 K:

| r (Å) | O–O | O–Fe | O–Ni | O–Cu | Fe–Fe | Fe–Ni | Fe–Cu | Ni–Ni | Ni–Cu | Cu–Cu |
| --- | --- | --- | --- | --- | --- | --- | --- | --- | --- | --- |
| 1.75 | 0 | 0.01 | 0 | 1.59 | 0 | 0 | 0 | 0 | 0 | 0 |
| 1.85 | 0 | 1.77 | 0.22 | 7.46 | 0 | 0 | 0 | 0 | 0 | 0 |
| 1.95 | 0 | 9.22 | 4.06 | 0.87 | 0 | 0 | 0 | 0 | 0 | 0 |
| 2.05 | 0 | 8.12 | 9.21 | 0 | 0 | 0 | 0 | 0 | 0 | 0 |
| 2.15 | 0 | 3.61 | 7.09 | 0 | 0 | 0 | 0 | 0 | 0 | 0 |
| 2.25 | 0 | 1.39 | 2.27 | 0 | 0 | 0 | 0 | 0 | 0 | 0 |
| 2.35 | 0 | 0.30 | 0.31 | 0 | 0 | 0 | 0 | 0 | 0 | 0 |
| 2.45 | 0 | 0.05 | 0.02 | 0 | 0 | 0 | 0 | 0 | 0 | 0 |
| 2.55 | 0.16 | 0.01 | 0 | 0 | 0 | 0 | 0 | 0 | 0 | 0.04 |
| 2.65 | 1.32 | 0 | 0 | 0 | 0 | 0 | 0 | 0 | 0 | 0.66 |
| 2.75 | 2.67 | 0 | 0 | 0 | 0 | 0.04 | 0 | 0.17 | 0 | 2.43 |
| 2.85 | 3.86 | 0 | 0 | 0 | 1.13 | 1.09 | 0 | 4.00 | 0 | 5.82 |
| 2.95 | 5.58 | 0 | 0 | 0 | 9.16 | 6.29 | 0.03 | 16.11 | 0 | 8.38 |
| 3.05 | 4.50 | 0 | 0 | 0 | 10.31 | 8.57 | 0.37 | 15.34 | 0.08 | 8.33 |
| 3.15 | 1.42 | 0 | 0.01 | 0.04 | 1.66 | 3.01 | 2.65 | 3.49 | 0.89 | 5.17 |
| 3.25 | 0.16 | 0 | 0.13 | 0.47 | 0.07 | 0.29 | 6.27 | 0.20 | 2.74 | 2.11 |
| 3.35 | 0.01 | 0.07 | 0.59 | 2.02 | 0 | 0.01 | 7.10 | 0 | 2.51 | 0.61 |
| 3.45 | 0 | 0.64 | 1.03 | 4.62 | 0 | 0 | 3.57 | 0 | 0.71 | 0.10 |
| 3.55 | 0.07 | 2.28 | 2.12 | 5.24 | 0 | 0 | 0.64 | 0 | 0.04 | 0.02 |
| 3.65 | 0.50 | 3.12 | 3.29 | 2.95 | 0 | 0 | 0.04 | 0 | 0 | 0 |
| 3.75 | 0.25 | 1.68 | 2.02 | 0.81 | 0 | 0 | 0 | 0 | 0 | 0 |
| 3.85 | 0.06 | 0.41 | 0.44 | 0.13 | 0 | 0 | 0 | 0 | 0 | 0 |
| 3.95 | 0.50 | 0.05 | 0.02 | 0.01 | 0 | 0 | 0 | 0 | 0 | 0 |
| 4.05 | 1.25 | 0 | 0 | 0.05 | 0 | 0.08 | 0.02 | 0.27 | 0 | 0 |
| 4.15 | 1.31 | 0 | 0 | 0.53 | 0 | 0.73 | 0.15 | 2.20 | 0.03 | 0 |
| 4.25 | 0.69 | 0 | 0.01 | 1.45 | 0 | 1.77 | 0.79 | 3.82 | 0.24 | 0 |
| 4.35 | 0.16 | 0 | 0.20 | 1.69 | 0 | 1.24 | 2.28 | 1.82 | 0.83 | 0 |
| 4.45 | 0.04 | 0.06 | 1.39 | 1.18 | 0 | 0.28 | 3.57 | 0.27 | 1.27 | 0 |
| 4.55 | 0.20 | 0.86 | 3.23 | 0.41 | 0 | 0.04 | 2.97 | 0.01 | 0.98 | 0 |
| 4.65 | 0.78 | 3.57 | 4.67 | 0.04 | 0 | 0 | 1.28 | 0 | 0.37 | 0 |
| 4.75 | 1.31 | 4.47 | 4.59 | 0 | 0 | 0 | 0.27 | 0 | 0.06 | 0.03 |
| 4.85 | 1.35 | 2.62 | 2.10 | 0 | 0 | 0 | 0.03 | 0 | 0 | 0.20 |
| 4.95 | 1.52 | 1.50 | 0.77 | 0.02 | 0.05 | 0.06 | 0.02 | 0.14 | 0.01 | 0.75 |
| 5.05 | 2.39 | 0.90 | 0.26 | 0.22 | 0.70 | 0.80 | 0.14 | 2.20 | 0.11 | 1.85 |
| 5.15 | 2.96 | 0.33 | 0.03 | 0.75 | 3.02 | 3.45 | 0.87 | 7.83 | 0.76 | 2.80 |
| 5.25 | 2.04 | 0.04 | 0 | 1.38 | 3.45 | 4.28 | 2.69 | 7.53 | 1.87 | 2.76 |
| 5.35 | 0.65 | 0 | 0 | 1.85 | 1.31 | 1.80 | 4.75 | 2.18 | 2.10 | 1.81 |
| 5.45 | 0.08 | 0.01 | 0 | 2.23 | 0.24 | 0.24 | 4.38 | 0.19 | 1.47 | 0.76 |
| 5.55 | 0.05 | 0.08 | 0.02 | 2.09 | 0.05 | 0.01 | 2.19 | 0 | 0.62 | 0.24 |
| 5.65 | 0.25 | 0.32 | 0.11 | 1.23 | 0.21 | 0.02 | 0.55 | 0 | 0.12 | 0.15 |
| 5.75 | 0.47 | 0.65 | 0.25 | 0.47 | 0.95 | 0.19 | 0.07 | 0.06 | 0.06 | 0.58 |
| 5.85 | 0.63 | 0.71 | 0.27 | 0.46 | 2.36 | 0.66 | 0 | 0.91 | 0.50 | 1.83 |
| 5.95 | 1.43 | 0.39 | 0.19 | 1.16 | 4.42 | 1.12 | 0 | 3.40 | 2.14 | 3.79 |

At 675 K:

| r (Å) | O–O | O–Fe | O–Ni | O–Cu | Fe–Fe | Fe–Ni | Fe–Cu | Ni–Ni | Ni–Cu | Cu–Cu |
| --- | --- | --- | --- | --- | --- | --- | --- | --- | --- | --- |
| 1.65 | 0 | 0 | 0 | 0.04 | 0 | 0 | 0 | 0 | 0 | 0 |
| 1.75 | 0 | 0.17 | 0.02 | 2.28 | 0 | 0 | 0 | 0 | 0 | 0 |
| 1.85 | 0 | 2.99 | 0.81 | 5.52 | 0 | 0 | 0 | 0 | 0 | 0 |
| 1.95 | 0 | 7.81 | 4.60 | 1.91 | 0 | 0 | 0 | 0 | 0 | 0 |
| 2.05 | 0 | 7.16 | 7.56 | 0.18 | 0 | 0 | 0 | 0 | 0 | 0 |
| 2.15 | 0 | 3.86 | 5.92 | 0.01 | 0 | 0 | 0 | 0 | 0 | 0 |
| 2.25 | 0 | 1.59 | 2.95 | 0 | 0 | 0 | 0 | 0 | 0 | 0 |
| 2.35 | 0 | 0.66 | 1.06 | 0 | 0 | 0 | 0 | 0 | 0 | 0.03 |
| 2.45 | 0.06 | 0.24 | 0.27 | 0 | 0 | 0 | 0 | 0 | 0 | 0.22 |
| 2.55 | 0.41 | 0.08 | 0.05 | 0 | 0 | 0 | 0 | 0 | 0 | 0.85 |
| 2.65 | 1.35 | 0.02 | 0.01 | 0 | 0.01 | 0.02 | 0 | 0.13 | 0 | 1.94 |
| 2.75 | 2.63 | 0 | 0 | 0 | 0.23 | 0.36 | 0.01 | 1.29 | 0 | 3.65 |
| 2.85 | 3.80 | 0 | 0 | 0 | 2.27 | 1.91 | 0.04 | 5.42 | 0.01 | 4.95 |
| 2.95 | 4.49 | 0 | 0 | 0.02 | 6.95 | 4.94 | 0.27 | 11.57 | 0.09 | 5.99 |
| 3.05 | 3.92 | 0 | 0.01 | 0.11 | 8.13 | 6.45 | 1.10 | 12.13 | 0.38 | 5.38 |
| 3.15 | 2.16 | 0.01 | 0.05 | 0.40 | 3.84 | 3.93 | 2.98 | 6.59 | 1.19 | 4.51 |
| 3.25 | 0.74 | 0.05 | 0.23 | 1.11 | 0.84 | 1.40 | 5.05 | 1.91 | 1.91 | 3.28 |
| 3.35 | 0.16 | 0.24 | 0.58 | 2.26 | 0.09 | 0.28 | 5.42 | 0.31 | 1.95 | 1.76 |
| 3.45 | 0.04 | 0.90 | 1.16 | 3.36 | 0 | 0.04 | 3.75 | 0.02 | 1.09 | 0.87 |
| 3.55 | 0.14 | 1.79 | 1.91 | 3.62 | 0 | 0 | 1.63 | 0 | 0.34 | 0.37 |
| 3.65 | 0.36 | 2.28 | 2.41 | 2.85 | 0 | 0 | 0.49 | 0 | 0.06 | 0.09 |
| 3.75 | 0.28 | 1.79 | 1.96 | 1.68 | 0 | 0 | 0.09 | 0 | 0.01 | 0.03 |
| 3.85 | 0.23 | 0.88 | 1.00 | 0.70 | 0 | 0 | 0.02 | 0.01 | 0 | 0.01 |
| 3.95 | 0.56 | 0.29 | 0.29 | 0.26 | 0 | 0.05 | 0.04 | 0.12 | 0.02 | 0.01 |
| 4.05 | 0.95 | 0.06 | 0.06 | 0.23 | 0 | 0.23 | 0.15 | 0.66 | 0.05 | 0 |
| 4.15 | 1.03 | 0.01 | 0.01 | 0.63 | 0 | 0.72 | 0.46 | 1.84 | 0.19 | 0 |
| 4.25 | 0.74 | 0 | 0.09 | 1.19 | 0 | 1.18 | 1.06 | 2.58 | 0.38 | 0 |
| 4.35 | 0.38 | 0.04 | 0.46 | 1.40 | 0 | 1.03 | 2.01 | 2.01 | 0.66 | 0 |
| 4.45 | 0.22 | 0.30 | 1.44 | 1.14 | 0 | 0.63 | 2.49 | 0.91 | 0.84 | 0.01 |
| 4.55 | 0.34 | 1.22 | 2.80 | 0.58 | 0 | 0.24 | 2.40 | 0.25 | 0.83 | 0.03 |
| 4.65 | 0.69 | 2.71 | 3.86 | 0.20 | 0 | 0.05 | 1.63 | 0.05 | 0.52 | 0.09 |
| 4.75 | 1.08 | 3.45 | 3.82 | 0.05 | 0.01 | 0.01 | 0.81 | 0.01 | 0.23 | 0.27 |
| 4.85 | 1.36 | 2.97 | 2.71 | 0.03 | 0.03 | 0.05 | 0.35 | 0.10 | 0.10 | 0.55 |
| 4.95 | 1.65 | 1.89 | 1.41 | 0.13 | 0.24 | 0.28 | 0.26 | 0.66 | 0.10 | 0.99 |
| 5.05 | 2.10 | 1.11 | 0.53 | 0.38 | 0.96 | 1.09 | 0.55 | 2.48 | 0.33 | 1.45 |
| 5.15 | 2.35 | 0.50 | 0.15 | 0.82 | 2.09 | 2.47 | 1.24 | 5.22 | 0.86 | 1.90 |
| 5.25 | 1.97 | 0.18 | 0.03 | 1.27 | 2.59 | 3.12 | 2.38 | 6.05 | 1.47 | 1.92 |
| 5.35 | 1.13 | 0.05 | 0.01 | 1.64 | 1.81 | 2.28 | 3.33 | 3.84 | 1.62 | 1.68 |
| 5.45 | 0.47 | 0.05 | 0.01 | 1.79 | 0.84 | 1.02 | 3.37 | 1.38 | 1.31 | 1.23 |
| 5.55 | 0.20 | 0.14 | 0.05 | 1.67 | 0.40 | 0.30 | 2.48 | 0.31 | 0.81 | 0.84 |
| 5.65 | 0.24 | 0.33 | 0.12 | 1.34 | 0.51 | 0.16 | 1.39 | 0.08 | 0.46 | 0.75 |
| 5.75 | 0.44 | 0.51 | 0.20 | 0.99 | 1.04 | 0.30 | 0.56 | 0.25 | 0.38 | 1.07 |
| 5.85 | 0.75 | 0.56 | 0.23 | 0.92 | 2.06 | 0.63 | 0.18 | 1.05 | 0.83 | 1.78 |
| 5.95 | 1.14 | 0.47 | 0.31 | 1.24 | 3.18 | 0.76 | 0.04 | 2.33 | 1.72 | 2.62 |

At 1050 K:

| r (Å) | O–O | O–Fe | O–Ni | O–Cu | Fe–Fe | Fe–Ni | Fe–Cu | Ni–Ni | Ni–Cu | Cu–Cu |
| --- | --- | --- | --- | --- | --- | --- | --- | --- | --- | --- |
| 1.65 | 0 | 0.01 | 0 | 0.18 | 0 | 0 | 0 | 0 | 0 | 0 |
| 1.75 | 0 | 0.42 | 0.11 | 2.42 | 0 | 0 | 0 | 0 | 0 | 0 |
| 1.85 | 0 | 3.50 | 1.37 | 4.60 | 0 | 0 | 0 | 0 | 0 | 0 |
| 1.95 | 0 | 7.02 | 4.66 | 2.30 | 0 | 0 | 0 | 0 | 0 | 0 |
| 2.05 | 0 | 6.40 | 6.60 | 0.44 | 0 | 0 | 0 | 0 | 0 | 0 |
| 2.15 | 0 | 3.79 | 5.26 | 0.04 | 0 | 0 | 0 | 0 | 0 | 0 |
| 2.25 | 0 | 1.88 | 3.00 | 0.01 | 0 | 0 | 0 | 0 | 0 | 0.03 |
| 2.35 | 0.02 | 0.87 | 1.46 | 0 | 0 | 0 | 0 | 0 | 0 | 0.19 |
| 2.45 | 0.12 | 0.44 | 0.58 | 0 | 0 | 0 | 0 | 0 | 0 | 0.71 |
| 2.55 | 0.53 | 0.18 | 0.21 | 0 | 0 | 0.01 | 0 | 0.05 | 0 | 1.51 |
| 2.65 | 1.38 | 0.07 | 0.06 | 0 | 0.06 | 0.12 | 0 | 0.38 | 0 | 2.56 |
| 2.75 | 2.56 | 0.03 | 0.01 | 0.01 | 0.59 | 0.59 | 0.04 | 2.08 | 0.02 | 3.54 |
| 2.85 | 3.56 | 0.01 | 0 | 0.03 | 2.56 | 2.14 | 0.18 | 5.48 | 0.04 | 4.51 |
| 2.95 | 4.02 | 0 | 0.01 | 0.10 | 5.65 | 4.29 | 0.54 | 9.50 | 0.22 | 4.60 |
| 3.05 | 3.52 | 0.01 | 0.03 | 0.29 | 6.77 | 5.15 | 1.55 | 10.41 | 0.56 | 4.57 |
| 3.15 | 2.33 | 0.03 | 0.10 | 0.70 | 4.50 | 3.95 | 2.96 | 6.98 | 1.09 | 3.85 |
| 3.25 | 1.19 | 0.11 | 0.27 | 1.32 | 1.79 | 2.11 | 4.20 | 3.29 | 1.59 | 3.05 |
| 3.35 | 0.44 | 0.38 | 0.64 | 2.09 | 0.40 | 0.74 | 4.51 | 1.01 | 1.57 | 2.13 |
| 3.45 | 0.15 | 0.88 | 1.17 | 2.79 | 0.06 | 0.20 | 3.65 | 0.26 | 1.17 | 1.32 |
| 3.55 | 0.19 | 1.51 | 1.68 | 2.96 | 0.01 | 0.05 | 2.02 | 0.04 | 0.56 | 0.85 |
| 3.65 | 0.32 | 1.89 | 2.01 | 2.53 | 0 | 0.01 | 0.90 | 0.01 | 0.20 | 0.39 |
| 3.75 | 0.29 | 1.64 | 1.78 | 1.79 | 0 | 0 | 0.36 | 0 | 0.07 | 0.21 |
| 3.85 | 0.30 | 1.10 | 1.19 | 1.09 | 0 | 0.02 | 0.11 | 0.05 | 0.02 | 0.07 |
| 3.95 | 0.55 | 0.50 | 0.57 | 0.60 | 0 | 0.08 | 0.15 | 0.27 | 0.05 | 0.04 |
| 4.05 | 0.81 | 0.20 | 0.20 | 0.47 | 0 | 0.33 | 0.32 | 0.81 | 0.11 | 0.01 |
| 4.15 | 0.86 | 0.05 | 0.08 | 0.68 | 0 | 0.65 | 0.61 | 1.56 | 0.20 | 0.01 |
| 4.25 | 0.71 | 0.03 | 0.18 | 1.05 | 0 | 0.87 | 1.15 | 1.96 | 0.42 | 0 |
| 4.35 | 0.51 | 0.12 | 0.59 | 1.21 | 0 | 0.92 | 1.66 | 1.83 | 0.58 | 0.02 |
| 4.45 | 0.38 | 0.48 | 1.42 | 1.01 | 0 | 0.67 | 2.08 | 1.15 | 0.68 | 0.04 |
| 4.55 | 0.46 | 1.26 | 2.53 | 0.69 | 0 | 0.37 | 1.93 | 0.53 | 0.62 | 0.11 |
| 4.65 | 0.69 | 2.28 | 3.30 | 0.35 | 0 | 0.17 | 1.63 | 0.23 | 0.53 | 0.23 |
| 4.75 | 0.97 | 2.90 | 3.42 | 0.15 | 0.01 | 0.08 | 1.11 | 0.12 | 0.38 | 0.42 |
| 4.85 | 1.29 | 2.78 | 2.74 | 0.11 | 0.09 | 0.13 | 0.67 | 0.27 | 0.24 | 0.60 |
| 4.95 | 1.63 | 2.11 | 1.74 | 0.23 | 0.31 | 0.43 | 0.59 | 0.98 | 0.24 | 0.99 |
| 5.05 | 1.92 | 1.36 | 0.90 | 0.47 | 0.88 | 1.10 | 0.85 | 2.33 | 0.49 | 1.25 |
| 5.15 | 2.03 | 0.71 | 0.36 | 0.81 | 1.74 | 1.97 | 1.42 | 4.12 | 0.81 | 1.51 |
| 5.25 | 1.83 | 0.31 | 0.12 | 1.15 | 2.16 | 2.48 | 2.02 | 4.88 | 1.21 | 1.52 |
| 5.35 | 1.32 | 0.13 | 0.03 | 1.46 | 1.83 | 2.20 | 2.66 | 3.95 | 1.32 | 1.50 |
| 5.45 | 0.75 | 0.10 | 0.03 | 1.55 | 1.21 | 1.42 | 2.71 | 2.33 | 1.19 | 1.30 |
| 5.55 | 0.41 | 0.19 | 0.06 | 1.50 | 0.77 | 0.71 | 2.32 | 0.91 | 0.90 | 1.13 |
| 5.65 | 0.32 | 0.31 | 0.11 | 1.33 | 0.69 | 0.39 | 1.68 | 0.36 | 0.67 | 1.14 |
| 5.75 | 0.46 | 0.43 | 0.17 | 1.18 | 1.11 | 0.39 | 0.96 | 0.41 | 0.62 | 1.27 |
| 5.85 | 0.71 | 0.48 | 0.23 | 1.18 | 1.81 | 0.51 | 0.48 | 1.04 | 1.00 | 1.73 |
| 5.95 | 1.03 | 0.48 | 0.35 | 1.30 | 2.67 | 0.65 | 0.19 | 1.83 | 1.47 | 2.13 |

At 1400 K:

| r (Å) | O–O | O–Fe | O–Ni | O–Cu | Fe–Fe | Fe–Ni | Fe–Cu | Ni–Ni | Ni–Cu | Cu–Cu |
| --- | --- | --- | --- | --- | --- | --- | --- | --- | --- | --- |
| 1.65 | 0 | 0.04 | 0 | 0.25 | 0 | 0 | 0 | 0 | 0 | 0 |
| 1.75 | 0 | 0.81 | 0.21 | 2.42 | 0 | 0 | 0 | 0 | 0 | 0 |
| 1.85 | 0 | 3.71 | 1.84 | 4.01 | 0 | 0 | 0 | 0 | 0 | 0 |
| 1.95 | 0 | 6.40 | 4.46 | 2.35 | 0 | 0 | 0 | 0 | 0 | 0 |
| 2.05 | 0 | 5.78 | 5.87 | 0.77 | 0 | 0 | 0 | 0 | 0 | 0 |
| 2.15 | 0 | 3.74 | 4.70 | 0.17 | 0 | 0 | 0 | 0 | 0 | 0.02 |
| 2.25 | 0 | 2.01 | 3.06 | 0.04 | 0 | 0 | 0 | 0 | 0 | 0.14 |
| 2.35 | 0.04 | 1.10 | 1.71 | 0.01 | 0 | 0 | 0 | 0 | 0 | 0.52 |
| 2.45 | 0.20 | 0.57 | 0.86 | 0.01 | 0 | 0 | 0 | 0.01 | 0 | 1.11 |
| 2.55 | 0.69 | 0.32 | 0.38 | 0.01 | 0.02 | 0.04 | 0.01 | 0.19 | 0 | 1.85 |
| 2.65 | 1.44 | 0.17 | 0.18 | 0.02 | 0.18 | 0.28 | 0.04 | 0.81 | 0.01 | 2.82 |
| 2.75 | 2.47 | 0.06 | 0.07 | 0.05 | 0.83 | 0.93 | 0.12 | 2.37 | 0.06 | 3.30 |
| 2.85 | 3.20 | 0.04 | 0.03 | 0.10 | 2.68 | 2.03 | 0.40 | 5.33 | 0.14 | 3.73 |
| 2.95 | 3.53 | 0.02 | 0.02 | 0.24 | 4.69 | 3.71 | 0.88 | 7.87 | 0.28 | 4.11 |
| 3.05 | 3.21 | 0.03 | 0.05 | 0.49 | 5.53 | 4.22 | 1.73 | 8.67 | 0.64 | 3.89 |
| 3.15 | 2.42 | 0.07 | 0.15 | 0.84 | 4.51 | 3.76 | 2.82 | 6.92 | 1.08 | 3.47 |
| 3.25 | 1.48 | 0.19 | 0.33 | 1.39 | 2.55 | 2.40 | 3.62 | 4.17 | 1.37 | 2.81 |
| 3.35 | 0.74 | 0.44 | 0.63 | 1.91 | 1.02 | 1.24 | 3.75 | 2.10 | 1.31 | 2.34 |
| 3.45 | 0.37 | 0.83 | 1.08 | 2.29 | 0.35 | 0.54 | 3.20 | 0.79 | 1.08 | 1.71 |
| 3.55 | 0.28 | 1.28 | 1.51 | 2.42 | 0.06 | 0.19 | 2.35 | 0.25 | 0.64 | 1.13 |
| 3.65 | 0.31 | 1.57 | 1.69 | 2.21 | 0.01 | 0.07 | 1.29 | 0.09 | 0.35 | 0.60 |
| 3.75 | 0.32 | 1.46 | 1.65 | 1.84 | 0 | 0.03 | 0.64 | 0.03 | 0.16 | 0.41 |
| 3.85 | 0.37 | 1.17 | 1.28 | 1.30 | 0 | 0.05 | 0.36 | 0.09 | 0.09 | 0.21 |
| 3.95 | 0.55 | 0.72 | 0.75 | 0.94 | 0 | 0.13 | 0.31 | 0.35 | 0.11 | 0.12 |
| 4.05 | 0.70 | 0.36 | 0.41 | 0.77 | 0 | 0.33 | 0.51 | 0.79 | 0.13 | 0.07 |
| 4.15 | 0.74 | 0.16 | 0.24 | 0.80 | 0 | 0.60 | 0.73 | 1.27 | 0.25 | 0.03 |
| 4.25 | 0.70 | 0.11 | 0.31 | 0.98 | 0 | 0.73 | 1.12 | 1.74 | 0.40 | 0.03 |
| 4.35 | 0.60 | 0.21 | 0.71 | 1.06 | 0 | 0.74 | 1.43 | 1.52 | 0.50 | 0.05 |
| 4.45 | 0.51 | 0.57 | 1.38 | 0.97 | 0 | 0.60 | 1.67 | 1.22 | 0.56 | 0.10 |
| 4.55 | 0.54 | 1.23 | 2.17 | 0.70 | 0 | 0.46 | 1.69 | 0.79 | 0.56 | 0.19 |
| 4.65 | 0.68 | 1.95 | 2.84 | 0.45 | 0.01 | 0.28 | 1.48 | 0.41 | 0.51 | 0.29 |
| 4.75 | 0.87 | 2.47 | 2.98 | 0.29 | 0.06 | 0.22 | 1.26 | 0.29 | 0.40 | 0.44 |
| 4.85 | 1.17 | 2.56 | 2.67 | 0.25 | 0.14 | 0.23 | 0.99 | 0.47 | 0.36 | 0.63 |
| 4.95 | 1.50 | 2.09 | 1.98 | 0.32 | 0.35 | 0.51 | 0.94 | 1.01 | 0.39 | 0.90 |
| 5.05 | 1.77 | 1.53 | 1.23 | 0.51 | 0.81 | 1.01 | 1.06 | 2.20 | 0.56 | 1.14 |
| 5.15 | 1.85 | 0.98 | 0.67 | 0.80 | 1.48 | 1.59 | 1.46 | 3.31 | 0.79 | 1.26 |
| 5.25 | 1.72 | 0.53 | 0.30 | 1.06 | 1.69 | 1.98 | 1.85 | 4.04 | 1.04 | 1.31 |
| 5.35 | 1.40 | 0.30 | 0.13 | 1.25 | 1.74 | 2.02 | 2.19 | 3.66 | 1.11 | 1.34 |
| 5.45 | 0.97 | 0.21 | 0.07 | 1.36 | 1.44 | 1.61 | 2.22 | 2.71 | 1.09 | 1.36 |
| 5.55 | 0.65 | 0.23 | 0.07 | 1.37 | 1.09 | 1.07 | 2.07 | 1.62 | 0.94 | 1.28 |
| 5.65 | 0.50 | 0.29 | 0.12 | 1.32 | 0.99 | 0.69 | 1.71 | 0.91 | 0.80 | 1.28 |
| 5.75 | 0.53 | 0.36 | 0.15 | 1.28 | 1.20 | 0.55 | 1.21 | 0.72 | 0.84 | 1.49 |
| 5.85 | 0.69 | 0.42 | 0.23 | 1.31 | 1.60 | 0.53 | 0.79 | 0.99 | 1.04 | 1.68 |
| 5.95 | 0.93 | 0.49 | 0.40 | 1.38 | 2.10 | 0.54 | 0.46 | 1.47 | 1.32 | 1.81 |

At 1775 K:

| r (Å) | O–O | O–Fe | O–Ni | O–Cu | Fe–Fe | Fe–Ni | Fe–Cu | Ni–Ni | Ni–Cu | Cu–Cu |
| --- | --- | --- | --- | --- | --- | --- | --- | --- | --- | --- |
| 1.55 | 0 | 0 | 0 | 0.01 | 0 | 0 | 0 | 0 | 0 | 0 |
| 1.65 | 0 | 0.10 | 0.02 | 0.45 | 0 | 0 | 0 | 0 | 0 | 0 |
| 1.75 | 0 | 1.16 | 0.39 | 2.39 | 0 | 0 | 0 | 0 | 0 | 0 |
| 1.85 | 0 | 3.99 | 2.05 | 3.55 | 0 | 0 | 0 | 0 | 0 | 0 |
| 1.95 | 0 | 5.84 | 4.50 | 2.27 | 0 | 0 | 0 | 0 | 0 | 0 |
| 2.05 | 0 | 5.18 | 5.33 | 0.99 | 0 | 0 | 0 | 0 | 0 | 0.01 |
| 2.15 | 0 | 3.53 | 4.24 | 0.27 | 0 | 0 | 0 | 0 | 0 | 0.09 |
| 2.25 | 0.01 | 2.09 | 2.96 | 0.10 | 0 | 0 | 0 | 0 | 0 | 0.37 |
| 2.35 | 0.07 | 1.23 | 1.76 | 0.03 | 0 | 0 | 0.01 | 0.01 | 0 | 0.87 |
| 2.45 | 0.31 | 0.77 | 1.06 | 0.02 | 0 | 0.02 | 0.02 | 0.07 | 0.01 | 1.40 |
| 2.55 | 0.75 | 0.38 | 0.63 | 0.03 | 0.06 | 0.08 | 0.06 | 0.37 | 0.01 | 2.14 |
| 2.65 | 1.49 | 0.25 | 0.28 | 0.07 | 0.33 | 0.36 | 0.12 | 1.09 | 0.03 | 2.65 |
| 2.75 | 2.33 | 0.13 | 0.13 | 0.11 | 1.01 | 0.98 | 0.28 | 2.73 | 0.10 | 3.27 |
| 2.85 | 2.95 | 0.08 | 0.07 | 0.20 | 2.39 | 1.99 | 0.52 | 4.95 | 0.19 | 3.51 |
| 2.95 | 3.18 | 0.06 | 0.06 | 0.38 | 4.14 | 3.19 | 1.06 | 6.66 | 0.36 | 3.41 |
| 3.05 | 2.96 | 0.05 | 0.10 | 0.59 | 4.91 | 3.63 | 1.80 | 7.57 | 0.69 | 3.44 |
| 3.15 | 2.42 | 0.12 | 0.20 | 0.93 | 4.41 | 3.56 | 2.77 | 6.67 | 0.97 | 3.23 |
| 3.25 | 1.62 | 0.27 | 0.38 | 1.35 | 2.70 | 2.62 | 3.22 | 4.70 | 1.23 | 2.67 |
| 3.35 | 0.97 | 0.47 | 0.67 | 1.73 | 1.59 | 1.52 | 3.42 | 2.69 | 1.17 | 2.18 |
| 3.45 | 0.59 | 0.77 | 0.96 | 2.02 | 0.58 | 0.79 | 2.99 | 1.22 | 0.94 | 1.62 |
| 3.55 | 0.41 | 1.11 | 1.33 | 2.10 | 0.22 | 0.38 | 2.15 | 0.57 | 0.69 | 1.22 |
| 3.65 | 0.36 | 1.35 | 1.49 | 2.00 | 0.09 | 0.14 | 1.47 | 0.21 | 0.47 | 0.99 |
| 3.75 | 0.36 | 1.34 | 1.49 | 1.74 | 0.01 | 0.08 | 0.92 | 0.13 | 0.26 | 0.62 |
| 3.85 | 0.41 | 1.13 | 1.26 | 1.43 | 0 | 0.10 | 0.60 | 0.17 | 0.16 | 0.40 |
| 3.95 | 0.52 | 0.80 | 0.90 | 1.11 | 0 | 0.18 | 0.50 | 0.42 | 0.17 | 0.25 |
| 4.05 | 0.63 | 0.52 | 0.56 | 0.92 | 0 | 0.35 | 0.57 | 0.78 | 0.19 | 0.17 |
| 4.15 | 0.70 | 0.29 | 0.40 | 0.92 | 0 | 0.50 | 0.81 | 1.15 | 0.29 | 0.09 |
| 4.25 | 0.67 | 0.22 | 0.47 | 0.96 | 0 | 0.60 | 1.11 | 1.41 | 0.34 | 0.10 |
| 4.35 | 0.62 | 0.35 | 0.81 | 0.98 | 0 | 0.66 | 1.30 | 1.44 | 0.43 | 0.10 |
| 4.45 | 0.59 | 0.65 | 1.36 | 0.93 | 0 | 0.58 | 1.48 | 1.20 | 0.48 | 0.13 |
| 4.55 | 0.62 | 1.16 | 1.94 | 0.76 | 0.01 | 0.46 | 1.53 | 0.85 | 0.52 | 0.23 |
| 4.65 | 0.71 | 1.74 | 2.51 | 0.55 | 0.01 | 0.37 | 1.44 | 0.58 | 0.50 | 0.30 |
| 4.75 | 0.89 | 2.16 | 2.67 | 0.40 | 0.06 | 0.30 | 1.27 | 0.50 | 0.44 | 0.47 |
| 4.85 | 1.13 | 2.31 | 2.56 | 0.35 | 0.19 | 0.38 | 1.17 | 0.66 | 0.44 | 0.67 |
| 4.95 | 1.38 | 2.04 | 1.99 | 0.42 | 0.40 | 0.55 | 1.18 | 1.13 | 0.46 | 0.86 |
| 5.05 | 1.59 | 1.63 | 1.44 | 0.56 | 0.75 | 0.96 | 1.24 | 1.98 | 0.58 | 0.97 |
| 5.15 | 1.66 | 1.12 | 0.88 | 0.75 | 1.22 | 1.32 | 1.44 | 2.74 | 0.75 | 1.14 |
| 5.25 | 1.60 | 0.72 | 0.49 | 0.98 | 1.51 | 1.73 | 1.67 | 3.30 | 0.91 | 1.25 |
| 5.35 | 1.37 | 0.45 | 0.26 | 1.14 | 1.65 | 1.82 | 1.89 | 3.35 | 1.04 | 1.26 |
| 5.45 | 1.11 | 0.31 | 0.15 | 1.24 | 1.50 | 1.60 | 1.98 | 2.83 | 1.02 | 1.29 |
| 5.55 | 0.82 | 0.27 | 0.12 | 1.30 | 1.32 | 1.26 | 1.91 | 2.07 | 0.93 | 1.29 |
| 5.65 | 0.68 | 0.31 | 0.12 | 1.29 | 1.22 | 0.92 | 1.64 | 1.36 | 0.91 | 1.36 |
| 5.75 | 0.65 | 0.34 | 0.17 | 1.32 | 1.25 | 0.70 | 1.28 | 1.03 | 0.94 | 1.50 |
| 5.85 | 0.73 | 0.43 | 0.25 | 1.33 | 1.56 | 0.59 | 0.96 | 1.02 | 1.05 | 1.68 |
| 5.95 | 0.88 | 0.50 | 0.41 | 1.37 | 1.85 | 0.54 | 0.63 | 1.38 | 1.26 | 1.74 |

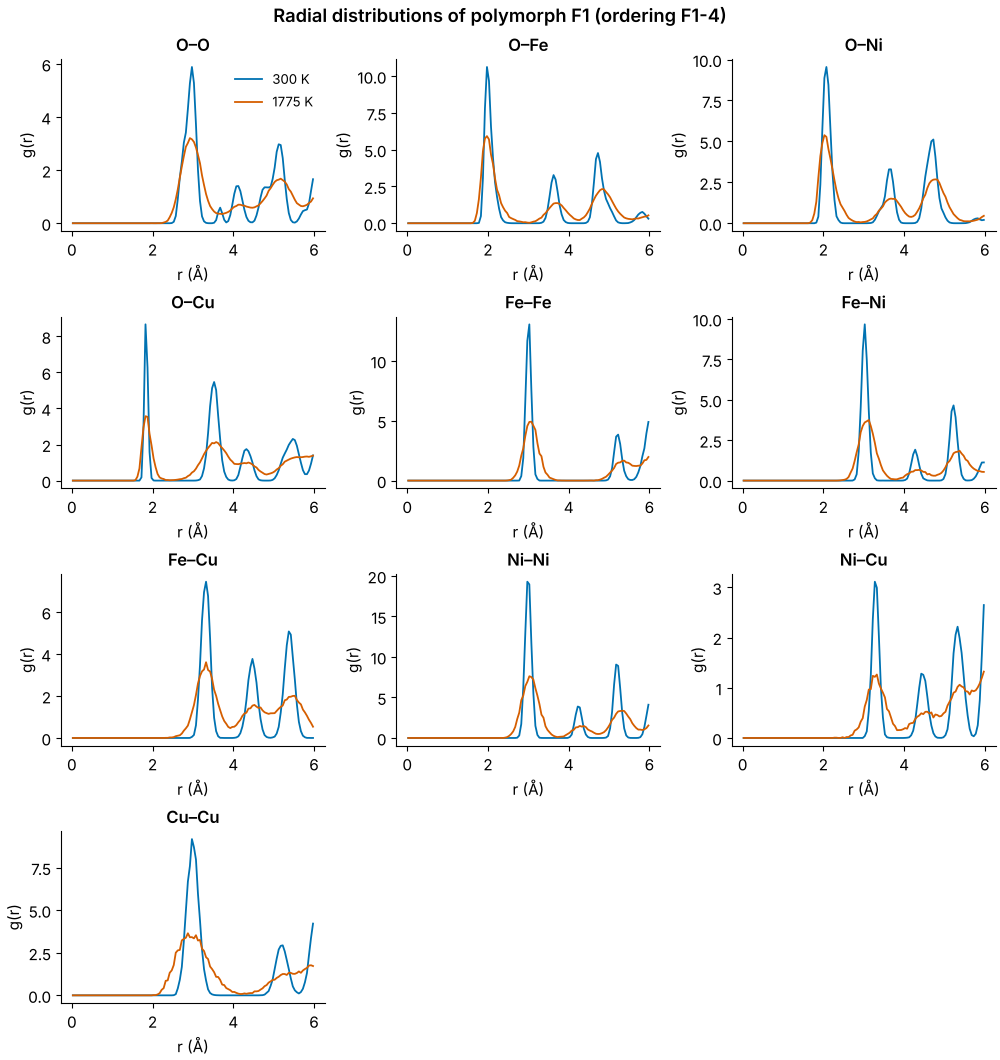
The radial distribution of each pair of elements in polymorph F1 (ordering F1-4), at 300 and 1775 K.

The number of neighbours is the integral of 4πr²ρ g(r) out to the minimum after the first peak, on the finer steps. A peak under 0.8 doesn't count, and a pair is left out unless g(r), smoothed, then falls to under 1 and under 0.6 of the peak within the range gathered.

| T (K) | Pair | Peak (Å) | Height | Minimum (Å) | Of the second round the first | Of the first round the second |
| --- | --- | --- | --- | --- | --- | --- |
| 300 | O–O | 2.98 | 5.9 | 3.45 | 10.00 | 10.00 |
| 675 | O–O | 2.98 | 4.5 | 3.50 | 10.01 | 10.01 |
| 1050 | O–O | 2.98 | 4.1 | 3.50 | 10.01 | 10.01 |
| 1400 | O–O | 2.93 | 3.5 | 3.60 | 10.13 | 10.13 |
| 1775 | O–O | 2.93 | 3.2 | 3.70 | 10.36 | 10.36 |
| 300 | O–Fe | 1.98 | 10.6 | 2.75 | 2.00 | 6.00 |
| 675 | O–Fe | 1.98 | 8.5 | 2.95 | 2.00 | 6.00 |
| 1050 | O–Fe | 1.98 | 7.4 | 3.00 | 2.00 | 6.00 |
| 1400 | O–Fe | 1.98 | 6.7 | 3.00 | 2.00 | 6.00 |
| 1775 | O–Fe | 1.98 | 5.9 | 3.00 | 2.00 | 6.00 |
| 300 | O–Ni | 2.08 | 9.5 | 2.65 | 2.00 | 6.00 |
| 675 | O–Ni | 2.08 | 7.6 | 2.85 | 2.00 | 6.00 |
| 1050 | O–Ni | 2.08 | 6.7 | 2.90 | 2.00 | 6.00 |
| 1400 | O–Ni | 2.02 | 5.9 | 2.95 | 2.00 | 6.00 |
| 1775 | O–Ni | 2.02 | 5.4 | 2.95 | 2.00 | 6.00 |
| 300 | O–Cu | 1.83 | 8.7 | 2.20 | 0.67 | 2.00 |
| 675 | O–Cu | 1.83 | 5.7 | 2.30 | 0.67 | 2.00 |
| 1050 | O–Cu | 1.83 | 4.9 | 2.45 | 0.67 | 2.00 |
| 1400 | O–Cu | 1.83 | 4.1 | 2.50 | 0.67 | 2.00 |
| 1775 | O–Cu | 1.83 | 3.6 | 2.45 | 0.67 | 2.01 |
| 300 | Fe–Fe | 3.03 | 13.0 | 3.45 | 4.00 | 4.00 |
| 675 | Fe–Fe | 3.03 | 8.8 | 3.70 | 4.00 | 4.00 |
| 1050 | Fe–Fe | 3.03 | 7.1 | 3.80 | 4.00 | 4.00 |
| 1400 | Fe–Fe | 3.03 | 5.6 | 4.05 | 4.00 | 4.00 |
| 1775 | Fe–Fe | 3.08 | 4.9 | 4.05 | 4.00 | 4.00 |
| 300 | Fe–Ni | 3.03 | 9.7 | 3.65 | 3.50 | 3.50 |
| 675 | Fe–Ni | 3.03 | 6.7 | 3.70 | 3.50 | 3.50 |
| 1050 | Fe–Ni | 3.03 | 5.2 | 3.75 | 3.50 | 3.50 |
| 1400 | Fe–Ni | 3.08 | 4.2 | 3.80 | 3.50 | 3.50 |
| 1775 | Fe–Ni | 3.12 | 3.7 | 3.80 | 3.49 | 3.49 |
| 300 | Fe–Cu | 3.33 | 7.4 | 3.90 | 4.50 | 4.50 |
| 675 | Fe–Cu | 3.33 | 5.6 | 3.90 | 4.50 | 4.50 |
| 1050 | Fe–Cu | 3.33 | 4.6 | 3.90 | 4.50 | 4.50 |
| 1400 | Fe–Cu | 3.28 | 3.9 | 3.95 | 4.54 | 4.54 |
| 1775 | Fe–Cu | 3.33 | 3.6 | 4.00 | 4.62 | 4.62 |
| 300 | Ni–Ni | 2.98 | 19.3 | 3.50 | 7.00 | 7.00 |
| 675 | Ni–Ni | 3.03 | 12.9 | 3.70 | 7.00 | 7.00 |
| 1050 | Ni–Ni | 2.98 | 10.6 | 3.75 | 7.00 | 7.00 |
| 1400 | Ni–Ni | 3.03 | 8.9 | 3.75 | 7.00 | 7.00 |
| 1775 | Ni–Ni | 3.03 | 7.6 | 3.80 | 7.00 | 7.00 |
| 300 | Ni–Cu | 3.28 | 3.1 | 3.80 | 1.50 | 1.50 |
| 675 | Ni–Cu | 3.33 | 2.0 | 3.85 | 1.50 | 1.50 |
| 1050 | Ni–Cu | 3.28 | 1.7 | 3.90 | 1.50 | 1.50 |
| 1400 | Ni–Cu | 3.28 | 1.4 | 3.90 | 1.51 | 1.51 |
| 1775 | Ni–Cu | 3.33 | 1.3 | 3.95 | 1.53 | 1.53 |
| 300 | Cu–Cu | 2.98 | 9.2 | 3.80 | 6.00 | 6.00 |
| 675 | Cu–Cu | 2.93 | 6.0 | 4.15 | 6.00 | 6.00 |
| 1050 | Cu–Cu | 3.03 | 4.9 | 4.20 | 6.00 | 6.00 |
| 1400 | Cu–Cu | 2.98 | 4.2 | 4.20 | 6.00 | 6.00 |
| 1775 | Cu–Cu | 2.88 | 3.6 | 4.25 | 6.01 | 6.01 |

#### Vibrational spectra

Each element's spectrum is the power of the Fourier transform of its velocities, in overlapping windows of 4 ps, with the frequencies corrected for the time step. For comparison the 1296 harmonic modes of the same box were found at 0 K by finite displacements, up to 22.2 THz, and none is imaginary beyond 0.3i THz. The difference between the two is from expansion and anharmonic motion.

The spectrum of O in 1/THz, smoothed by a Gaussian of σ = 0.30 THz, up to 25.2 THz and without the empty rows:

| THz | Harmonic | 300 K | 675 K | 1050 K | 1400 K | 1775 K |
| --- | --- | --- | --- | --- | --- | --- |
| 0.25 | 0.001 | 0.000 | 0.000 | 0.000 | 0.000 | 0.000 |
| 0.75 | 0.001 | 0.002 | 0.001 | 0.001 | 0.002 | 0.002 |
| 1.25 | 0.002 | 0.003 | 0.002 | 0.002 | 0.004 | 0.005 |
| 1.75 | 0.004 | 0.004 | 0.004 | 0.005 | 0.006 | 0.007 |
| 2.25 | 0.006 | 0.005 | 0.007 | 0.007 | 0.008 | 0.009 |
| 2.75 | 0.010 | 0.010 | 0.011 | 0.010 | 0.011 | 0.012 |
| 3.25 | 0.007 | 0.009 | 0.009 | 0.011 | 0.013 | 0.015 |
| 3.75 | 0.011 | 0.013 | 0.014 | 0.017 | 0.019 | 0.020 |
| 4.25 | 0.018 | 0.019 | 0.020 | 0.022 | 0.024 | 0.025 |
| 4.75 | 0.022 | 0.022 | 0.024 | 0.025 | 0.025 | 0.026 |
| 5.25 | 0.024 | 0.022 | 0.022 | 0.022 | 0.023 | 0.024 |
| 5.75 | 0.017 | 0.018 | 0.018 | 0.019 | 0.020 | 0.023 |
| 6.25 | 0.014 | 0.014 | 0.016 | 0.017 | 0.020 | 0.025 |
| 6.75 | 0.010 | 0.012 | 0.014 | 0.017 | 0.023 | 0.029 |
| 7.25 | 0.007 | 0.010 | 0.015 | 0.019 | 0.027 | 0.036 |
| 7.75 | 0.008 | 0.013 | 0.018 | 0.025 | 0.034 | 0.044 |
| 8.25 | 0.009 | 0.018 | 0.026 | 0.034 | 0.045 | 0.052 |
| 8.75 | 0.024 | 0.029 | 0.038 | 0.047 | 0.056 | 0.063 |
| 9.25 | 0.036 | 0.045 | 0.054 | 0.061 | 0.069 | 0.072 |
| 9.75 | 0.054 | 0.065 | 0.073 | 0.076 | 0.080 | 0.080 |
| 10.25 | 0.077 | 0.089 | 0.090 | 0.089 | 0.089 | 0.087 |
| 10.75 | 0.104 | 0.107 | 0.104 | 0.097 | 0.094 | 0.091 |
| 11.25 | 0.123 | 0.112 | 0.104 | 0.098 | 0.096 | 0.093 |
| 11.75 | 0.122 | 0.106 | 0.104 | 0.104 | 0.098 | 0.090 |
| 12.25 | 0.108 | 0.112 | 0.110 | 0.106 | 0.092 | 0.086 |
| 12.75 | 0.121 | 0.120 | 0.105 | 0.095 | 0.085 | 0.081 |
| 13.25 | 0.113 | 0.098 | 0.085 | 0.082 | 0.081 | 0.077 |
| 13.75 | 0.077 | 0.078 | 0.075 | 0.076 | 0.076 | 0.074 |
| 14.25 | 0.068 | 0.072 | 0.074 | 0.075 | 0.072 | 0.071 |
| 14.75 | 0.067 | 0.074 | 0.075 | 0.074 | 0.069 | 0.068 |
| 15.25 | 0.076 | 0.081 | 0.072 | 0.067 | 0.067 | 0.066 |
| 15.75 | 0.102 | 0.070 | 0.064 | 0.062 | 0.063 | 0.064 |
| 16.25 | 0.055 | 0.057 | 0.059 | 0.057 | 0.062 | 0.062 |
| 16.75 | 0.054 | 0.054 | 0.048 | 0.057 | 0.063 | 0.061 |
| 17.25 | 0.042 | 0.031 | 0.049 | 0.063 | 0.062 | 0.058 |
| 17.75 | 0.009 | 0.042 | 0.064 | 0.064 | 0.059 | 0.052 |
| 18.25 | 0.055 | 0.069 | 0.064 | 0.061 | 0.053 | 0.044 |
| 18.75 | 0.077 | 0.059 | 0.065 | 0.057 | 0.043 | 0.035 |
| 19.25 | 0.047 | 0.063 | 0.062 | 0.044 | 0.031 | 0.027 |
| 19.75 | 0.068 | 0.067 | 0.044 | 0.029 | 0.023 | 0.021 |
| 20.25 | 0.075 | 0.043 | 0.025 | 0.020 | 0.017 | 0.017 |
| 20.75 | 0.037 | 0.021 | 0.016 | 0.015 | 0.013 | 0.014 |
| 21.25 | 0.018 | 0.012 | 0.011 | 0.011 | 0.011 | 0.011 |
| 21.75 | 0.013 | 0.007 | 0.007 | 0.008 | 0.009 | 0.010 |
| 22.25 | 0.005 | 0.004 | 0.006 | 0.007 | 0.007 | 0.008 |
| 22.75 | 0.000 | 0.003 | 0.004 | 0.006 | 0.006 | 0.007 |
| 23.25 | 0.000 | 0.002 | 0.004 | 0.005 | 0.005 | 0.006 |
| 23.75 | 0.000 | 0.002 | 0.003 | 0.004 | 0.005 | 0.005 |
| 24.25 | 0.000 | 0.001 | 0.003 | 0.004 | 0.004 | 0.005 |
| 24.75 | 0.000 | 0.001 | 0.002 | 0.003 | 0.004 | 0.004 |
| 25.25 | 0.000 | 0.001 | 0.002 | 0.003 | 0.003 | 0.004 |

The spectrum of Fe in 1/THz, smoothed by a Gaussian of σ = 0.30 THz, up to 25.2 THz and without the empty rows:

| THz | Harmonic | 300 K | 675 K | 1050 K | 1400 K | 1775 K |
| --- | --- | --- | --- | --- | --- | --- |
| 0.25 | 0.003 | 0.001 | 0.000 | 0.000 | 0.002 | 0.002 |
| 0.75 | 0.003 | 0.008 | 0.005 | 0.003 | 0.010 | 0.009 |
| 1.25 | 0.007 | 0.014 | 0.009 | 0.010 | 0.017 | 0.019 |
| 1.75 | 0.018 | 0.016 | 0.016 | 0.022 | 0.027 | 0.030 |
| 2.25 | 0.031 | 0.029 | 0.036 | 0.038 | 0.043 | 0.049 |
| 2.75 | 0.058 | 0.055 | 0.063 | 0.065 | 0.069 | 0.080 |
| 3.25 | 0.042 | 0.055 | 0.062 | 0.085 | 0.102 | 0.115 |
| 3.75 | 0.088 | 0.112 | 0.119 | 0.143 | 0.157 | 0.166 |
| 4.25 | 0.185 | 0.187 | 0.195 | 0.191 | 0.194 | 0.196 |
| 4.75 | 0.212 | 0.204 | 0.214 | 0.198 | 0.176 | 0.161 |
| 5.25 | 0.203 | 0.172 | 0.158 | 0.147 | 0.136 | 0.130 |
| 5.75 | 0.114 | 0.117 | 0.116 | 0.121 | 0.114 | 0.111 |
| 6.25 | 0.107 | 0.110 | 0.109 | 0.105 | 0.098 | 0.089 |
| 6.75 | 0.098 | 0.090 | 0.083 | 0.076 | 0.077 | 0.079 |
| 7.25 | 0.053 | 0.057 | 0.063 | 0.064 | 0.073 | 0.083 |
| 7.75 | 0.054 | 0.062 | 0.068 | 0.072 | 0.085 | 0.089 |
| 8.25 | 0.056 | 0.075 | 0.082 | 0.089 | 0.093 | 0.092 |
| 8.75 | 0.096 | 0.100 | 0.095 | 0.092 | 0.086 | 0.082 |
| 9.25 | 0.104 | 0.103 | 0.093 | 0.086 | 0.075 | 0.064 |
| 9.75 | 0.087 | 0.083 | 0.081 | 0.073 | 0.061 | 0.049 |
| 10.25 | 0.086 | 0.075 | 0.063 | 0.050 | 0.042 | 0.037 |
| 10.75 | 0.056 | 0.047 | 0.037 | 0.030 | 0.028 | 0.028 |
| 11.25 | 0.032 | 0.025 | 0.022 | 0.021 | 0.022 | 0.024 |
| 11.75 | 0.016 | 0.014 | 0.017 | 0.020 | 0.022 | 0.022 |
| 12.25 | 0.014 | 0.016 | 0.018 | 0.021 | 0.021 | 0.020 |
| 12.75 | 0.016 | 0.019 | 0.020 | 0.021 | 0.019 | 0.019 |
| 13.25 | 0.018 | 0.020 | 0.020 | 0.019 | 0.018 | 0.017 |
| 13.75 | 0.020 | 0.019 | 0.017 | 0.017 | 0.016 | 0.015 |
| 14.25 | 0.018 | 0.014 | 0.015 | 0.016 | 0.015 | 0.014 |
| 14.75 | 0.010 | 0.014 | 0.015 | 0.016 | 0.014 | 0.013 |
| 15.25 | 0.015 | 0.017 | 0.015 | 0.014 | 0.013 | 0.012 |
| 15.75 | 0.023 | 0.014 | 0.012 | 0.012 | 0.011 | 0.010 |
| 16.25 | 0.009 | 0.011 | 0.011 | 0.010 | 0.009 | 0.009 |
| 16.75 | 0.010 | 0.010 | 0.008 | 0.008 | 0.008 | 0.008 |
| 17.25 | 0.009 | 0.005 | 0.006 | 0.008 | 0.008 | 0.007 |
| 17.75 | 0.001 | 0.004 | 0.007 | 0.007 | 0.006 | 0.006 |
| 18.25 | 0.005 | 0.006 | 0.006 | 0.006 | 0.005 | 0.005 |
| 18.75 | 0.007 | 0.005 | 0.005 | 0.005 | 0.004 | 0.004 |
| 19.25 | 0.004 | 0.004 | 0.004 | 0.004 | 0.003 | 0.004 |
| 19.75 | 0.003 | 0.003 | 0.003 | 0.003 | 0.003 | 0.003 |
| 20.25 | 0.003 | 0.002 | 0.002 | 0.002 | 0.002 | 0.002 |
| 20.75 | 0.001 | 0.001 | 0.001 | 0.002 | 0.002 | 0.002 |
| 21.25 | 0.000 | 0.001 | 0.001 | 0.001 | 0.002 | 0.002 |
| 21.75 | 0.000 | 0.001 | 0.001 | 0.001 | 0.001 | 0.002 |
| 22.25 | 0.000 | 0.000 | 0.001 | 0.001 | 0.001 | 0.001 |
| 22.75 | 0.000 | 0.000 | 0.001 | 0.001 | 0.001 | 0.001 |
| 23.25 | 0.000 | 0.000 | 0.001 | 0.001 | 0.001 | 0.001 |
| 23.75 | 0.000 | 0.000 | 0.001 | 0.001 | 0.001 | 0.001 |
| 24.25 | 0.000 | 0.000 | 0.000 | 0.001 | 0.001 | 0.001 |
| 24.75 | 0.000 | 0.000 | 0.000 | 0.001 | 0.001 | 0.001 |
| 25.25 | 0.000 | 0.000 | 0.000 | 0.001 | 0.001 | 0.001 |

The spectrum of Ni in 1/THz, smoothed by a Gaussian of σ = 0.30 THz, up to 25.2 THz and without the empty rows:

| THz | Harmonic | 300 K | 675 K | 1050 K | 1400 K | 1775 K |
| --- | --- | --- | --- | --- | --- | --- |
| 0.25 | 0.004 | 0.000 | 0.000 | 0.000 | 0.001 | 0.001 |
| 0.75 | 0.001 | 0.004 | 0.002 | 0.002 | 0.005 | 0.006 |
| 1.25 | 0.004 | 0.008 | 0.006 | 0.008 | 0.013 | 0.016 |
| 1.75 | 0.015 | 0.013 | 0.013 | 0.018 | 0.022 | 0.025 |
| 2.25 | 0.018 | 0.018 | 0.023 | 0.024 | 0.028 | 0.035 |
| 2.75 | 0.029 | 0.029 | 0.036 | 0.035 | 0.042 | 0.055 |
| 3.25 | 0.025 | 0.035 | 0.042 | 0.053 | 0.074 | 0.091 |
| 3.75 | 0.053 | 0.069 | 0.082 | 0.108 | 0.135 | 0.154 |
| 4.25 | 0.114 | 0.130 | 0.154 | 0.182 | 0.202 | 0.213 |
| 4.75 | 0.192 | 0.204 | 0.226 | 0.238 | 0.227 | 0.222 |
| 5.25 | 0.262 | 0.241 | 0.232 | 0.225 | 0.208 | 0.201 |
| 5.75 | 0.222 | 0.212 | 0.206 | 0.194 | 0.174 | 0.162 |
| 6.25 | 0.189 | 0.178 | 0.169 | 0.151 | 0.140 | 0.128 |
| 6.75 | 0.132 | 0.124 | 0.122 | 0.121 | 0.129 | 0.121 |
| 7.25 | 0.103 | 0.119 | 0.126 | 0.121 | 0.121 | 0.112 |
| 7.75 | 0.150 | 0.143 | 0.119 | 0.104 | 0.100 | 0.091 |
| 8.25 | 0.085 | 0.095 | 0.090 | 0.086 | 0.080 | 0.075 |
| 8.75 | 0.084 | 0.085 | 0.079 | 0.071 | 0.060 | 0.056 |
| 9.25 | 0.079 | 0.072 | 0.060 | 0.051 | 0.041 | 0.037 |
| 9.75 | 0.054 | 0.045 | 0.038 | 0.033 | 0.028 | 0.026 |
| 10.25 | 0.028 | 0.026 | 0.024 | 0.022 | 0.020 | 0.021 |
| 10.75 | 0.018 | 0.018 | 0.017 | 0.017 | 0.017 | 0.017 |
| 11.25 | 0.015 | 0.015 | 0.015 | 0.015 | 0.015 | 0.015 |
| 11.75 | 0.018 | 0.015 | 0.014 | 0.016 | 0.014 | 0.013 |
| 12.25 | 0.015 | 0.014 | 0.015 | 0.015 | 0.012 | 0.012 |
| 12.75 | 0.013 | 0.017 | 0.015 | 0.013 | 0.011 | 0.011 |
| 13.25 | 0.019 | 0.015 | 0.011 | 0.010 | 0.010 | 0.010 |
| 13.75 | 0.011 | 0.010 | 0.008 | 0.009 | 0.009 | 0.009 |
| 14.25 | 0.007 | 0.008 | 0.008 | 0.008 | 0.008 | 0.008 |
| 14.75 | 0.006 | 0.007 | 0.007 | 0.007 | 0.007 | 0.007 |
| 15.25 | 0.006 | 0.007 | 0.007 | 0.006 | 0.006 | 0.006 |
| 15.75 | 0.008 | 0.007 | 0.006 | 0.006 | 0.005 | 0.005 |
| 16.25 | 0.006 | 0.005 | 0.005 | 0.005 | 0.004 | 0.005 |
| 16.75 | 0.004 | 0.004 | 0.004 | 0.004 | 0.004 | 0.004 |
| 17.25 | 0.003 | 0.002 | 0.002 | 0.003 | 0.003 | 0.004 |
| 17.75 | 0.000 | 0.001 | 0.002 | 0.002 | 0.003 | 0.003 |
| 18.25 | 0.001 | 0.001 | 0.002 | 0.002 | 0.002 | 0.003 |
| 18.75 | 0.001 | 0.001 | 0.002 | 0.002 | 0.002 | 0.002 |
| 19.25 | 0.001 | 0.001 | 0.002 | 0.002 | 0.002 | 0.002 |
| 19.75 | 0.001 | 0.001 | 0.001 | 0.001 | 0.002 | 0.002 |
| 20.25 | 0.001 | 0.001 | 0.001 | 0.001 | 0.001 | 0.002 |
| 20.75 | 0.000 | 0.001 | 0.001 | 0.001 | 0.001 | 0.001 |
| 21.25 | 0.000 | 0.000 | 0.001 | 0.001 | 0.001 | 0.001 |
| 21.75 | 0.000 | 0.000 | 0.001 | 0.001 | 0.001 | 0.001 |
| 22.25 | 0.000 | 0.000 | 0.001 | 0.001 | 0.001 | 0.001 |
| 22.75 | 0.000 | 0.000 | 0.000 | 0.001 | 0.001 | 0.001 |
| 23.25 | 0.000 | 0.000 | 0.000 | 0.001 | 0.001 | 0.001 |
| 23.75 | 0.000 | 0.000 | 0.000 | 0.001 | 0.001 | 0.001 |
| 24.25 | 0.000 | 0.000 | 0.000 | 0.000 | 0.001 | 0.001 |
| 24.75 | 0.000 | 0.000 | 0.000 | 0.000 | 0.001 | 0.001 |
| 25.25 | 0.000 | 0.000 | 0.000 | 0.000 | 0.000 | 0.001 |

The spectrum of Cu in 1/THz, smoothed by a Gaussian of σ = 0.30 THz, up to 25.2 THz and without the empty rows:

| THz | Harmonic | 300 K | 675 K | 1050 K | 1400 K | 1775 K |
| --- | --- | --- | --- | --- | --- | --- |
| 0.25 | 0.004 | 0.000 | 0.000 | 0.000 | 0.001 | 0.001 |
| 0.75 | 0.001 | 0.001 | 0.001 | 0.002 | 0.004 | 0.007 |
| 1.25 | 0.003 | 0.006 | 0.007 | 0.012 | 0.021 | 0.034 |
| 1.75 | 0.030 | 0.028 | 0.034 | 0.051 | 0.075 | 0.110 |
| 2.25 | 0.165 | 0.166 | 0.199 | 0.228 | 0.267 | 0.308 |
| 2.75 | 0.646 | 0.568 | 0.567 | 0.537 | 0.487 | 0.433 |
| 3.25 | 0.351 | 0.384 | 0.364 | 0.358 | 0.327 | 0.287 |
| 3.75 | 0.090 | 0.121 | 0.119 | 0.135 | 0.146 | 0.147 |
| 4.25 | 0.087 | 0.093 | 0.090 | 0.091 | 0.099 | 0.109 |
| 4.75 | 0.073 | 0.077 | 0.084 | 0.083 | 0.085 | 0.093 |
| 5.25 | 0.074 | 0.070 | 0.071 | 0.072 | 0.072 | 0.072 |
| 5.75 | 0.061 | 0.060 | 0.060 | 0.061 | 0.055 | 0.050 |
| 6.25 | 0.049 | 0.047 | 0.043 | 0.041 | 0.038 | 0.036 |
| 6.75 | 0.033 | 0.030 | 0.027 | 0.026 | 0.028 | 0.031 |
| 7.25 | 0.017 | 0.019 | 0.022 | 0.024 | 0.028 | 0.030 |
| 7.75 | 0.015 | 0.021 | 0.028 | 0.031 | 0.034 | 0.031 |
| 8.25 | 0.022 | 0.038 | 0.042 | 0.036 | 0.033 | 0.028 |
| 8.75 | 0.055 | 0.054 | 0.040 | 0.029 | 0.025 | 0.022 |
| 9.25 | 0.041 | 0.038 | 0.026 | 0.020 | 0.018 | 0.015 |
| 9.75 | 0.024 | 0.020 | 0.016 | 0.014 | 0.012 | 0.011 |
| 10.25 | 0.013 | 0.012 | 0.011 | 0.009 | 0.009 | 0.009 |
| 10.75 | 0.006 | 0.007 | 0.007 | 0.006 | 0.007 | 0.007 |
| 11.25 | 0.005 | 0.005 | 0.005 | 0.006 | 0.006 | 0.006 |
| 11.75 | 0.004 | 0.004 | 0.005 | 0.005 | 0.005 | 0.006 |
| 12.25 | 0.004 | 0.004 | 0.005 | 0.005 | 0.005 | 0.005 |
| 12.75 | 0.005 | 0.005 | 0.004 | 0.004 | 0.004 | 0.004 |
| 13.25 | 0.005 | 0.004 | 0.003 | 0.003 | 0.004 | 0.004 |
| 13.75 | 0.002 | 0.002 | 0.002 | 0.003 | 0.003 | 0.004 |
| 14.25 | 0.001 | 0.002 | 0.002 | 0.003 | 0.003 | 0.004 |
| 14.75 | 0.001 | 0.002 | 0.003 | 0.003 | 0.003 | 0.004 |
| 15.25 | 0.002 | 0.002 | 0.002 | 0.003 | 0.004 | 0.004 |
| 15.75 | 0.002 | 0.002 | 0.002 | 0.003 | 0.004 | 0.005 |
| 16.25 | 0.001 | 0.001 | 0.002 | 0.003 | 0.005 | 0.006 |
| 16.75 | 0.001 | 0.002 | 0.002 | 0.004 | 0.007 | 0.008 |
| 17.25 | 0.001 | 0.001 | 0.003 | 0.006 | 0.009 | 0.009 |
| 17.75 | 0.000 | 0.002 | 0.005 | 0.010 | 0.011 | 0.010 |
| 18.25 | 0.001 | 0.004 | 0.010 | 0.014 | 0.012 | 0.009 |
| 18.75 | 0.003 | 0.009 | 0.020 | 0.016 | 0.010 | 0.007 |
| 19.25 | 0.007 | 0.024 | 0.023 | 0.013 | 0.007 | 0.006 |
| 19.75 | 0.030 | 0.029 | 0.015 | 0.008 | 0.005 | 0.004 |
| 20.25 | 0.033 | 0.017 | 0.008 | 0.005 | 0.004 | 0.003 |
| 20.75 | 0.015 | 0.008 | 0.005 | 0.003 | 0.003 | 0.003 |
| 21.25 | 0.007 | 0.004 | 0.003 | 0.002 | 0.002 | 0.002 |
| 21.75 | 0.005 | 0.002 | 0.002 | 0.002 | 0.002 | 0.002 |
| 22.25 | 0.002 | 0.001 | 0.001 | 0.001 | 0.001 | 0.002 |
| 22.75 | 0.000 | 0.001 | 0.001 | 0.001 | 0.001 | 0.001 |
| 23.25 | 0.000 | 0.000 | 0.001 | 0.001 | 0.001 | 0.001 |
| 23.75 | 0.000 | 0.000 | 0.001 | 0.001 | 0.001 | 0.001 |
| 24.25 | 0.000 | 0.000 | 0.001 | 0.001 | 0.001 | 0.001 |
| 24.75 | 0.000 | 0.000 | 0.000 | 0.001 | 0.001 | 0.001 |
| 25.25 | 0.000 | 0.000 | 0.000 | 0.000 | 0.001 | 0.001 |

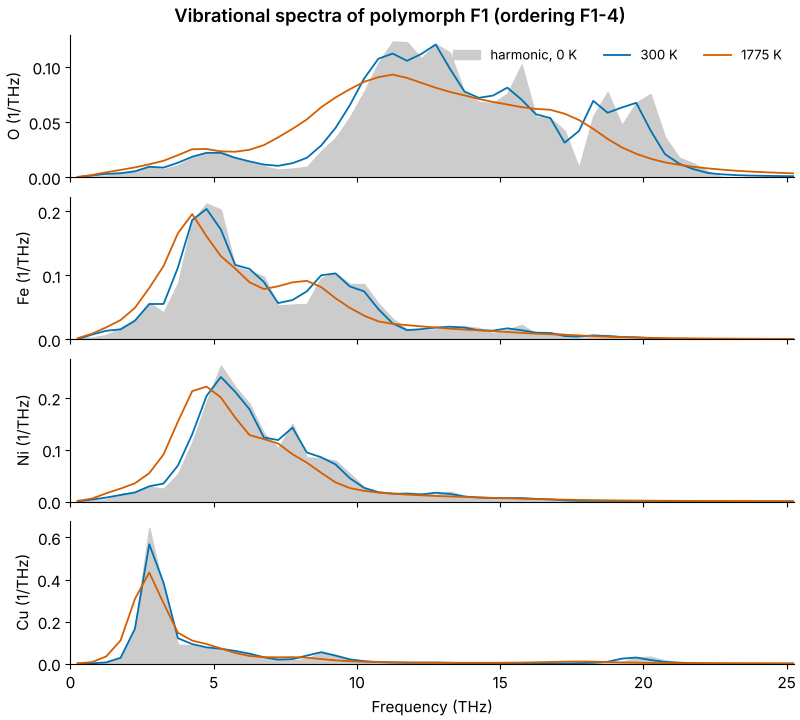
Each element's vibrational spectrum in polymorph F1 (ordering F1-4), from its velocities at 300 and 1775 K, over the harmonic spectrum of the same box at 0 K (grey). Each curve has an area of 1.

Each element's mean frequency is the first moment of its spectrum before smoothing, from 0.2 THz to a quarter above the highest harmonic mode. Broad tails count in it, so it can rise while the peaks fall. The table has it in THz, with the error from the scatter between parts of the run, and its change from the harmonic one.

| Element | Harmonic | 300 K | 675 K | 1050 K | 1400 K | 1775 K |
| --- | --- | --- | --- | --- | --- | --- |
| O | 13.64 | 13.43 ± 0.03 (−1.5%) | 13.28 ± 0.01 (−2.6%) | 13.08 ± 0.01 (−4.1%) | 12.78 ± 0.02 (−6.3%) | 12.55 ± 0.01 (−8.0%) |
| Fe | 7.19 | 7.12 ± 0.04 (−0.9%) | 7.06 ± 0.05 (−1.8%) | 6.97 ± 0.02 (−3.0%) | 6.81 ± 0.05 (−5.2%) | 6.71 ± 0.01 (−6.6%) |
| Ni | 6.74 | 6.70 ± 0.02 (−0.6%) | 6.57 ± 0.03 (−2.5%) | 6.44 ± 0.03 (−4.5%) | 6.27 ± 0.04 (−7.0%) | 6.17 ± 0.02 (−8.5%) |
| Cu | 4.96 | 5.02 ± 0.07 (+1.2%) | 4.91 ± 0.05 (−1.0%) | 4.72 ± 0.03 (−4.7%) | 4.61 ± 0.08 (−7.0%) | 4.51 ± 0.02 (−9.0%) |

### Ordering F1-1

#### The box

Relaxed again in the learned potential, the cell has 24 atoms, with a = 3.000, b = 5.181 and c = 16.277 Å, α = 96.1°, β = 90.0° and γ = 90.0°. Its volume is 10.480 Å³ per atom, 0.1% less than in r²SCAN+rVV10. This is the smallest cell with its shortest edges, and all directions below refer to it.

| Atom | Element | x | y | z |
| --- | --- | --- | --- | --- |
| 1 | O | 0.7500 | 0.1156 | 0.0721 |
| 2 | O | 0.2500 | 0.3228 | 0.2099 |
| 3 | O | 0.2500 | 0.1858 | 0.7908 |
| 4 | O | 0.7500 | 0.4007 | 0.9268 |
| 5 | O | 0.2500 | 0.3944 | 0.4367 |
| 6 | O | 0.2500 | 0.1041 | 0.5640 |
| 7 | O | 0.2500 | 0.5993 | 0.0732 |
| 8 | O | 0.2500 | 0.8844 | 0.9279 |
| 9 | O | 0.7500 | 0.8142 | 0.2092 |
| 10 | O | 0.7500 | 0.6772 | 0.7901 |
| 11 | O | 0.7500 | 0.8959 | 0.4360 |
| 12 | O | 0.7500 | 0.6056 | 0.5633 |
| 13 | Fe | 0.7500 | 0.4686 | 0.1541 |
| 14 | Fe | 0.2500 | 0.5314 | 0.8459 |
| 15 | Fe | 0.7500 | 0.2497 | 0.5005 |
| 16 | Fe | 0.2500 | 0.7503 | 0.4995 |
| 17 | Ni | 0.2500 | 0.2472 | 0.9990 |
| 18 | Ni | 0.2500 | 0.9653 | 0.1500 |
| 19 | Ni | 0.7500 | 0.0347 | 0.8500 |
| 20 | Ni | 0.7500 | 0.7528 | 0.0010 |
| 21 | Cu | 0.2500 | 0.3559 | 0.3236 |
| 22 | Cu | 0.2500 | 0.1424 | 0.6775 |
| 23 | Cu | 0.7500 | 0.8576 | 0.3225 |
| 24 | Cu | 0.7500 | 0.6441 | 0.6764 |

It was repeated 5×3×1 times, which gives 360 atoms and a box 15.0 Å wide at its narrowest. The time step was 2 fs, set by the lightest atom.

#### Heating until it flows

Three independent runs began at 100 K and were heated at 20 K/ps at zero pressure, with the cell free to change size and shape. The first run's table has every element. Each row is a mean over 2 ps. An element's order is the projection of its 20 strongest Bragg amplitudes on those of the crystal at rest, Re Σ F(hkl) F₀(hkl)* / Σ |F₀(hkl)|². Vibration lowers it gently, and melting takes it to 0. Its move is the mean squared shift, in Å², of its atoms' mean positions since two rows before. The order counts as lost from where its mean over the atoms stays under 0.25, which sliding layers or turning groups can bring about too. The box flows from where every element's move stays over 1.5 Å².

| T (K) | Enthalpy (meV/atom) | V (Å³/atom) | O order | Fe order | Ni order | Cu order | Mean order | O move | Fe move | Ni move | Cu move |
| --- | --- | --- | --- | --- | --- | --- | --- | --- | --- | --- | --- |
| 120 | 0.0 | 10.523 | 0.99 | 1.00 | 1.00 | 0.99 | 0.99 | 0.00 | 0.00 | 0.00 | 0.00 |
| 160 | 9.6 | 10.515 | 0.99 | 0.99 | 0.99 | 0.98 | 0.99 | 0.00 | 0.00 | 0.00 | 0.00 |
| 200 | 22.1 | 10.549 | 0.98 | 0.99 | 0.99 | 0.98 | 0.99 | 0.00 | 0.00 | 0.00 | 0.00 |
| 240 | 30.3 | 10.563 | 0.98 | 0.99 | 0.99 | 0.98 | 0.98 | 0.00 | 0.00 | 0.00 | 0.00 |
| 280 | 41.8 | 10.560 | 0.98 | 0.99 | 0.99 | 0.97 | 0.98 | 0.00 | 0.00 | 0.00 | 0.00 |
| 320 | 50.1 | 10.570 | 0.98 | 0.99 | 0.99 | 0.97 | 0.98 | 0.00 | 0.00 | 0.00 | 0.00 |
| 360 | 63.1 | 10.601 | 0.97 | 0.98 | 0.99 | 0.97 | 0.97 | 0.00 | 0.00 | 0.00 | 0.00 |
| 400 | 75.0 | 10.615 | 0.97 | 0.98 | 0.98 | 0.96 | 0.97 | 0.00 | 0.00 | 0.00 | 0.00 |
| 440 | 86.2 | 10.624 | 0.96 | 0.98 | 0.98 | 0.96 | 0.97 | 0.00 | 0.00 | 0.00 | 0.00 |
| 480 | 94.3 | 10.624 | 0.96 | 0.98 | 0.98 | 0.95 | 0.97 | 0.00 | 0.00 | 0.00 | 0.00 |
| 520 | 102.4 | 10.636 | 0.95 | 0.97 | 0.98 | 0.95 | 0.96 | 0.00 | 0.00 | 0.00 | 0.00 |
| 560 | 118.8 | 10.668 | 0.95 | 0.97 | 0.97 | 0.95 | 0.96 | 0.00 | 0.00 | 0.00 | 0.00 |
| 600 | 127.0 | 10.683 | 0.94 | 0.97 | 0.97 | 0.94 | 0.95 | 0.00 | 0.00 | 0.00 | 0.00 |
| 640 | 138.0 | 10.694 | 0.94 | 0.97 | 0.97 | 0.94 | 0.95 | 0.00 | 0.00 | 0.00 | 0.00 |
| 680 | 145.7 | 10.718 | 0.94 | 0.97 | 0.97 | 0.94 | 0.95 | 0.00 | 0.00 | 0.00 | 0.00 |
| 720 | 164.9 | 10.717 | 0.93 | 0.96 | 0.97 | 0.93 | 0.94 | 0.00 | 0.00 | 0.00 | 0.00 |
| 760 | 173.1 | 10.745 | 0.93 | 0.96 | 0.96 | 0.93 | 0.94 | 0.00 | 0.00 | 0.00 | 0.00 |
| 800 | 181.1 | 10.761 | 0.93 | 0.96 | 0.96 | 0.91 | 0.94 | 0.00 | 0.00 | 0.00 | 0.00 |
| 840 | 189.0 | 10.761 | 0.92 | 0.96 | 0.96 | 0.92 | 0.93 | 0.00 | 0.00 | 0.00 | 0.00 |
| 880 | 203.0 | 10.758 | 0.91 | 0.95 | 0.96 | 0.90 | 0.93 | 0.00 | 0.00 | 0.00 | 0.00 |
| 920 | 222.2 | 10.786 | 0.90 | 0.94 | 0.95 | 0.90 | 0.92 | 0.00 | 0.00 | 0.00 | 0.00 |
| 960 | 223.8 | 10.829 | 0.90 | 0.94 | 0.95 | 0.91 | 0.92 | 0.00 | 0.00 | 0.00 | 0.00 |
| 1000 | 236.4 | 10.806 | 0.90 | 0.95 | 0.95 | 0.90 | 0.92 | 0.00 | 0.00 | 0.00 | 0.00 |
| 1040 | 245.4 | 10.830 | 0.90 | 0.94 | 0.94 | 0.89 | 0.91 | 0.00 | 0.00 | 0.00 | 0.00 |
| 1080 | 261.8 | 10.829 | 0.89 | 0.94 | 0.94 | 0.88 | 0.91 | 0.00 | 0.00 | 0.00 | 0.00 |
| 1120 | 265.7 | 10.818 | 0.88 | 0.93 | 0.94 | 0.88 | 0.90 | 0.00 | 0.00 | 0.00 | 0.00 |
| 1160 | 279.4 | 10.874 | 0.87 | 0.92 | 0.94 | 0.88 | 0.89 | 0.00 | 0.00 | 0.00 | 0.00 |
| 1200 | 293.3 | 10.875 | 0.87 | 0.92 | 0.94 | 0.87 | 0.89 | 0.00 | 0.00 | 0.00 | 0.00 |
| 1240 | 306.1 | 10.947 | 0.87 | 0.92 | 0.93 | 0.88 | 0.89 | 0.00 | 0.00 | 0.00 | 0.00 |
| 1280 | 318.0 | 10.926 | 0.87 | 0.93 | 0.93 | 0.85 | 0.89 | 0.01 | 0.00 | 0.00 | 0.01 |
| 1320 | 334.7 | 10.956 | 0.87 | 0.92 | 0.93 | 0.86 | 0.89 | 0.00 | 0.00 | 0.00 | 0.00 |
| 1360 | 343.6 | 10.948 | 0.86 | 0.92 | 0.93 | 0.86 | 0.88 | 0.00 | 0.00 | 0.00 | 0.00 |
| 1400 | 356.4 | 10.964 | 0.85 | 0.91 | 0.92 | 0.84 | 0.87 | 0.00 | 0.00 | 0.00 | 0.01 |
| 1440 | 364.0 | 10.971 | 0.86 | 0.92 | 0.92 | 0.83 | 0.87 | 0.00 | 0.00 | 0.00 | 0.00 |
| 1480 | 372.9 | 10.999 | 0.85 | 0.92 | 0.92 | 0.84 | 0.87 | 0.01 | 0.00 | 0.01 | 0.01 |
| 1520 | 389.0 | 11.055 | 0.84 | 0.90 | 0.91 | 0.84 | 0.86 | 0.00 | 0.00 | 0.00 | 0.01 |
| 1560 | 401.7 | 11.058 | 0.84 | 0.91 | 0.91 | 0.84 | 0.86 | 0.01 | 0.00 | 0.00 | 0.01 |
| 1600 | 401.5 | 11.013 | 0.83 | 0.91 | 0.91 | 0.81 | 0.85 | 0.00 | 0.00 | 0.00 | 0.01 |
| 1640 | 429.1 | 11.089 | 0.82 | 0.90 | 0.91 | 0.80 | 0.85 | 0.01 | 0.01 | 0.00 | 0.01 |
| 1680 | 443.6 | 11.137 | 0.82 | 0.90 | 0.90 | 0.82 | 0.85 | 0.00 | 0.00 | 0.00 | 0.01 |
| 1720 | 463.1 | 11.152 | 0.81 | 0.88 | 0.89 | 0.80 | 0.83 | 0.00 | 0.00 | 0.00 | 0.01 |
| 1760 | 469.8 | 11.156 | 0.79 | 0.88 | 0.89 | 0.78 | 0.82 | 0.00 | 0.00 | 0.00 | 0.01 |
| 1800 | 482.3 | 11.168 | 0.79 | 0.88 | 0.89 | 0.80 | 0.82 | 0.00 | 0.00 | 0.00 | 0.01 |
| 1840 | 494.3 | 11.224 | 0.79 | 0.88 | 0.88 | 0.78 | 0.82 | 0.01 | 0.01 | 0.00 | 0.01 |
| 1880 | 502.3 | 11.168 | 0.77 | 0.85 | 0.87 | 0.76 | 0.80 | 0.01 | 0.01 | 0.01 | 0.01 |
| 1920 | 494.4 | 11.110 | 0.77 | 0.86 | 0.88 | 0.79 | 0.81 | 0.01 | 0.01 | 0.01 | 0.01 |
| 1960 | 528.2 | 11.254 | 0.76 | 0.85 | 0.88 | 0.77 | 0.80 | 0.01 | 0.01 | 0.01 | 0.01 |
| 2000 | 565.8 | 11.247 | 0.73 | 0.84 | 0.84 | 0.77 | 0.77 | 0.02 | 0.02 | 0.01 | 0.02 |
| 2040 | 549.9 | 11.205 | 0.74 | 0.84 | 0.85 | 0.74 | 0.78 | 0.01 | 0.01 | 0.01 | 0.03 |
| 2080 | 578.0 | 11.228 | 0.73 | 0.85 | 0.85 | 0.73 | 0.77 | 0.04 | 0.04 | 0.03 | 0.04 |
| 2120 | 564.7 | 11.192 | 0.66 | 0.75 | 0.84 | 0.70 | 0.71 | 0.01 | 0.01 | 0.01 | 0.04 |
| 2160 | 612.5 | 11.300 | 0.62 | 0.72 | 0.82 | 0.66 | 0.67 | 0.03 | 0.02 | 0.02 | 0.05 |
| 2200 | 643.0 | 11.210 | 0.50 | 0.54 | 0.77 | 0.46 | 0.55 | 0.23 | 0.29 | 0.07 | 0.87 |
| 2240 | 674.6 | 11.296 | 0.50 | 0.60 | 0.74 | 0.40 | 0.54 | 0.18 | 0.21 | 0.05 | 5.56 |
| 2280 | 680.7 | 11.326 | 0.44 | 0.53 | 0.69 | 0.36 | 0.48 | 0.03 | 0.03 | 0.03 | 5.79 |
| 2320 | 693.0 | 11.315 | 0.41 | 0.41 | 0.72 | 0.30 | 0.44 | 0.05 | 0.07 | 0.02 | 3.64 |
| 2360 | 730.1 | 11.342 | 0.40 | 0.37 | 0.74 | 0.30 | 0.44 | 0.07 | 0.22 | 0.29 | 8.16 |
| 2400 | 758.1 | 11.418 | 0.40 | 0.40 | 0.74 | 0.31 | 0.44 | 0.28 | 0.46 | 0.35 | 14.41 |
| 2440 | 834.3 | 11.768 | 0.34 | 0.38 | 0.67 | 0.23 | 0.38 | 1.34 | 1.39 | 0.59 | 14.98 |
| 2480 | 907.5 | 12.073 | 0.23 | 0.23 | 0.50 | 0.08 | 0.25 | 3.39 | 3.58 | 0.94 | 13.18 |
| 2520 | 1017.3 | 13.094 | 0.02 | 0.06 | 0.07 | 0.00 | 0.03 | 9.45 | 9.76 | 7.08 | 18.46 |
| 2560 | 1056.2 | 13.574 | 0.00 | -0.02 | 0.02 | 0.00 | 0.00 | 16.92 | 15.11 | 20.89 | 24.83 |
| 2600 | 1082.4 | 13.543 | -0.01 | 0.00 | 0.03 | 0.00 | 0.00 | 21.70 | 15.89 | 22.37 | 26.11 |
| 2640 | 1100.8 | 13.561 | -0.02 | -0.02 | 0.00 | 0.00 | -0.01 | 19.04 | 16.83 | 24.81 | 31.29 |
| 2680 | 1074.8 | 13.484 | 0.00 | -0.01 | 0.01 | 0.01 | 0.00 | 19.67 | 18.37 | 23.67 | 26.99 |

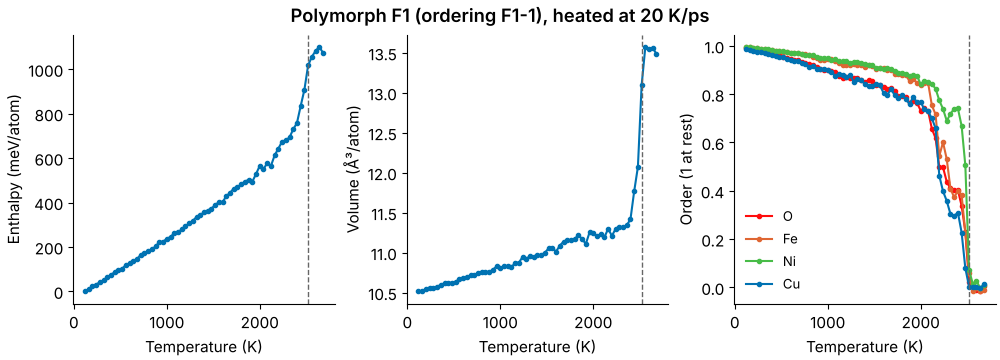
The enthalpy (from the first point), volume and each element's order as polymorph F1 (ordering F1-1) is heated at 20 K/ps in the learned potential. The dashed line, at 2520 K, is where the order's mean over the atoms falls under 0.25 for good.

Heated at 20 K/ps, the crystal lost its order at about 2520 K and flowed from there. A perfect crystal with no surface superheats at this rate, so it would melt below where it flowed.

Another run, with the order's mean over the atoms, and the least move among the elements:

| T (K) | Enthalpy (meV/atom) | V (Å³/atom) | Mean order | Move |
| --- | --- | --- | --- | --- |
| 120 | 0.0 | 10.520 | 0.99 | 0.00 |
| 160 | 10.3 | 10.524 | 0.99 | 0.00 |
| 200 | 21.8 | 10.535 | 0.98 | 0.00 |
| 240 | 30.4 | 10.549 | 0.98 | 0.00 |
| 280 | 40.4 | 10.566 | 0.98 | 0.00 |
| 320 | 53.1 | 10.578 | 0.97 | 0.00 |
| 360 | 60.4 | 10.586 | 0.97 | 0.00 |
| 400 | 72.9 | 10.625 | 0.97 | 0.00 |
| 440 | 81.5 | 10.611 | 0.97 | 0.00 |
| 480 | 97.5 | 10.649 | 0.96 | 0.00 |
| 520 | 106.9 | 10.647 | 0.96 | 0.00 |
| 560 | 117.5 | 10.676 | 0.96 | 0.00 |
| 600 | 130.6 | 10.688 | 0.95 | 0.00 |
| 640 | 136.0 | 10.668 | 0.95 | 0.00 |
| 680 | 146.0 | 10.678 | 0.94 | 0.00 |
| 720 | 153.4 | 10.685 | 0.94 | 0.00 |
| 760 | 170.8 | 10.741 | 0.94 | 0.00 |
| 800 | 180.1 | 10.728 | 0.94 | 0.00 |
| 840 | 190.2 | 10.758 | 0.93 | 0.00 |
| 880 | 199.3 | 10.778 | 0.93 | 0.00 |
| 920 | 205.0 | 10.796 | 0.93 | 0.00 |
| 960 | 225.7 | 10.806 | 0.92 | 0.00 |
| 1000 | 238.9 | 10.805 | 0.91 | 0.00 |
| 1040 | 252.7 | 10.853 | 0.92 | 0.00 |
| 1080 | 265.0 | 10.872 | 0.90 | 0.00 |
| 1120 | 270.0 | 10.876 | 0.91 | 0.00 |
| 1160 | 283.6 | 10.884 | 0.91 | 0.00 |
| 1200 | 285.3 | 10.850 | 0.91 | 0.00 |
| 1240 | 302.6 | 10.881 | 0.90 | 0.00 |
| 1280 | 313.8 | 10.961 | 0.90 | 0.00 |
| 1320 | 321.7 | 10.947 | 0.89 | 0.00 |
| 1360 | 338.4 | 10.940 | 0.88 | 0.00 |
| 1400 | 350.0 | 10.980 | 0.88 | 0.00 |
| 1440 | 360.9 | 10.957 | 0.88 | 0.00 |
| 1480 | 368.3 | 11.057 | 0.88 | 0.00 |
| 1520 | 390.8 | 11.059 | 0.86 | 0.00 |
| 1560 | 388.2 | 11.037 | 0.85 | 0.00 |
| 1600 | 402.8 | 11.014 | 0.84 | 0.00 |
| 1640 | 416.2 | 11.084 | 0.85 | 0.00 |
| 1680 | 422.6 | 11.067 | 0.84 | 0.00 |
| 1720 | 439.9 | 11.105 | 0.83 | 0.00 |
| 1760 | 466.1 | 11.180 | 0.83 | 0.00 |
| 1800 | 477.3 | 11.173 | 0.82 | 0.01 |
| 1840 | 501.5 | 11.182 | 0.78 | 0.00 |
| 1880 | 500.1 | 11.111 | 0.80 | 0.01 |
| 1920 | 522.8 | 11.202 | 0.79 | 0.01 |
| 1960 | 505.9 | 11.256 | 0.80 | 0.01 |
| 2000 | 516.3 | 11.169 | 0.79 | 0.01 |
| 2040 | 542.8 | 11.186 | 0.78 | 0.00 |
| 2080 | 558.5 | 11.296 | 0.78 | 0.01 |
| 2120 | 582.7 | 11.303 | 0.77 | 0.01 |
| 2160 | 603.6 | 11.395 | 0.77 | 0.01 |
| 2200 | 608.4 | 11.355 | 0.74 | 0.01 |
| 2240 | 606.4 | 11.306 | 0.71 | 0.03 |
| 2280 | 667.4 | 11.311 | 0.50 | 0.08 |
| 2320 | 670.5 | 11.310 | 0.50 | 0.06 |
| 2360 | 711.7 | 11.224 | 0.42 | 0.02 |
| 2400 | 752.0 | 11.269 | 0.35 | 0.11 |
| 2440 | 826.6 | 11.632 | 0.32 | 0.13 |
| 2480 | 909.9 | 12.225 | 0.24 | 1.39 |
| 2520 | 1009.1 | 13.061 | 0.02 | 8.30 |
| 2560 | 1067.2 | 13.169 | 0.01 | 11.50 |
| 2600 | 1059.3 | 13.311 | 0.00 | 15.58 |
| 2640 | 1079.8 | 13.182 | 0.00 | 19.14 |
| 2680 | 1089.2 | 13.295 | 0.00 | 17.66 |

Another run, with the order's mean over the atoms, and the least move among the elements:

| T (K) | Enthalpy (meV/atom) | V (Å³/atom) | Mean order | Move |
| --- | --- | --- | --- | --- |
| 120 | 0.0 | 10.508 | 0.99 | 0.00 |
| 160 | 11.4 | 10.532 | 0.99 | 0.00 |
| 200 | 20.4 | 10.544 | 0.98 | 0.00 |
| 240 | 30.5 | 10.545 | 0.98 | 0.00 |
| 280 | 43.1 | 10.573 | 0.98 | 0.00 |
| 320 | 53.1 | 10.565 | 0.97 | 0.00 |
| 360 | 63.5 | 10.593 | 0.97 | 0.00 |
| 400 | 75.8 | 10.595 | 0.96 | 0.00 |
| 440 | 85.6 | 10.612 | 0.96 | 0.00 |
| 480 | 98.3 | 10.620 | 0.96 | 0.00 |
| 520 | 110.8 | 10.664 | 0.95 | 0.00 |
| 560 | 119.9 | 10.652 | 0.95 | 0.00 |
| 600 | 123.2 | 10.657 | 0.95 | 0.00 |
| 640 | 137.6 | 10.706 | 0.95 | 0.00 |
| 680 | 150.1 | 10.700 | 0.94 | 0.00 |
| 720 | 161.5 | 10.703 | 0.94 | 0.00 |
| 760 | 172.4 | 10.718 | 0.93 | 0.00 |
| 800 | 185.3 | 10.749 | 0.93 | 0.00 |
| 840 | 190.2 | 10.739 | 0.93 | 0.00 |
| 880 | 199.5 | 10.769 | 0.93 | 0.00 |
| 920 | 218.1 | 10.806 | 0.92 | 0.00 |
| 960 | 225.3 | 10.794 | 0.92 | 0.00 |
| 1000 | 233.7 | 10.817 | 0.91 | 0.00 |
| 1040 | 245.6 | 10.829 | 0.91 | 0.00 |
| 1080 | 254.6 | 10.833 | 0.91 | 0.00 |
| 1120 | 271.1 | 10.857 | 0.90 | 0.00 |
| 1160 | 282.4 | 10.888 | 0.90 | 0.00 |
| 1200 | 287.9 | 10.895 | 0.89 | 0.00 |
| 1240 | 302.0 | 10.869 | 0.88 | 0.00 |
| 1280 | 313.7 | 10.907 | 0.89 | 0.00 |
| 1320 | 331.8 | 10.917 | 0.87 | 0.00 |
| 1360 | 350.7 | 10.923 | 0.87 | 0.01 |
| 1400 | 353.9 | 10.975 | 0.88 | 0.00 |
| 1440 | 360.5 | 10.986 | 0.88 | 0.00 |
| 1480 | 372.0 | 11.019 | 0.87 | 0.00 |
| 1520 | 393.1 | 11.014 | 0.86 | 0.00 |
| 1560 | 404.0 | 11.038 | 0.87 | 0.00 |
| 1600 | 407.1 | 11.037 | 0.86 | 0.01 |
| 1640 | 422.2 | 11.028 | 0.86 | 0.00 |
| 1680 | 439.6 | 11.118 | 0.84 | 0.00 |
| 1720 | 436.9 | 11.062 | 0.83 | 0.00 |
| 1760 | 465.2 | 11.124 | 0.82 | 0.00 |
| 1800 | 474.1 | 11.192 | 0.82 | 0.01 |
| 1840 | 487.5 | 11.166 | 0.82 | 0.00 |
| 1880 | 495.3 | 11.175 | 0.81 | 0.00 |
| 1920 | 491.9 | 11.117 | 0.81 | 0.00 |
| 1960 | 512.6 | 11.218 | 0.80 | 0.00 |
| 2000 | 521.4 | 11.271 | 0.80 | 0.01 |
| 2040 | 540.7 | 11.261 | 0.80 | 0.00 |
| 2080 | 568.8 | 11.292 | 0.77 | 0.01 |
| 2120 | 583.3 | 11.240 | 0.74 | 0.01 |
| 2160 | 603.9 | 11.262 | 0.70 | 0.02 |
| 2200 | 615.0 | 11.379 | 0.73 | 0.01 |
| 2240 | 625.4 | 11.369 | 0.75 | 0.02 |
| 2280 | 647.3 | 11.348 | 0.70 | 0.06 |
| 2320 | 640.6 | 11.409 | 0.72 | 0.02 |
| 2360 | 680.1 | 11.329 | 0.62 | 0.01 |
| 2400 | 716.6 | 11.244 | 0.50 | 0.03 |
| 2440 | 803.1 | 11.602 | 0.37 | 0.23 |
| 2480 | 941.5 | 12.592 | 0.15 | 2.62 |
| 2520 | 1035.5 | 13.194 | 0.01 | 8.84 |
| 2560 | 1038.1 | 13.425 | 0.00 | 12.98 |
| 2600 | 1023.3 | 13.043 | 0.00 | 14.14 |
| 2640 | 1070.7 | 13.451 | 0.01 | 17.83 |
| 2680 | 1093.4 | 13.471 | 0.00 | 19.63 |

Read in the same way, the runs give:

| Run | Order lost (K) | Flows (K) |
| --- | --- | --- |
| 1 | 2520 | 2520 |
| 2 | 2480 | 2520 |
| 3 | 2480 | 2480 |

Over 3 independent heating runs the order was lost at 2493 ± 20 K. That error is the runs' scatter, and leaves out the potential's own. It is the standard error of the mean, or half the step between rows if that is larger.

#### The crystal beside its own melt

A second copy of the box was melted, and cooled to 1760 K. That melt and the crystal were each followed there for 8 ps at zero pressure. The enthalpy is from the crystal at rest. Errors are from five blocks, and are doubled, since blocks so short are correlated.

|  | Enthalpy (meV/atom) | V (Å³/atom) |
| --- | --- | --- |
| Crystal | 480.0 ± 7.3 | 11.110 ± 0.034 |
| Melt | 791.7 ± 5.4 | 12.512 ± 0.178 |

So the heat of melting at that temperature is 791.7 − 480.0 = 312 ± 9 meV per atom, and the volume changes by 12.512/11.110 − 1 = 13%. A melt that is thick at that temperature may not have had time to settle, which those errors leave out.

A surface takes away the barrier to melting, so such a melt was stacked on a slab of the crystal 30.9 Å thick, cut across the a axis where that leaves the least dipole. That gave 1080 atoms, 49.8 Å long, with two interfaces of 260 Å². Copies settled for 4 ps at each temperature and then ran for 40 ps at zero pressure. Melting takes up heat and freezing gives it out, so the enthalpy shows which side grows. The table has it in meV per atom, from the mean of each run's first three values.

| Time (ps) | 1410 K | 1590 K | 1760 K | 1940 K | 2120 K | 2290 K |
| --- | --- | --- | --- | --- | --- | --- |
| 1 | 1.2 | 4.1 | -1.3 | 2.8 | -10.1 | -37.3 |
| 3 | -1.1 | -0.6 | 4.1 | -3.7 | -4.8 | -1.0 |
| 5 | -0.1 | -3.4 | -2.7 | 0.9 | 14.9 | 38.3 |
| 7 | 5.4 | -12.7 | -0.8 | 8.4 | 38.4 | 59.0 |
| 9 | -9.1 | -7.1 | 12.5 | 9.8 | 24.9 | 69.8 |
| 11 | -6.8 | 3.4 | 3.5 | 14.0 | 49.0 | 77.7 |
| 13 | -14.2 | -6.5 | 3.9 | 44.0 | 65.9 | 73.2 |
| 15 | -19.3 | -2.4 | 1.8 | 34.5 | 80.4 | 66.5 |
| 17 | -10.6 | 0.3 | -0.1 | 22.2 | 92.6 | 74.7 |
| 19 | -12.0 | -11.6 | -8.5 | 18.2 | 86.9 | 72.3 |
| 21 | -9.0 | -3.4 | -4.0 | 19.0 | 94.2 | 68.9 |
| 23 | -9.7 | 6.1 | -11.9 | 40.5 | 104.5 | 86.7 |
| 25 | -13.9 | -5.1 | -12.3 | 39.6 | 126.0 | 68.5 |
| 27 | -7.3 | -15.9 | -10.4 | 35.2 | 125.0 | 81.8 |
| 29 | -17.9 | -12.4 | -9.5 | 55.4 | 137.1 | 66.9 |
| 31 | -20.7 | -21.8 | -9.7 | 38.7 | 151.7 | 90.8 |
| 33 | -19.7 | -18.1 | -9.8 | 51.5 | 140.7 | 77.7 |
| 35 | -22.0 | -6.8 | -17.2 | 49.4 | 129.2 | 83.7 |
| 37 | -15.7 | -17.2 | -15.3 | 53.8 | 154.9 | 80.7 |
| 39 | -15.2 | -17.0 | -16.2 | 65.0 | 147.7 | 72.7 |

The mean of the last three values, over the heat of melting of 312 meV per atom, is the run's rise, which is about the share of the box that melted between those times. It misses what melted sooner, so it can be small in a hot run whose slab has gone. Its error is from the scatter between successive values, taken 1.6 times since they are correlated. The table also gives the share of each element's atoms in the slab that ended within 1.5 Å of where they began, and the share of the melt's atoms within 0.7 Å of the crystal's lattice, carried on beyond its faces, at the start and at the end. A run melts if its rise is over 6% and over twice its error. If instead no element kept 30% of its places, its slab counts as gone, by melting while it settled, provided that a colder run melted. Otherwise it has only left its places, as sliding would do too. It grows if half the melt ends on the lattice, or if the enthalpy fell by 6% and the share on the lattice rose by 10 points, since a cold melt also gives out heat by relaxing.

| T (K) | Rise (%) | O kept (%) | Fe kept (%) | Ni kept (%) | Cu kept (%) | Melt on the lattice (%) | Verdict |
| --- | --- | --- | --- | --- | --- | --- | --- |
| 1410 | -6 ± 2 | 100 | 99 | 100 | 96 | 15 to 32 | steady |
| 1590 | -4 ± 2 | 99 | 98 | 100 | 93 | 16 to 9 | steady |
| 1760 | -5 ± 2 | 96 | 97 | 97 | 80 | 13 to 17 | steady |
| 1940 | 18 ± 3 | 71 | 67 | 69 | 23 | 7 to 6 | melts |
| 2120 | 46 ± 4 | 2 | 1 | 1 | 0 | 6 to 5 | melts |
| 2290 | 25 ± 5 | 0 | 0 | 0 | 0 | 5 to 3 | melts |

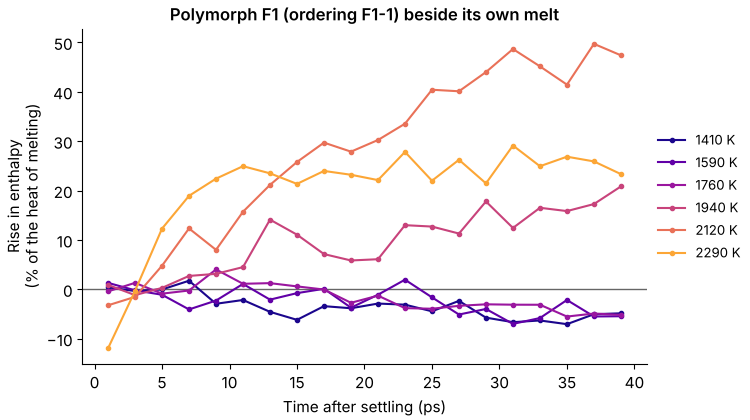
The enthalpy of a box of polymorph F1 (ordering F1-1) and its melt against time, at 6 temperatures, from each run's start and as a share of the heat of melting. A rising line is melting, and a falling one is growth or a relaxing melt. A level line is a slab that neither melts nor grows, or one that has already gone.

Beside its own melt it melted from 1940 K, and at 1760 K did not clearly melt in 40 ps. It was never seen to grow, so the melting point may be well below 1940 K, and below runs in which the slab stood. A complex crystal grows far more slowly than it melts, and a slab this thin can melt a little below the bulk. This is melting to a liquid of the same composition, and a real sample may first split into other compounds, which takes longer than any of these runs.

#### Runs at fixed temperatures

Independent runs began from the crystal at rest. Each settled for 10 ps and was measured for 20 ps at zero pressure, and then ran for 20 ps in its mean cell with a weak thermostat, so that the vibrations are undisturbed. The temperatures were chosen from the runs above. The enthalpy is measured from the crystal at rest, and errors are from five blocks.

| T set (K) | T found (K) | Enthalpy (meV/atom) | V (Å³/atom) | a (Å) | b (Å) | c (Å) | α (°) | β (°) | γ (°) |
| --- | --- | --- | --- | --- | --- | --- | --- | --- | --- |
| 300 | 294 | 76.8 ± 0.9 | 10.566 ± 0.002 | 3.010 ± 0.001 | 5.196 ± 0.001 | 16.307 ± 0.010 | 96.05 ± 0.13 | 90.05 ± 0.13 | 90.00 ± 0.03 |
| 675 | 670 | 177.3 ± 1.3 | 10.693 ± 0.006 | 3.022 ± 0.002 | 5.226 ± 0.002 | 16.342 ± 0.007 | 96.10 ± 0.22 | 90.06 ± 0.21 | 89.99 ± 0.04 |
| 1050 | 1069 | 286.5 ± 2.6 | 10.830 ± 0.009 | 3.037 ± 0.002 | 5.255 ± 0.006 | 16.388 ± 0.010 | 96.28 ± 0.16 | 89.88 ± 0.20 | 90.08 ± 0.06 |
| 1400 | 1403 | 382.6 ± 2.3 | 10.958 ± 0.003 | 3.055 ± 0.002 | 5.274 ± 0.005 | 16.440 ± 0.012 | 96.54 ± 0.36 | 90.49 ± 0.24 | 90.21 ± 0.08 |
| 1775 | 1749 | 488.3 ± 3.3 | 11.122 ± 0.005 | 3.074 ± 0.003 | 5.315 ± 0.009 | 16.451 ± 0.020 | 96.57 ± 0.31 | 90.63 ± 0.40 | 90.20 ± 0.11 |

A run that is still changing shows a drift. These are successive tenths of each measured stretch, as the enthalpy in meV per atom and V in Å³ per atom.

| Tenth | 300 K | 675 K | 1050 K | 1400 K | 1775 K |
| --- | --- | --- | --- | --- | --- |
| 1 | 77.3, 10.578 | 175.6, 10.666 | 292.4, 10.849 | 389.6, 10.932 | 507.2, 11.080 |
| 2 | 80.8, 10.551 | 174.8, 10.675 | 290.8, 10.852 | 387.3, 10.991 | 488.0, 11.143 |
| 3 | 76.0, 10.560 | 179.8, 10.701 | 281.1, 10.792 | 391.9, 10.961 | 499.1, 11.165 |
| 4 | 77.9, 10.562 | 177.0, 10.684 | 284.4, 10.814 | 380.4, 10.938 | 489.0, 11.098 |
| 5 | 76.5, 10.575 | 179.7, 10.688 | 294.0, 10.847 | 377.9, 10.986 | 490.3, 11.170 |
| 6 | 75.4, 10.572 | 183.6, 10.717 | 293.6, 10.854 | 379.4, 10.947 | 484.2, 11.100 |
| 7 | 74.3, 10.559 | 175.6, 10.717 | 285.7, 10.803 | 383.4, 10.959 | 487.6, 11.108 |
| 8 | 73.6, 10.578 | 173.9, 10.682 | 283.1, 10.846 | 383.8, 10.948 | 471.9, 11.136 |
| 9 | 76.4, 10.558 | 175.0, 10.695 | 283.2, 10.835 | 371.3, 10.939 | 474.2, 11.097 |
| 10 | 79.3, 10.571 | 178.4, 10.711 | 276.8, 10.812 | 381.0, 10.979 | 491.5, 11.126 |

Straight lines were put through the runs at 300, 675, 1050, 1400 and 1775 K. They take the two coldest runs, and further ones for as long as the framework stands, no element diffuses and the relaxed frame stays within 3 meV per atom of the coldest's (below). A line's slope is Σ (T − T̄) y / Σ (T − T̄)², where T is the temperature found and Σ (T − T̄)² = 1328662 K². With y = ln V, the volume's expansion is 46.217/1328662 = 35 ± 1 × 10⁻⁶/K. The same for a, b and c gives 14 ± 1, 15 ± 1 and 6 ± 1 × 10⁻⁶/K. With y the enthalpy in meV, the heat capacity is 374760/1328662 = 0.2821 meV/K per atom, or 3.27 ± 0.05 k. The errors are from the blocks' errors, or from the points' scatter about the line where that is larger. These are means over that range with classical nuclei, and a classical harmonic crystal has exactly 3 k.

#### Whether it survives

The last frame of each run was relaxed at 0 K, cell and all. A crystal that only vibrated returns to its starting energy, one that gathered defects ends above it, and an end below it is a lower structure or distortion that this box can hold. The framework counts as standing if the order's mean over the atoms is over 0.2 and some element's is over 0.3.

| T (K) | O order | Fe order | Ni order | Cu order | Mean order | Relaxed energy (meV/atom) | Relaxed V (Å³/atom) | Atoms off their sites |
| --- | --- | --- | --- | --- | --- | --- | --- | --- |
| 300 | 0.98 | 0.99 | 0.99 | 0.97 | 0.98 | 0.0 | 10.479 | 0 |
| 675 | 0.94 | 0.97 | 0.97 | 0.93 | 0.95 | 0.0 | 10.480 | 0 |
| 1050 | 0.90 | 0.94 | 0.95 | 0.88 | 0.91 | 0.0 | 10.480 | 0 |
| 1400 | 0.85 | 0.91 | 0.92 | 0.84 | 0.87 | 0.0 | 10.480 | 0 |
| 1775 | 0.81 | 0.89 | 0.90 | 0.80 | 0.83 | 0.0 | 10.480 | 0 |

The framework stood for 50 ps at 300, 675, 1050, 1400 and 1775 K. Relaxed at 0 K, the last frame from 300, 675, 1050, 1400 and 1775 K returned to the starting structure. No element's own diffusion was resolved while the framework stood.

#### Thermal motion

The atoms' paths were followed over the last 40 ps of each run.

The mean squared displacement of O, in Å²:

| Time (ps) | 300 K | 675 K | 1050 K | 1400 K | 1775 K |
| --- | --- | --- | --- | --- | --- |
| 0.05 | 0.026 | 0.063 | 0.106 | 0.147 | 0.197 |
| 0.10 | 0.025 | 0.061 | 0.105 | 0.148 | 0.202 |
| 0.15 | 0.028 | 0.071 | 0.125 | 0.176 | 0.238 |
| 0.25 | 0.026 | 0.067 | 0.120 | 0.170 | 0.233 |
| 0.45 | 0.024 | 0.064 | 0.118 | 0.174 | 0.243 |
| 0.75 | 0.024 | 0.063 | 0.113 | 0.170 | 0.250 |
| 1.35 | 0.026 | 0.069 | 0.119 | 0.159 | 0.201 |
| 2.30 | 0.026 | 0.065 | 0.107 | 0.151 | 0.231 |
| 4.00 | 0.025 | 0.059 | 0.110 | 0.172 | 0.217 |
| 6.00 | 0.026 | 0.061 | 0.110 | 0.178 | 0.244 |
| 8.00 | 0.026 | 0.062 | 0.114 | 0.163 | 0.224 |
| 10.00 | 0.025 | 0.063 | 0.119 | 0.152 | 0.242 |
| 12.00 | 0.024 | 0.062 | 0.122 | 0.155 | 0.234 |
| 14.00 | 0.025 | 0.063 | 0.122 | 0.168 | 0.236 |
| 16.00 | 0.024 | 0.064 | 0.127 | 0.167 | 0.232 |

The mean squared displacement of Fe, in Å²:

| Time (ps) | 300 K | 675 K | 1050 K | 1400 K | 1775 K |
| --- | --- | --- | --- | --- | --- |
| 0.05 | 0.022 | 0.049 | 0.079 | 0.104 | 0.133 |
| 0.10 | 0.036 | 0.085 | 0.142 | 0.195 | 0.256 |
| 0.15 | 0.032 | 0.081 | 0.143 | 0.202 | 0.273 |
| 0.25 | 0.025 | 0.065 | 0.118 | 0.166 | 0.228 |
| 0.45 | 0.023 | 0.064 | 0.124 | 0.187 | 0.260 |
| 0.75 | 0.025 | 0.064 | 0.119 | 0.180 | 0.268 |
| 1.35 | 0.027 | 0.074 | 0.129 | 0.168 | 0.205 |
| 2.30 | 0.027 | 0.068 | 0.114 | 0.156 | 0.243 |
| 4.00 | 0.026 | 0.060 | 0.115 | 0.183 | 0.226 |
| 6.00 | 0.028 | 0.063 | 0.114 | 0.190 | 0.262 |
| 8.00 | 0.028 | 0.063 | 0.124 | 0.173 | 0.239 |
| 10.00 | 0.026 | 0.065 | 0.129 | 0.160 | 0.266 |
| 12.00 | 0.025 | 0.067 | 0.130 | 0.169 | 0.238 |
| 14.00 | 0.026 | 0.068 | 0.140 | 0.178 | 0.244 |
| 16.00 | 0.025 | 0.068 | 0.144 | 0.178 | 0.243 |

The mean squared displacement of Ni, in Å²:

| Time (ps) | 300 K | 675 K | 1050 K | 1400 K | 1775 K |
| --- | --- | --- | --- | --- | --- |
| 0.05 | 0.021 | 0.049 | 0.080 | 0.105 | 0.134 |
| 0.10 | 0.033 | 0.079 | 0.137 | 0.191 | 0.253 |
| 0.15 | 0.022 | 0.059 | 0.110 | 0.163 | 0.229 |
| 0.25 | 0.024 | 0.057 | 0.099 | 0.140 | 0.189 |
| 0.45 | 0.022 | 0.056 | 0.099 | 0.145 | 0.205 |
| 0.75 | 0.022 | 0.058 | 0.103 | 0.150 | 0.206 |
| 1.35 | 0.024 | 0.060 | 0.104 | 0.142 | 0.183 |
| 2.30 | 0.023 | 0.055 | 0.096 | 0.140 | 0.204 |
| 4.00 | 0.023 | 0.053 | 0.101 | 0.147 | 0.198 |
| 6.00 | 0.023 | 0.055 | 0.101 | 0.154 | 0.211 |
| 8.00 | 0.023 | 0.054 | 0.103 | 0.143 | 0.200 |
| 10.00 | 0.022 | 0.055 | 0.104 | 0.143 | 0.208 |
| 12.00 | 0.022 | 0.054 | 0.103 | 0.141 | 0.206 |
| 14.00 | 0.023 | 0.057 | 0.107 | 0.143 | 0.205 |
| 16.00 | 0.021 | 0.053 | 0.103 | 0.147 | 0.204 |

The mean squared displacement of Cu, in Å²:

| Time (ps) | 300 K | 675 K | 1050 K | 1400 K | 1775 K |
| --- | --- | --- | --- | --- | --- |
| 0.05 | 0.022 | 0.052 | 0.086 | 0.114 | 0.145 |
| 0.10 | 0.060 | 0.145 | 0.241 | 0.326 | 0.419 |
| 0.15 | 0.085 | 0.206 | 0.346 | 0.476 | 0.630 |
| 0.25 | 0.057 | 0.145 | 0.263 | 0.393 | 0.603 |
| 0.45 | 0.054 | 0.127 | 0.205 | 0.266 | 0.351 |
| 0.75 | 0.035 | 0.089 | 0.159 | 0.242 | 0.405 |
| 1.35 | 0.039 | 0.116 | 0.216 | 0.314 | 0.429 |
| 2.30 | 0.047 | 0.129 | 0.209 | 0.306 | 0.441 |
| 4.00 | 0.046 | 0.119 | 0.213 | 0.300 | 0.452 |
| 6.00 | 0.050 | 0.120 | 0.209 | 0.306 | 0.448 |
| 8.00 | 0.052 | 0.118 | 0.211 | 0.297 | 0.437 |
| 10.00 | 0.051 | 0.114 | 0.204 | 0.295 | 0.467 |
| 12.00 | 0.051 | 0.115 | 0.223 | 0.304 | 0.469 |
| 14.00 | 0.051 | 0.114 | 0.205 | 0.309 | 0.445 |
| 16.00 | 0.048 | 0.123 | 0.228 | 0.300 | 0.429 |

U is the variance of an atom's position along one direction, for the atoms that kept to one site, with their mean position over each picosecond within 1 Å of it, and B = 8π²U is the thermal factor that diffraction would measure. Their errors are from the scatter among copies of one site, and from how far the run was off its temperature, and are doubled, since the copies don't move independently. The counts and the furthest move compare an atom's mean position in the last picosecond with that in the first, so they leave out vibration and fast turning. D is a sixth of the slope of the mean squared displacement, between a tenth and four tenths of the run. It is resolved if it's over three times its error, from resampling the atoms, and ten atoms went beyond 2 Å, or if it's over twice its error and five went beyond 6 Å. The element then diffuses if two went beyond 6 Å, and otherwise D is an upper limit. Short of that, it changes place if any atom went beyond 2 Å, and strays if over a quarter of its atoms didn't keep to one site. Otherwise it vibrates, off its site if half its atoms ended over 0.5 Å from any.

| T (K) | Element | Atoms | Kept one site | Median from a site (Å) | U (Å²) | B (Å²) | Over 2 Å | Over 6 Å | Furthest (Å) | D (cm²/s) | Verdict |
| --- | --- | --- | --- | --- | --- | --- | --- | --- | --- | --- | --- |
| 300 | O | 180 | 180 | 0.01 | 0.0041 ± 0.0002 | 0.32 ± 0.01 | 0 | 0 | 0.1 | not resolved | vibrates |
| 300 | Fe | 60 | 60 | 0.01 | 0.0043 ± 0.0002 | 0.34 ± 0.01 | 0 | 0 | 0.0 | not resolved | vibrates |
| 300 | Ni | 60 | 60 | 0.01 | 0.0037 ± 0.0002 | 0.29 ± 0.01 | 0 | 0 | 0.0 | not resolved | vibrates |
| 300 | Cu | 60 | 60 | 0.01 | 0.0081 ± 0.0004 | 0.64 ± 0.03 | 0 | 0 | 0.0 | not resolved | vibrates |
| 675 | O | 180 | 180 | 0.02 | 0.0105 ± 0.0002 | 0.83 ± 0.01 | 0 | 0 | 0.1 | not resolved | vibrates |
| 675 | Fe | 60 | 60 | 0.02 | 0.0111 ± 0.0002 | 0.87 ± 0.02 | 0 | 0 | 0.1 | not resolved | vibrates |
| 675 | Ni | 60 | 60 | 0.02 | 0.0093 ± 0.0002 | 0.73 ± 0.01 | 0 | 0 | 0.0 | not resolved | vibrates |
| 675 | Cu | 60 | 60 | 0.03 | 0.0202 ± 0.0006 | 1.60 ± 0.05 | 0 | 0 | 0.1 | not resolved | vibrates |
| 1050 | O | 180 | 180 | 0.03 | 0.0188 ± 0.0007 | 1.48 ± 0.05 | 0 | 0 | 0.1 | not resolved | vibrates |
| 1050 | Fe | 60 | 60 | 0.03 | 0.0200 ± 0.0007 | 1.58 ± 0.06 | 0 | 0 | 0.1 | not resolved | vibrates |
| 1050 | Ni | 60 | 60 | 0.03 | 0.0167 ± 0.0006 | 1.32 ± 0.05 | 0 | 0 | 0.1 | not resolved | vibrates |
| 1050 | Cu | 60 | 60 | 0.04 | 0.0352 ± 0.0016 | 2.78 ± 0.13 | 0 | 0 | 0.2 | not resolved | vibrates |
| 1400 | O | 180 | 180 | 0.04 | 0.0274 ± 0.0002 | 2.17 ± 0.02 | 0 | 0 | 0.2 | not resolved | vibrates |
| 1400 | Fe | 60 | 60 | 0.05 | 0.0290 ± 0.0003 | 2.29 ± 0.03 | 0 | 0 | 0.1 | not resolved | vibrates |
| 1400 | Ni | 60 | 60 | 0.05 | 0.0243 ± 0.0003 | 1.92 ± 0.02 | 0 | 0 | 0.1 | not resolved | vibrates |
| 1400 | Cu | 60 | 60 | 0.06 | 0.0505 ± 0.0013 | 3.99 ± 0.10 | 0 | 0 | 0.2 | not resolved | vibrates |
| 1775 | O | 180 | 180 | 0.06 | 0.0386 ± 0.0011 | 3.05 ± 0.09 | 0 | 0 | 0.3 | not resolved | vibrates |
| 1775 | Fe | 60 | 60 | 0.06 | 0.0406 ± 0.0013 | 3.20 ± 0.10 | 0 | 0 | 0.2 | not resolved | vibrates |
| 1775 | Ni | 60 | 60 | 0.06 | 0.0337 ± 0.0011 | 2.66 ± 0.09 | 0 | 0 | 0.2 | not resolved | vibrates |
| 1775 | Cu | 60 | 60 | 0.06 | 0.0737 ± 0.0029 | 5.82 ± 0.23 | 0 | 0 | 0.3 | not resolved | vibrates |

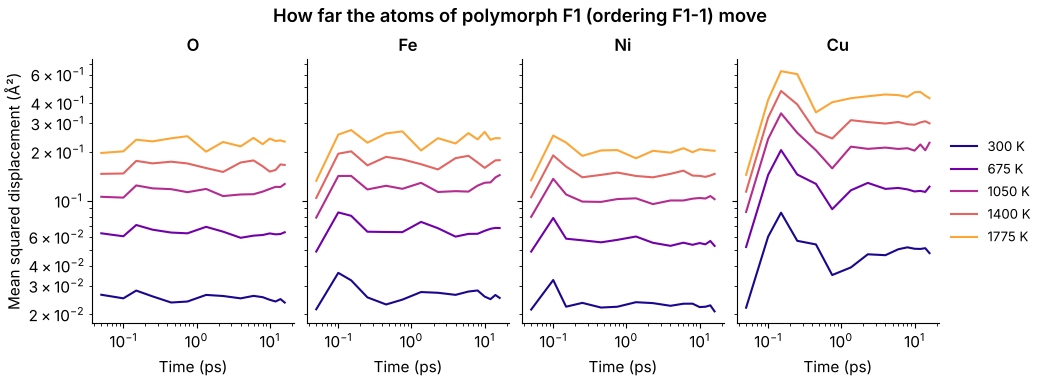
Each element's mean squared displacement against time in polymorph F1 (ordering F1-1), with no defects put in. A level line is bounded motion, such as vibration or a group's turning, and one that keeps rising is hopping, diffusion or the sliding of layers or chains.

#### Radial distributions

g(r) is the density of one element's atoms at a distance r from another's, over their mean density. It was gathered in the mean cell in steps of 0.05 Å, and is printed in steps of 0.1 Å from the first that isn't empty.

At 300 K:

| r (Å) | O–O | O–Fe | O–Ni | O–Cu | Fe–Fe | Fe–Ni | Fe–Cu | Ni–Ni | Ni–Cu | Cu–Cu |
| --- | --- | --- | --- | --- | --- | --- | --- | --- | --- | --- |
| 1.75 | 0 | 0.02 | 0 | 1.63 | 0 | 0 | 0 | 0 | 0 | 0 |
| 1.85 | 0 | 1.83 | 0.23 | 7.34 | 0 | 0 | 0 | 0 | 0 | 0 |
| 1.95 | 0 | 9.11 | 4.17 | 0.93 | 0 | 0 | 0 | 0 | 0 | 0 |
| 2.05 | 0 | 8.37 | 9.00 | 0 | 0 | 0 | 0 | 0 | 0 | 0 |
| 2.15 | 0 | 3.54 | 7.08 | 0 | 0 | 0 | 0 | 0 | 0 | 0 |
| 2.25 | 0 | 1.30 | 2.34 | 0 | 0 | 0 | 0 | 0 | 0 | 0 |
| 2.35 | 0 | 0.30 | 0.33 | 0 | 0 | 0 | 0 | 0 | 0 | 0 |
| 2.45 | 0 | 0.03 | 0.02 | 0 | 0 | 0 | 0 | 0 | 0 | 0 |
| 2.55 | 0.18 | 0 | 0 | 0 | 0 | 0 | 0 | 0 | 0 | 0.07 |
| 2.65 | 1.32 | 0 | 0 | 0 | 0 | 0 | 0 | 0 | 0 | 0.56 |
| 2.75 | 2.65 | 0 | 0 | 0 | 0.01 | 0.05 | 0 | 0.18 | 0 | 2.53 |
| 2.85 | 3.90 | 0 | 0 | 0 | 1.19 | 1.06 | 0 | 3.96 | 0 | 5.85 |
| 2.95 | 5.61 | 0 | 0 | 0 | 9.31 | 6.46 | 0.02 | 16.38 | 0 | 8.40 |
| 3.05 | 4.47 | 0 | 0 | 0 | 9.95 | 8.56 | 0.34 | 15.23 | 0.07 | 8.26 |
| 3.15 | 1.39 | 0 | 0.01 | 0.03 | 1.82 | 2.87 | 2.40 | 3.38 | 0.96 | 5.17 |
| 3.25 | 0.17 | 0 | 0.14 | 0.35 | 0.04 | 0.29 | 6.53 | 0.18 | 2.88 | 2.14 |
| 3.35 | 0.01 | 0.06 | 0.61 | 1.98 | 0 | 0.01 | 7.24 | 0 | 2.39 | 0.55 |
| 3.45 | 0 | 0.63 | 1.00 | 4.71 | 0 | 0 | 3.50 | 0 | 0.64 | 0.12 |
| 3.55 | 0.07 | 2.33 | 2.18 | 5.47 | 0 | 0 | 0.60 | 0 | 0.05 | 0.03 |
| 3.65 | 0.49 | 3.15 | 3.30 | 2.92 | 0 | 0 | 0.03 | 0 | 0 | 0 |
| 3.75 | 0.26 | 1.64 | 1.99 | 0.73 | 0 | 0 | 0 | 0 | 0 | 0 |
| 3.85 | 0.06 | 0.41 | 0.41 | 0.09 | 0 | 0 | 0 | 0 | 0 | 0 |
| 3.95 | 0.52 | 0.04 | 0.02 | 0 | 0 | 0 | 0 | 0 | 0 | 0 |
| 4.05 | 1.24 | 0 | 0 | 0.04 | 0 | 0.10 | 0.02 | 0.26 | 0 | 0 |
| 4.15 | 1.31 | 0 | 0 | 0.50 | 0 | 0.79 | 0.11 | 2.01 | 0.03 | 0 |
| 4.25 | 0.70 | 0 | 0.01 | 1.50 | 0 | 1.83 | 0.72 | 3.95 | 0.21 | 0 |
| 4.35 | 0.15 | 0 | 0.21 | 1.71 | 0 | 1.16 | 2.25 | 1.84 | 0.85 | 0 |
| 4.45 | 0.02 | 0.06 | 1.41 | 1.21 | 0 | 0.25 | 3.75 | 0.30 | 1.37 | 0 |
| 4.55 | 0.13 | 0.87 | 3.30 | 0.36 | 0 | 0.02 | 3.03 | 0.01 | 0.98 | 0 |
| 4.65 | 0.77 | 3.61 | 4.63 | 0.04 | 0 | 0 | 1.22 | 0 | 0.32 | 0 |
| 4.75 | 1.46 | 4.51 | 4.57 | 0 | 0 | 0 | 0.23 | 0 | 0.04 | 0.02 |
| 4.85 | 1.36 | 2.50 | 2.09 | 0 | 0 | 0 | 0.02 | 0 | 0.01 | 0.19 |
| 4.95 | 1.48 | 1.52 | 0.78 | 0.02 | 0.07 | 0.05 | 0.01 | 0.16 | 0 | 0.75 |
| 5.05 | 2.37 | 0.95 | 0.24 | 0.20 | 0.74 | 0.81 | 0.10 | 2.12 | 0.11 | 1.80 |
| 5.15 | 3.00 | 0.29 | 0.03 | 0.74 | 3.17 | 3.38 | 0.73 | 8.05 | 0.78 | 2.83 |
| 5.25 | 2.01 | 0.03 | 0 | 1.38 | 3.61 | 4.17 | 2.70 | 7.90 | 1.87 | 2.85 |
| 5.35 | 0.62 | 0 | 0 | 1.84 | 1.33 | 1.56 | 4.98 | 2.10 | 2.14 | 1.85 |
| 5.45 | 0.07 | 0 | 0 | 2.29 | 0.28 | 0.20 | 4.52 | 0.18 | 1.50 | 0.67 |
| 5.55 | 0.04 | 0.06 | 0.01 | 2.19 | 0.06 | 0.01 | 2.09 | 0 | 0.56 | 0.21 |
| 5.65 | 0.26 | 0.29 | 0.10 | 1.18 | 0.19 | 0.02 | 0.45 | 0 | 0.10 | 0.13 |
| 5.75 | 0.46 | 0.70 | 0.29 | 0.41 | 0.98 | 0.18 | 0.06 | 0.04 | 0.04 | 0.53 |
| 5.85 | 0.62 | 0.77 | 0.27 | 0.39 | 2.32 | 0.76 | 0 | 0.65 | 0.46 | 1.84 |
| 5.95 | 1.45 | 0.40 | 0.17 | 1.17 | 4.34 | 1.43 | 0 | 3.13 | 2.19 | 3.91 |

At 675 K:

| r (Å) | O–O | O–Fe | O–Ni | O–Cu | Fe–Fe | Fe–Ni | Fe–Cu | Ni–Ni | Ni–Cu | Cu–Cu |
| --- | --- | --- | --- | --- | --- | --- | --- | --- | --- | --- |
| 1.65 | 0 | 0 | 0 | 0.07 | 0 | 0 | 0 | 0 | 0 | 0 |
| 1.75 | 0 | 0.13 | 0.03 | 2.37 | 0 | 0 | 0 | 0 | 0 | 0 |
| 1.85 | 0 | 2.83 | 0.86 | 5.57 | 0 | 0 | 0 | 0 | 0 | 0 |
| 1.95 | 0 | 7.98 | 4.77 | 1.79 | 0 | 0 | 0 | 0 | 0 | 0 |
| 2.05 | 0 | 7.25 | 7.35 | 0.16 | 0 | 0 | 0 | 0 | 0 | 0 |
| 2.15 | 0 | 3.80 | 5.89 | 0 | 0 | 0 | 0 | 0 | 0 | 0 |
| 2.25 | 0 | 1.63 | 2.90 | 0 | 0 | 0 | 0 | 0 | 0 | 0 |
| 2.35 | 0 | 0.66 | 1.08 | 0 | 0 | 0 | 0 | 0 | 0 | 0.05 |
| 2.45 | 0.04 | 0.21 | 0.28 | 0 | 0 | 0 | 0 | 0 | 0 | 0.13 |
| 2.55 | 0.37 | 0.06 | 0.06 | 0 | 0 | 0 | 0 | 0 | 0 | 0.63 |
| 2.65 | 1.36 | 0.02 | 0.01 | 0 | 0 | 0.03 | 0 | 0.11 | 0 | 1.96 |
| 2.75 | 2.68 | 0 | 0 | 0 | 0.29 | 0.32 | 0.01 | 1.28 | 0 | 3.59 |
| 2.85 | 3.89 | 0 | 0 | 0 | 2.30 | 1.94 | 0.05 | 5.66 | 0.01 | 5.19 |
| 2.95 | 4.43 | 0 | 0 | 0.01 | 6.76 | 5.09 | 0.23 | 11.76 | 0.09 | 5.70 |
| 3.05 | 3.86 | 0 | 0.01 | 0.09 | 8.30 | 6.21 | 0.99 | 12.06 | 0.38 | 5.76 |
| 3.15 | 2.17 | 0.01 | 0.06 | 0.36 | 3.88 | 4.04 | 2.98 | 6.37 | 1.21 | 4.65 |
| 3.25 | 0.75 | 0.05 | 0.22 | 1.03 | 0.78 | 1.35 | 5.07 | 1.87 | 2.01 | 3.23 |
| 3.35 | 0.15 | 0.23 | 0.61 | 2.26 | 0.05 | 0.30 | 5.58 | 0.30 | 1.92 | 1.79 |
| 3.45 | 0.04 | 0.84 | 1.19 | 3.46 | 0.01 | 0.04 | 3.79 | 0.02 | 1.06 | 0.74 |
| 3.55 | 0.15 | 1.84 | 1.93 | 3.82 | 0 | 0.01 | 1.59 | 0 | 0.32 | 0.30 |
| 3.65 | 0.37 | 2.34 | 2.38 | 2.84 | 0 | 0 | 0.44 | 0 | 0.06 | 0.12 |
| 3.75 | 0.27 | 1.77 | 1.98 | 1.63 | 0 | 0 | 0.09 | 0 | 0.01 | 0.03 |
| 3.85 | 0.22 | 0.89 | 0.95 | 0.66 | 0 | 0 | 0.01 | 0.01 | 0 | 0 |
| 3.95 | 0.55 | 0.25 | 0.30 | 0.21 | 0 | 0.04 | 0.03 | 0.10 | 0.01 | 0 |
| 4.05 | 0.97 | 0.06 | 0.05 | 0.22 | 0 | 0.28 | 0.14 | 0.69 | 0.04 | 0 |
| 4.15 | 1.03 | 0.01 | 0.01 | 0.60 | 0 | 0.73 | 0.43 | 1.72 | 0.15 | 0 |
| 4.25 | 0.74 | 0 | 0.09 | 1.20 | 0 | 1.20 | 1.05 | 2.67 | 0.38 | 0 |
| 4.35 | 0.39 | 0.04 | 0.47 | 1.41 | 0 | 1.03 | 1.98 | 1.97 | 0.69 | 0 |
| 4.45 | 0.19 | 0.31 | 1.47 | 1.13 | 0 | 0.59 | 2.59 | 0.91 | 0.90 | 0.01 |
| 4.55 | 0.33 | 1.21 | 2.85 | 0.60 | 0 | 0.21 | 2.42 | 0.27 | 0.81 | 0.04 |
| 4.65 | 0.73 | 2.70 | 3.89 | 0.20 | 0 | 0.05 | 1.64 | 0.05 | 0.53 | 0.09 |
| 4.75 | 1.12 | 3.49 | 3.77 | 0.05 | 0 | 0.01 | 0.78 | 0.02 | 0.22 | 0.23 |
| 4.85 | 1.38 | 2.96 | 2.70 | 0.03 | 0.03 | 0.05 | 0.31 | 0.08 | 0.09 | 0.55 |
| 4.95 | 1.66 | 1.92 | 1.37 | 0.11 | 0.21 | 0.32 | 0.20 | 0.68 | 0.09 | 0.93 |
| 5.05 | 2.08 | 1.10 | 0.53 | 0.36 | 0.88 | 1.17 | 0.51 | 2.67 | 0.33 | 1.56 |
| 5.15 | 2.35 | 0.49 | 0.15 | 0.79 | 2.22 | 2.32 | 1.22 | 5.32 | 0.88 | 1.91 |
| 5.25 | 1.94 | 0.15 | 0.02 | 1.30 | 2.93 | 2.95 | 2.44 | 6.08 | 1.46 | 1.96 |
| 5.35 | 1.14 | 0.04 | 0 | 1.66 | 1.95 | 2.16 | 3.37 | 3.92 | 1.63 | 1.60 |
| 5.45 | 0.45 | 0.04 | 0.01 | 1.81 | 0.79 | 0.95 | 3.44 | 1.46 | 1.32 | 1.23 |
| 5.55 | 0.19 | 0.13 | 0.04 | 1.68 | 0.34 | 0.27 | 2.57 | 0.31 | 0.84 | 0.85 |
| 5.65 | 0.26 | 0.32 | 0.12 | 1.34 | 0.48 | 0.15 | 1.36 | 0.07 | 0.43 | 0.73 |
| 5.75 | 0.44 | 0.52 | 0.21 | 0.96 | 1.11 | 0.30 | 0.50 | 0.22 | 0.37 | 1.02 |
| 5.85 | 0.73 | 0.59 | 0.24 | 0.89 | 2.07 | 0.71 | 0.13 | 0.90 | 0.84 | 1.77 |
| 5.95 | 1.15 | 0.49 | 0.30 | 1.20 | 3.08 | 1.02 | 0.03 | 2.07 | 1.78 | 2.61 |

At 1050 K:

| r (Å) | O–O | O–Fe | O–Ni | O–Cu | Fe–Fe | Fe–Ni | Fe–Cu | Ni–Ni | Ni–Cu | Cu–Cu |
| --- | --- | --- | --- | --- | --- | --- | --- | --- | --- | --- |
| 1.65 | 0 | 0.01 | 0 | 0.21 | 0 | 0 | 0 | 0 | 0 | 0 |
| 1.75 | 0 | 0.48 | 0.11 | 2.39 | 0 | 0 | 0 | 0 | 0 | 0 |
| 1.85 | 0 | 3.48 | 1.35 | 4.51 | 0 | 0 | 0 | 0 | 0 | 0 |
| 1.95 | 0 | 6.92 | 4.77 | 2.30 | 0 | 0 | 0 | 0 | 0 | 0 |
| 2.05 | 0 | 6.45 | 6.44 | 0.50 | 0 | 0 | 0 | 0 | 0 | 0 |
| 2.15 | 0 | 3.81 | 5.22 | 0.07 | 0 | 0 | 0 | 0 | 0 | 0 |
| 2.25 | 0 | 1.94 | 3.03 | 0.01 | 0 | 0 | 0 | 0 | 0 | 0.05 |
| 2.35 | 0.02 | 0.87 | 1.41 | 0 | 0 | 0 | 0 | 0.01 | 0 | 0.25 |
| 2.45 | 0.13 | 0.41 | 0.61 | 0 | 0 | 0 | 0 | 0 | 0 | 0.65 |
| 2.55 | 0.58 | 0.18 | 0.22 | 0 | 0 | 0.02 | 0 | 0.09 | 0 | 1.59 |
| 2.65 | 1.44 | 0.07 | 0.08 | 0 | 0.05 | 0.16 | 0 | 0.51 | 0 | 2.49 |
| 2.75 | 2.57 | 0.02 | 0.03 | 0.01 | 0.59 | 0.70 | 0.03 | 2.07 | 0.02 | 3.68 |
| 2.85 | 3.52 | 0 | 0.01 | 0.03 | 2.66 | 2.15 | 0.13 | 5.76 | 0.07 | 4.27 |
| 2.95 | 3.94 | 0 | 0.01 | 0.10 | 5.62 | 4.23 | 0.59 | 9.39 | 0.27 | 4.89 |
| 3.05 | 3.41 | 0.01 | 0.04 | 0.32 | 6.50 | 4.83 | 1.39 | 9.76 | 0.57 | 4.37 |
| 3.15 | 2.34 | 0.03 | 0.10 | 0.72 | 4.49 | 3.99 | 3.08 | 6.94 | 1.10 | 3.79 |
| 3.25 | 1.24 | 0.13 | 0.29 | 1.34 | 1.94 | 2.15 | 4.18 | 3.39 | 1.58 | 3.02 |
| 3.35 | 0.46 | 0.38 | 0.64 | 2.09 | 0.46 | 0.83 | 4.57 | 1.17 | 1.55 | 2.19 |
| 3.45 | 0.18 | 0.88 | 1.16 | 2.68 | 0.07 | 0.24 | 3.51 | 0.33 | 1.12 | 1.29 |
| 3.55 | 0.20 | 1.49 | 1.70 | 2.85 | 0.01 | 0.05 | 2.10 | 0.07 | 0.58 | 0.84 |
| 3.65 | 0.30 | 1.87 | 1.97 | 2.56 | 0 | 0.01 | 0.94 | 0.02 | 0.20 | 0.44 |
| 3.75 | 0.28 | 1.64 | 1.76 | 1.85 | 0 | 0.01 | 0.35 | 0 | 0.07 | 0.24 |
| 3.85 | 0.32 | 1.09 | 1.20 | 1.08 | 0 | 0.01 | 0.14 | 0.06 | 0.03 | 0.07 |
| 3.95 | 0.58 | 0.52 | 0.57 | 0.64 | 0 | 0.10 | 0.14 | 0.27 | 0.05 | 0.03 |
| 4.05 | 0.81 | 0.20 | 0.22 | 0.51 | 0 | 0.33 | 0.31 | 0.79 | 0.11 | 0.01 |
| 4.15 | 0.88 | 0.06 | 0.11 | 0.71 | 0 | 0.65 | 0.65 | 1.56 | 0.22 | 0.01 |
| 4.25 | 0.70 | 0.04 | 0.20 | 1.01 | 0 | 0.94 | 1.15 | 1.98 | 0.39 | 0.01 |
| 4.35 | 0.49 | 0.13 | 0.64 | 1.20 | 0 | 0.90 | 1.66 | 1.63 | 0.55 | 0.02 |
| 4.45 | 0.41 | 0.49 | 1.46 | 1.01 | 0 | 0.66 | 1.97 | 1.11 | 0.69 | 0.06 |
| 4.55 | 0.46 | 1.25 | 2.48 | 0.67 | 0 | 0.36 | 1.97 | 0.68 | 0.68 | 0.10 |
| 4.65 | 0.67 | 2.28 | 3.28 | 0.36 | 0 | 0.16 | 1.63 | 0.23 | 0.52 | 0.21 |
| 4.75 | 0.98 | 2.88 | 3.34 | 0.17 | 0.02 | 0.09 | 1.10 | 0.14 | 0.35 | 0.38 |
| 4.85 | 1.28 | 2.76 | 2.70 | 0.14 | 0.09 | 0.14 | 0.72 | 0.33 | 0.23 | 0.67 |
| 4.95 | 1.61 | 2.09 | 1.73 | 0.23 | 0.36 | 0.45 | 0.61 | 0.99 | 0.25 | 0.99 |
| 5.05 | 1.91 | 1.34 | 0.93 | 0.47 | 0.95 | 1.07 | 0.84 | 2.43 | 0.45 | 1.24 |
| 5.15 | 2.03 | 0.73 | 0.39 | 0.79 | 1.66 | 1.88 | 1.42 | 4.02 | 0.88 | 1.52 |
| 5.25 | 1.82 | 0.33 | 0.14 | 1.18 | 2.29 | 2.36 | 2.09 | 4.86 | 1.17 | 1.48 |
| 5.35 | 1.32 | 0.15 | 0.04 | 1.45 | 1.90 | 2.04 | 2.56 | 3.96 | 1.29 | 1.44 |
| 5.45 | 0.76 | 0.12 | 0.04 | 1.52 | 1.31 | 1.36 | 2.71 | 2.43 | 1.21 | 1.34 |
| 5.55 | 0.43 | 0.19 | 0.06 | 1.50 | 0.83 | 0.71 | 2.31 | 1.08 | 0.90 | 1.20 |
| 5.65 | 0.36 | 0.29 | 0.11 | 1.30 | 0.76 | 0.40 | 1.68 | 0.46 | 0.66 | 1.12 |
| 5.75 | 0.47 | 0.42 | 0.16 | 1.21 | 1.13 | 0.41 | 0.98 | 0.47 | 0.65 | 1.31 |
| 5.85 | 0.73 | 0.48 | 0.23 | 1.20 | 1.71 | 0.61 | 0.49 | 0.87 | 1.00 | 1.73 |
| 5.95 | 1.00 | 0.49 | 0.39 | 1.33 | 2.48 | 0.80 | 0.22 | 1.59 | 1.46 | 2.09 |

At 1400 K:

| r (Å) | O–O | O–Fe | O–Ni | O–Cu | Fe–Fe | Fe–Ni | Fe–Cu | Ni–Ni | Ni–Cu | Cu–Cu |
| --- | --- | --- | --- | --- | --- | --- | --- | --- | --- | --- |
| 1.65 | 0 | 0.03 | 0 | 0.31 | 0 | 0 | 0 | 0 | 0 | 0 |
| 1.75 | 0 | 0.79 | 0.25 | 2.44 | 0 | 0 | 0 | 0 | 0 | 0 |
| 1.85 | 0 | 3.80 | 1.84 | 4.05 | 0 | 0 | 0 | 0 | 0 | 0 |
| 1.95 | 0 | 6.42 | 4.69 | 2.28 | 0 | 0 | 0 | 0 | 0 | 0 |
| 2.05 | 0 | 5.75 | 5.74 | 0.76 | 0 | 0 | 0 | 0 | 0 | 0.01 |
| 2.15 | 0 | 3.63 | 4.56 | 0.15 | 0 | 0 | 0 | 0 | 0 | 0.06 |
| 2.25 | 0 | 2.06 | 3.03 | 0.02 | 0 | 0 | 0 | 0 | 0 | 0.14 |
| 2.35 | 0.04 | 1.12 | 1.73 | 0.01 | 0 | 0 | 0 | 0.01 | 0 | 0.46 |
| 2.45 | 0.19 | 0.58 | 0.85 | 0 | 0 | 0.01 | 0 | 0.03 | 0 | 1.21 |
| 2.55 | 0.66 | 0.27 | 0.40 | 0.01 | 0.02 | 0.04 | 0 | 0.18 | 0 | 2.03 |
| 2.65 | 1.44 | 0.15 | 0.17 | 0.02 | 0.16 | 0.25 | 0.04 | 0.80 | 0.02 | 2.66 |
| 2.75 | 2.50 | 0.07 | 0.06 | 0.06 | 0.95 | 0.89 | 0.15 | 2.51 | 0.05 | 3.35 |
| 2.85 | 3.27 | 0.03 | 0.03 | 0.10 | 2.51 | 2.21 | 0.30 | 5.32 | 0.13 | 3.98 |
| 2.95 | 3.56 | 0.01 | 0.02 | 0.24 | 4.76 | 3.52 | 0.85 | 7.75 | 0.35 | 4.07 |
| 3.05 | 3.20 | 0.02 | 0.05 | 0.47 | 5.65 | 4.42 | 1.69 | 8.57 | 0.59 | 3.77 |
| 3.15 | 2.40 | 0.07 | 0.14 | 0.89 | 4.60 | 3.67 | 2.87 | 7.01 | 1.06 | 3.35 |
| 3.25 | 1.46 | 0.18 | 0.34 | 1.34 | 2.45 | 2.48 | 3.60 | 4.32 | 1.44 | 2.87 |
| 3.35 | 0.71 | 0.47 | 0.66 | 1.97 | 0.97 | 1.20 | 3.89 | 1.93 | 1.32 | 2.31 |
| 3.45 | 0.35 | 0.87 | 1.07 | 2.35 | 0.27 | 0.49 | 3.38 | 0.71 | 1.05 | 1.57 |
| 3.55 | 0.28 | 1.27 | 1.50 | 2.45 | 0.05 | 0.15 | 2.16 | 0.26 | 0.64 | 1.11 |
| 3.65 | 0.31 | 1.57 | 1.77 | 2.24 | 0.01 | 0.06 | 1.27 | 0.07 | 0.33 | 0.68 |
| 3.75 | 0.32 | 1.51 | 1.65 | 1.80 | 0 | 0.02 | 0.63 | 0.03 | 0.15 | 0.39 |
| 3.85 | 0.37 | 1.14 | 1.23 | 1.26 | 0 | 0.04 | 0.34 | 0.11 | 0.09 | 0.21 |
| 3.95 | 0.53 | 0.68 | 0.74 | 0.90 | 0 | 0.14 | 0.32 | 0.39 | 0.10 | 0.11 |
| 4.05 | 0.70 | 0.34 | 0.39 | 0.70 | 0 | 0.35 | 0.47 | 0.82 | 0.14 | 0.06 |
| 4.15 | 0.77 | 0.16 | 0.22 | 0.80 | 0 | 0.57 | 0.76 | 1.30 | 0.25 | 0.04 |
| 4.25 | 0.70 | 0.11 | 0.31 | 0.99 | 0 | 0.71 | 1.10 | 1.69 | 0.39 | 0.05 |
| 4.35 | 0.60 | 0.22 | 0.69 | 1.07 | 0 | 0.74 | 1.41 | 1.57 | 0.54 | 0.04 |
| 4.45 | 0.52 | 0.61 | 1.43 | 0.95 | 0 | 0.65 | 1.63 | 1.21 | 0.57 | 0.14 |
| 4.55 | 0.54 | 1.24 | 2.23 | 0.72 | 0 | 0.46 | 1.76 | 0.71 | 0.57 | 0.19 |
| 4.65 | 0.69 | 1.97 | 2.84 | 0.46 | 0.01 | 0.28 | 1.50 | 0.41 | 0.50 | 0.27 |
| 4.75 | 0.91 | 2.53 | 3.04 | 0.28 | 0.05 | 0.19 | 1.24 | 0.30 | 0.42 | 0.49 |
| 4.85 | 1.18 | 2.53 | 2.67 | 0.23 | 0.16 | 0.24 | 1.01 | 0.44 | 0.34 | 0.69 |
| 4.95 | 1.53 | 2.08 | 1.93 | 0.32 | 0.43 | 0.54 | 0.90 | 1.12 | 0.39 | 0.82 |
| 5.05 | 1.76 | 1.53 | 1.19 | 0.53 | 0.85 | 1.00 | 1.10 | 2.18 | 0.51 | 1.18 |
| 5.15 | 1.85 | 0.94 | 0.63 | 0.79 | 1.43 | 1.58 | 1.40 | 3.38 | 0.77 | 1.30 |
| 5.25 | 1.72 | 0.52 | 0.28 | 1.05 | 1.84 | 1.96 | 1.84 | 3.95 | 1.02 | 1.35 |
| 5.35 | 1.37 | 0.29 | 0.12 | 1.29 | 1.86 | 1.93 | 2.30 | 3.86 | 1.17 | 1.30 |
| 5.45 | 0.97 | 0.19 | 0.07 | 1.41 | 1.50 | 1.49 | 2.30 | 2.84 | 1.12 | 1.32 |
| 5.55 | 0.61 | 0.22 | 0.08 | 1.38 | 1.11 | 1.00 | 2.06 | 1.66 | 0.95 | 1.24 |
| 5.65 | 0.48 | 0.28 | 0.11 | 1.33 | 0.98 | 0.63 | 1.64 | 0.85 | 0.81 | 1.21 |
| 5.75 | 0.54 | 0.37 | 0.16 | 1.28 | 1.18 | 0.55 | 1.21 | 0.69 | 0.81 | 1.49 |
| 5.85 | 0.71 | 0.43 | 0.24 | 1.28 | 1.62 | 0.58 | 0.74 | 0.89 | 1.00 | 1.68 |
| 5.95 | 0.93 | 0.50 | 0.39 | 1.38 | 2.07 | 0.63 | 0.42 | 1.36 | 1.34 | 1.87 |

At 1775 K:

| r (Å) | O–O | O–Fe | O–Ni | O–Cu | Fe–Fe | Fe–Ni | Fe–Cu | Ni–Ni | Ni–Cu | Cu–Cu |
| --- | --- | --- | --- | --- | --- | --- | --- | --- | --- | --- |
| 1.55 | 0 | 0 | 0 | 0.01 | 0 | 0 | 0 | 0 | 0 | 0 |
| 1.65 | 0 | 0.08 | 0.02 | 0.45 | 0 | 0 | 0 | 0 | 0 | 0 |
| 1.75 | 0 | 1.20 | 0.42 | 2.42 | 0 | 0 | 0 | 0 | 0 | 0 |
| 1.85 | 0 | 3.93 | 2.13 | 3.54 | 0 | 0 | 0 | 0 | 0 | 0 |
| 1.95 | 0 | 5.78 | 4.59 | 2.30 | 0 | 0 | 0 | 0 | 0 | 0 |
| 2.05 | 0 | 5.26 | 5.14 | 0.91 | 0 | 0 | 0 | 0 | 0 | 0.03 |
| 2.15 | 0 | 3.55 | 4.22 | 0.28 | 0 | 0 | 0 | 0 | 0 | 0.10 |
| 2.25 | 0.01 | 2.06 | 2.87 | 0.10 | 0 | 0 | 0 | 0 | 0 | 0.36 |
| 2.35 | 0.08 | 1.26 | 1.79 | 0.05 | 0 | 0.01 | 0.01 | 0.01 | 0.01 | 0.80 |
| 2.45 | 0.32 | 0.75 | 1.05 | 0.04 | 0.01 | 0.02 | 0.02 | 0.07 | 0 | 1.61 |
| 2.55 | 0.77 | 0.41 | 0.60 | 0.03 | 0.08 | 0.10 | 0.07 | 0.35 | 0.02 | 2.30 |
| 2.65 | 1.53 | 0.22 | 0.32 | 0.08 | 0.42 | 0.40 | 0.10 | 1.03 | 0.06 | 2.75 |
| 2.75 | 2.32 | 0.15 | 0.16 | 0.12 | 1.07 | 1.04 | 0.25 | 2.62 | 0.12 | 3.18 |
| 2.85 | 2.97 | 0.08 | 0.08 | 0.23 | 2.50 | 2.15 | 0.52 | 4.90 | 0.20 | 3.43 |
| 2.95 | 3.18 | 0.06 | 0.06 | 0.40 | 3.91 | 3.20 | 1.15 | 7.15 | 0.39 | 3.30 |
| 3.05 | 2.87 | 0.07 | 0.10 | 0.63 | 4.74 | 3.76 | 1.76 | 7.31 | 0.69 | 3.39 |
| 3.15 | 2.35 | 0.11 | 0.21 | 0.91 | 4.26 | 3.33 | 2.53 | 6.62 | 0.97 | 3.21 |
| 3.25 | 1.63 | 0.25 | 0.41 | 1.37 | 2.80 | 2.53 | 3.26 | 4.35 | 1.20 | 2.64 |
| 3.35 | 1.03 | 0.49 | 0.68 | 1.74 | 1.55 | 1.51 | 3.47 | 2.73 | 1.22 | 2.04 |
| 3.45 | 0.59 | 0.78 | 0.97 | 1.98 | 0.70 | 0.79 | 2.93 | 1.38 | 0.95 | 1.72 |
| 3.55 | 0.42 | 1.08 | 1.30 | 2.05 | 0.30 | 0.34 | 2.24 | 0.61 | 0.67 | 1.24 |
| 3.65 | 0.38 | 1.36 | 1.50 | 1.97 | 0.08 | 0.18 | 1.49 | 0.25 | 0.43 | 0.89 |
| 3.75 | 0.36 | 1.31 | 1.46 | 1.72 | 0.01 | 0.09 | 0.94 | 0.13 | 0.24 | 0.51 |
| 3.85 | 0.40 | 1.14 | 1.23 | 1.39 | 0 | 0.10 | 0.62 | 0.24 | 0.15 | 0.43 |
| 3.95 | 0.54 | 0.80 | 0.86 | 1.10 | 0 | 0.20 | 0.56 | 0.46 | 0.16 | 0.32 |
| 4.05 | 0.65 | 0.52 | 0.60 | 0.96 | 0 | 0.35 | 0.59 | 0.81 | 0.21 | 0.20 |
| 4.15 | 0.66 | 0.31 | 0.43 | 0.94 | 0 | 0.51 | 0.80 | 1.09 | 0.26 | 0.15 |
| 4.25 | 0.65 | 0.25 | 0.46 | 0.96 | 0 | 0.60 | 1.08 | 1.36 | 0.37 | 0.13 |
| 4.35 | 0.61 | 0.36 | 0.82 | 0.99 | 0 | 0.67 | 1.22 | 1.48 | 0.41 | 0.13 |
| 4.45 | 0.59 | 0.71 | 1.36 | 0.94 | 0 | 0.59 | 1.47 | 1.12 | 0.53 | 0.16 |
| 4.55 | 0.63 | 1.21 | 2.02 | 0.76 | 0.02 | 0.47 | 1.55 | 0.90 | 0.53 | 0.27 |
| 4.65 | 0.73 | 1.74 | 2.49 | 0.55 | 0.02 | 0.34 | 1.46 | 0.58 | 0.46 | 0.36 |
| 4.75 | 0.91 | 2.16 | 2.66 | 0.41 | 0.06 | 0.29 | 1.30 | 0.48 | 0.46 | 0.50 |
| 4.85 | 1.12 | 2.22 | 2.46 | 0.36 | 0.20 | 0.36 | 1.17 | 0.71 | 0.44 | 0.65 |
| 4.95 | 1.38 | 1.97 | 1.99 | 0.43 | 0.49 | 0.59 | 1.14 | 1.15 | 0.50 | 0.86 |
| 5.05 | 1.57 | 1.60 | 1.44 | 0.55 | 0.78 | 0.96 | 1.25 | 1.90 | 0.60 | 0.99 |
| 5.15 | 1.66 | 1.14 | 0.89 | 0.81 | 1.22 | 1.30 | 1.41 | 2.90 | 0.77 | 1.13 |
| 5.25 | 1.58 | 0.73 | 0.51 | 0.96 | 1.58 | 1.61 | 1.69 | 3.32 | 0.92 | 1.18 |
| 5.35 | 1.37 | 0.47 | 0.27 | 1.14 | 1.61 | 1.72 | 1.88 | 3.41 | 0.99 | 1.19 |
| 5.45 | 1.08 | 0.33 | 0.16 | 1.22 | 1.52 | 1.52 | 2.00 | 2.84 | 1.02 | 1.26 |
| 5.55 | 0.83 | 0.28 | 0.12 | 1.29 | 1.37 | 1.23 | 1.86 | 2.14 | 0.91 | 1.35 |
| 5.65 | 0.70 | 0.30 | 0.12 | 1.30 | 1.30 | 0.90 | 1.65 | 1.36 | 0.86 | 1.38 |
| 5.75 | 0.67 | 0.38 | 0.18 | 1.28 | 1.33 | 0.71 | 1.26 | 1.06 | 0.93 | 1.45 |
| 5.85 | 0.74 | 0.44 | 0.26 | 1.35 | 1.50 | 0.64 | 0.94 | 0.98 | 1.09 | 1.62 |
| 5.95 | 0.87 | 0.51 | 0.41 | 1.36 | 1.79 | 0.64 | 0.64 | 1.16 | 1.24 | 1.84 |

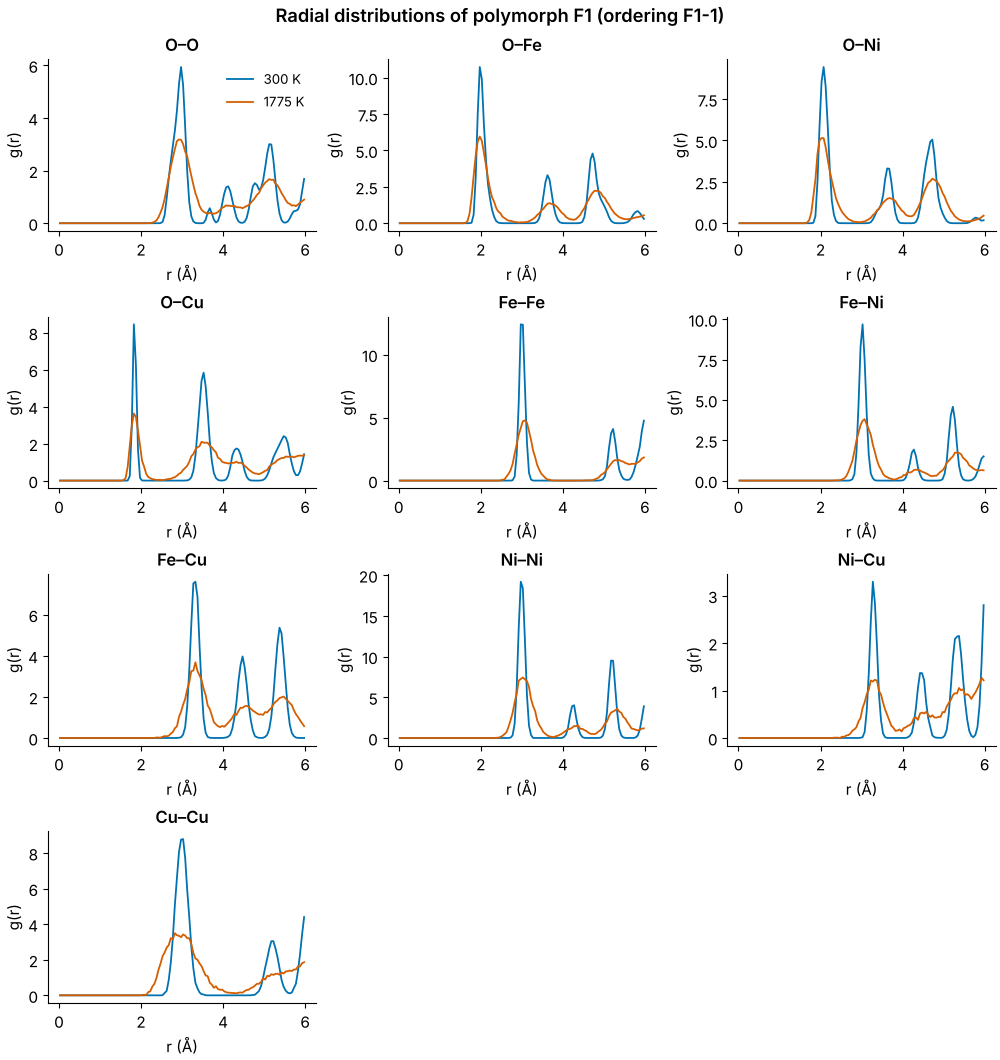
The radial distribution of each pair of elements in polymorph F1 (ordering F1-1), at 300 and 1775 K.

The number of neighbours is the integral of 4πr²ρ g(r) out to the minimum after the first peak, on the finer steps. A peak under 0.8 doesn't count, and a pair is left out unless g(r), smoothed, then falls to under 1 and under 0.6 of the peak within the range gathered.

| T (K) | Pair | Peak (Å) | Height | Minimum (Å) | Of the second round the first | Of the first round the second |
| --- | --- | --- | --- | --- | --- | --- |
| 300 | O–O | 2.98 | 5.9 | 3.45 | 10.00 | 10.00 |
| 675 | O–O | 2.98 | 4.4 | 3.50 | 10.01 | 10.01 |
| 1050 | O–O | 2.93 | 4.0 | 3.55 | 10.06 | 10.06 |
| 1400 | O–O | 2.98 | 3.6 | 3.60 | 10.15 | 10.15 |
| 1775 | O–O | 2.93 | 3.2 | 3.75 | 10.51 | 10.51 |
| 300 | O–Fe | 1.98 | 10.7 | 2.70 | 2.00 | 6.00 |
| 675 | O–Fe | 1.98 | 8.6 | 3.00 | 2.00 | 6.00 |
| 1050 | O–Fe | 1.98 | 7.4 | 2.95 | 2.00 | 6.00 |
| 1400 | O–Fe | 1.98 | 6.7 | 3.00 | 2.00 | 6.00 |
| 1775 | O–Fe | 1.98 | 6.0 | 3.00 | 2.00 | 6.00 |
| 300 | O–Ni | 2.08 | 9.4 | 2.75 | 2.00 | 6.00 |
| 675 | O–Ni | 2.08 | 7.6 | 2.85 | 2.00 | 6.00 |
| 1050 | O–Ni | 2.08 | 6.5 | 2.90 | 2.00 | 6.00 |
| 1400 | O–Ni | 2.02 | 5.7 | 2.95 | 2.00 | 6.00 |
| 1775 | O–Ni | 2.02 | 5.1 | 2.95 | 2.00 | 6.00 |
| 300 | O–Cu | 1.83 | 8.4 | 2.25 | 0.67 | 2.00 |
| 675 | O–Cu | 1.83 | 5.9 | 2.30 | 0.67 | 2.00 |
| 1050 | O–Cu | 1.83 | 4.9 | 2.50 | 0.67 | 2.00 |
| 1400 | O–Cu | 1.83 | 4.2 | 2.45 | 0.67 | 2.00 |
| 1775 | O–Cu | 1.83 | 3.6 | 2.50 | 0.67 | 2.02 |
| 300 | Fe–Fe | 2.98 | 12.4 | 3.40 | 4.00 | 4.00 |
| 675 | Fe–Fe | 3.03 | 8.8 | 3.60 | 4.00 | 4.00 |
| 1050 | Fe–Fe | 3.03 | 6.8 | 3.75 | 4.00 | 4.00 |
| 1400 | Fe–Fe | 3.08 | 5.7 | 3.85 | 4.00 | 4.00 |
| 1775 | Fe–Fe | 3.08 | 4.8 | 4.00 | 4.00 | 4.00 |
| 300 | Fe–Ni | 3.03 | 9.7 | 3.55 | 3.50 | 3.50 |
| 675 | Fe–Ni | 3.03 | 6.4 | 3.75 | 3.50 | 3.50 |
| 1050 | Fe–Ni | 3.03 | 4.8 | 3.75 | 3.50 | 3.50 |
| 1400 | Fe–Ni | 3.03 | 4.4 | 3.80 | 3.50 | 3.50 |
| 1775 | Fe–Ni | 3.08 | 3.8 | 3.80 | 3.50 | 3.50 |
| 300 | Fe–Cu | 3.33 | 7.6 | 3.85 | 4.50 | 4.50 |
| 675 | Fe–Cu | 3.33 | 5.8 | 3.90 | 4.50 | 4.50 |
| 1050 | Fe–Cu | 3.33 | 4.7 | 3.95 | 4.52 | 4.52 |
| 1400 | Fe–Cu | 3.38 | 3.9 | 3.95 | 4.54 | 4.54 |
| 1775 | Fe–Cu | 3.33 | 3.7 | 4.00 | 4.64 | 4.64 |
| 300 | Ni–Ni | 2.98 | 19.2 | 3.45 | 7.00 | 7.00 |
| 675 | Ni–Ni | 3.03 | 13.4 | 3.70 | 7.00 | 7.00 |
| 1050 | Ni–Ni | 2.98 | 10.0 | 3.75 | 7.00 | 7.00 |
| 1400 | Ni–Ni | 3.03 | 8.9 | 3.75 | 7.00 | 7.00 |
| 1775 | Ni–Ni | 3.03 | 7.4 | 3.80 | 6.99 | 6.99 |
| 300 | Ni–Cu | 3.28 | 3.3 | 3.75 | 1.50 | 1.50 |
| 675 | Ni–Cu | 3.28 | 2.2 | 3.85 | 1.50 | 1.50 |
| 1050 | Ni–Cu | 3.33 | 1.7 | 3.90 | 1.51 | 1.51 |
| 1400 | Ni–Cu | 3.28 | 1.5 | 3.90 | 1.51 | 1.51 |
| 1775 | Ni–Cu | 3.33 | 1.2 | 3.95 | 1.53 | 1.53 |
| 300 | Cu–Cu | 3.03 | 8.8 | 3.75 | 6.00 | 6.00 |
| 675 | Cu–Cu | 3.03 | 5.9 | 4.05 | 6.00 | 6.00 |
| 1050 | Cu–Cu | 2.98 | 5.0 | 4.15 | 6.00 | 6.00 |
| 1400 | Cu–Cu | 2.93 | 4.1 | 4.20 | 6.00 | 6.00 |
| 1775 | Cu–Cu | 2.83 | 3.5 | 4.30 | 6.03 | 6.03 |

#### Vibrational spectra

Each element's spectrum is the power of the Fourier transform of its velocities, in overlapping windows of 4 ps, with the frequencies corrected for the time step. For comparison the 1080 harmonic modes of the same box were found at 0 K by finite displacements, up to 22.2 THz, and none is imaginary beyond 0.3i THz. The difference between the two is from expansion and anharmonic motion.

The spectrum of O in 1/THz, smoothed by a Gaussian of σ = 0.30 THz, up to 25.2 THz and without the empty rows:

| THz | Harmonic | 300 K | 675 K | 1050 K | 1400 K | 1775 K |
| --- | --- | --- | --- | --- | --- | --- |
| 0.25 | 0.001 | 0.000 | 0.000 | 0.000 | 0.000 | 0.000 |
| 0.75 | 0.001 | 0.000 | 0.000 | 0.001 | 0.002 | 0.002 |
| 1.25 | 0.002 | 0.001 | 0.001 | 0.002 | 0.003 | 0.004 |
| 1.75 | 0.003 | 0.002 | 0.004 | 0.005 | 0.005 | 0.007 |
| 2.25 | 0.006 | 0.004 | 0.007 | 0.008 | 0.008 | 0.009 |
| 2.75 | 0.010 | 0.007 | 0.009 | 0.010 | 0.011 | 0.012 |
| 3.25 | 0.006 | 0.007 | 0.010 | 0.012 | 0.014 | 0.016 |
| 3.75 | 0.013 | 0.013 | 0.015 | 0.016 | 0.018 | 0.020 |
| 4.25 | 0.017 | 0.019 | 0.017 | 0.020 | 0.022 | 0.024 |
| 4.75 | 0.021 | 0.024 | 0.021 | 0.024 | 0.025 | 0.025 |
| 5.25 | 0.023 | 0.023 | 0.022 | 0.023 | 0.023 | 0.024 |
| 5.75 | 0.018 | 0.018 | 0.020 | 0.020 | 0.021 | 0.024 |
| 6.25 | 0.015 | 0.015 | 0.016 | 0.017 | 0.020 | 0.025 |
| 6.75 | 0.009 | 0.011 | 0.014 | 0.017 | 0.022 | 0.029 |
| 7.25 | 0.008 | 0.011 | 0.014 | 0.020 | 0.027 | 0.035 |
| 7.75 | 0.008 | 0.012 | 0.018 | 0.025 | 0.034 | 0.044 |
| 8.25 | 0.007 | 0.016 | 0.026 | 0.033 | 0.043 | 0.054 |
| 8.75 | 0.022 | 0.029 | 0.038 | 0.046 | 0.055 | 0.063 |
| 9.25 | 0.034 | 0.045 | 0.053 | 0.064 | 0.070 | 0.072 |
| 9.75 | 0.052 | 0.063 | 0.073 | 0.080 | 0.081 | 0.080 |
| 10.25 | 0.079 | 0.090 | 0.091 | 0.090 | 0.089 | 0.087 |
| 10.75 | 0.116 | 0.109 | 0.102 | 0.095 | 0.094 | 0.091 |
| 11.25 | 0.115 | 0.111 | 0.106 | 0.100 | 0.098 | 0.091 |
| 11.75 | 0.125 | 0.109 | 0.104 | 0.104 | 0.098 | 0.087 |
| 12.25 | 0.117 | 0.098 | 0.106 | 0.103 | 0.091 | 0.083 |
| 12.75 | 0.106 | 0.113 | 0.104 | 0.093 | 0.082 | 0.080 |
| 13.25 | 0.121 | 0.106 | 0.084 | 0.082 | 0.079 | 0.077 |
| 13.75 | 0.076 | 0.079 | 0.075 | 0.077 | 0.076 | 0.074 |
| 14.25 | 0.065 | 0.075 | 0.075 | 0.077 | 0.074 | 0.071 |
| 14.75 | 0.067 | 0.075 | 0.078 | 0.074 | 0.071 | 0.069 |
| 15.25 | 0.080 | 0.081 | 0.075 | 0.068 | 0.067 | 0.067 |
| 15.75 | 0.095 | 0.072 | 0.066 | 0.064 | 0.064 | 0.066 |
| 16.25 | 0.062 | 0.060 | 0.060 | 0.058 | 0.063 | 0.063 |
| 16.75 | 0.053 | 0.055 | 0.050 | 0.056 | 0.063 | 0.060 |
| 17.25 | 0.041 | 0.032 | 0.048 | 0.060 | 0.063 | 0.056 |
| 17.75 | 0.008 | 0.041 | 0.063 | 0.062 | 0.060 | 0.051 |
| 18.25 | 0.055 | 0.070 | 0.062 | 0.061 | 0.054 | 0.044 |
| 18.75 | 0.079 | 0.060 | 0.063 | 0.056 | 0.043 | 0.035 |
| 19.25 | 0.045 | 0.062 | 0.065 | 0.043 | 0.032 | 0.027 |
| 19.75 | 0.068 | 0.072 | 0.046 | 0.028 | 0.024 | 0.022 |
| 20.25 | 0.074 | 0.046 | 0.026 | 0.020 | 0.018 | 0.017 |
| 20.75 | 0.040 | 0.021 | 0.016 | 0.015 | 0.014 | 0.014 |
| 21.25 | 0.016 | 0.013 | 0.011 | 0.011 | 0.011 | 0.011 |
| 21.75 | 0.014 | 0.009 | 0.008 | 0.008 | 0.009 | 0.010 |
| 22.25 | 0.005 | 0.005 | 0.006 | 0.007 | 0.007 | 0.008 |
| 22.75 | 0.001 | 0.003 | 0.004 | 0.006 | 0.006 | 0.007 |
| 23.25 | 0.000 | 0.002 | 0.004 | 0.005 | 0.006 | 0.006 |
| 23.75 | 0.000 | 0.002 | 0.003 | 0.004 | 0.005 | 0.005 |
| 24.25 | 0.000 | 0.001 | 0.003 | 0.004 | 0.004 | 0.005 |
| 24.75 | 0.000 | 0.001 | 0.002 | 0.003 | 0.004 | 0.004 |
| 25.25 | 0.000 | 0.001 | 0.002 | 0.003 | 0.003 | 0.004 |

The spectrum of Fe in 1/THz, smoothed by a Gaussian of σ = 0.30 THz, up to 25.2 THz and without the empty rows:

| THz | Harmonic | 300 K | 675 K | 1050 K | 1400 K | 1775 K |
| --- | --- | --- | --- | --- | --- | --- |
| 0.25 | 0.004 | 0.000 | 0.000 | 0.001 | 0.001 | 0.002 |
| 0.75 | 0.003 | 0.002 | 0.002 | 0.005 | 0.008 | 0.007 |
| 1.25 | 0.007 | 0.004 | 0.005 | 0.011 | 0.012 | 0.015 |
| 1.75 | 0.015 | 0.009 | 0.017 | 0.023 | 0.023 | 0.031 |
| 2.25 | 0.032 | 0.022 | 0.034 | 0.043 | 0.043 | 0.051 |
| 2.75 | 0.057 | 0.040 | 0.053 | 0.065 | 0.068 | 0.081 |
| 3.25 | 0.036 | 0.046 | 0.069 | 0.082 | 0.102 | 0.116 |
| 3.75 | 0.099 | 0.109 | 0.125 | 0.131 | 0.151 | 0.156 |
| 4.25 | 0.178 | 0.195 | 0.176 | 0.180 | 0.183 | 0.181 |
| 4.75 | 0.203 | 0.227 | 0.185 | 0.185 | 0.178 | 0.169 |
| 5.25 | 0.183 | 0.188 | 0.165 | 0.156 | 0.148 | 0.143 |
| 5.75 | 0.135 | 0.131 | 0.138 | 0.127 | 0.120 | 0.114 |
| 6.25 | 0.118 | 0.103 | 0.109 | 0.101 | 0.097 | 0.093 |
| 6.75 | 0.086 | 0.083 | 0.082 | 0.081 | 0.078 | 0.082 |
| 7.25 | 0.070 | 0.065 | 0.065 | 0.069 | 0.075 | 0.083 |
| 7.75 | 0.050 | 0.052 | 0.066 | 0.073 | 0.081 | 0.090 |
| 8.25 | 0.054 | 0.069 | 0.084 | 0.084 | 0.086 | 0.090 |
| 8.75 | 0.096 | 0.100 | 0.094 | 0.090 | 0.089 | 0.080 |
| 9.25 | 0.094 | 0.095 | 0.094 | 0.092 | 0.083 | 0.066 |
| 9.75 | 0.096 | 0.092 | 0.087 | 0.079 | 0.064 | 0.052 |
| 10.25 | 0.080 | 0.078 | 0.071 | 0.055 | 0.043 | 0.037 |
| 10.75 | 0.065 | 0.054 | 0.041 | 0.032 | 0.029 | 0.028 |
| 11.25 | 0.031 | 0.029 | 0.021 | 0.021 | 0.023 | 0.024 |
| 11.75 | 0.014 | 0.015 | 0.017 | 0.020 | 0.021 | 0.022 |
| 12.25 | 0.014 | 0.014 | 0.018 | 0.021 | 0.020 | 0.020 |
| 12.75 | 0.014 | 0.018 | 0.020 | 0.020 | 0.019 | 0.018 |
| 13.25 | 0.020 | 0.021 | 0.019 | 0.018 | 0.018 | 0.017 |
| 13.75 | 0.019 | 0.019 | 0.017 | 0.016 | 0.017 | 0.015 |
| 14.25 | 0.016 | 0.016 | 0.015 | 0.016 | 0.016 | 0.014 |
| 14.75 | 0.012 | 0.014 | 0.017 | 0.015 | 0.015 | 0.013 |
| 15.25 | 0.016 | 0.017 | 0.016 | 0.013 | 0.013 | 0.012 |
| 15.75 | 0.020 | 0.015 | 0.013 | 0.011 | 0.011 | 0.010 |
| 16.25 | 0.011 | 0.011 | 0.011 | 0.010 | 0.010 | 0.009 |
| 16.75 | 0.010 | 0.010 | 0.008 | 0.008 | 0.008 | 0.008 |
| 17.25 | 0.009 | 0.006 | 0.006 | 0.007 | 0.007 | 0.007 |
| 17.75 | 0.001 | 0.004 | 0.007 | 0.007 | 0.006 | 0.006 |
| 18.25 | 0.005 | 0.006 | 0.006 | 0.006 | 0.005 | 0.005 |
| 18.75 | 0.007 | 0.005 | 0.005 | 0.005 | 0.004 | 0.004 |
| 19.25 | 0.004 | 0.004 | 0.004 | 0.003 | 0.003 | 0.003 |
| 19.75 | 0.003 | 0.004 | 0.003 | 0.003 | 0.003 | 0.003 |
| 20.25 | 0.003 | 0.002 | 0.002 | 0.002 | 0.002 | 0.003 |
| 20.75 | 0.001 | 0.001 | 0.001 | 0.002 | 0.002 | 0.002 |
| 21.25 | 0.000 | 0.001 | 0.001 | 0.001 | 0.002 | 0.002 |
| 21.75 | 0.000 | 0.001 | 0.001 | 0.001 | 0.001 | 0.002 |
| 22.25 | 0.000 | 0.000 | 0.001 | 0.001 | 0.001 | 0.001 |
| 22.75 | 0.000 | 0.000 | 0.001 | 0.001 | 0.001 | 0.001 |
| 23.25 | 0.000 | 0.000 | 0.001 | 0.001 | 0.001 | 0.001 |
| 23.75 | 0.000 | 0.000 | 0.001 | 0.001 | 0.001 | 0.001 |
| 24.25 | 0.000 | 0.000 | 0.000 | 0.001 | 0.001 | 0.001 |
| 24.75 | 0.000 | 0.000 | 0.000 | 0.001 | 0.001 | 0.001 |
| 25.25 | 0.000 | 0.000 | 0.000 | 0.001 | 0.001 | 0.001 |

The spectrum of Ni in 1/THz, smoothed by a Gaussian of σ = 0.30 THz, up to 25.2 THz and without the empty rows:

| THz | Harmonic | 300 K | 675 K | 1050 K | 1400 K | 1775 K |
| --- | --- | --- | --- | --- | --- | --- |
| 0.25 | 0.004 | 0.000 | 0.000 | 0.000 | 0.001 | 0.001 |
| 0.75 | 0.002 | 0.001 | 0.001 | 0.003 | 0.004 | 0.004 |
| 1.25 | 0.004 | 0.003 | 0.004 | 0.008 | 0.009 | 0.013 |
| 1.75 | 0.011 | 0.007 | 0.013 | 0.018 | 0.018 | 0.024 |
| 2.25 | 0.017 | 0.013 | 0.021 | 0.027 | 0.030 | 0.036 |
| 2.75 | 0.031 | 0.024 | 0.031 | 0.040 | 0.046 | 0.055 |
| 3.25 | 0.025 | 0.030 | 0.046 | 0.058 | 0.075 | 0.095 |
| 3.75 | 0.060 | 0.065 | 0.084 | 0.103 | 0.128 | 0.158 |
| 4.25 | 0.102 | 0.127 | 0.136 | 0.173 | 0.199 | 0.216 |
| 4.75 | 0.196 | 0.224 | 0.212 | 0.239 | 0.239 | 0.223 |
| 5.25 | 0.269 | 0.250 | 0.235 | 0.231 | 0.219 | 0.203 |
| 5.75 | 0.224 | 0.212 | 0.219 | 0.199 | 0.183 | 0.162 |
| 6.25 | 0.197 | 0.170 | 0.168 | 0.142 | 0.136 | 0.130 |
| 6.75 | 0.115 | 0.112 | 0.112 | 0.116 | 0.117 | 0.121 |
| 7.25 | 0.101 | 0.120 | 0.127 | 0.120 | 0.120 | 0.107 |
| 7.75 | 0.155 | 0.151 | 0.129 | 0.108 | 0.098 | 0.090 |
| 8.25 | 0.088 | 0.102 | 0.095 | 0.084 | 0.076 | 0.073 |
| 8.75 | 0.084 | 0.089 | 0.084 | 0.068 | 0.058 | 0.053 |
| 9.25 | 0.072 | 0.068 | 0.062 | 0.052 | 0.043 | 0.037 |
| 9.75 | 0.051 | 0.047 | 0.043 | 0.035 | 0.030 | 0.026 |
| 10.25 | 0.033 | 0.030 | 0.027 | 0.022 | 0.021 | 0.020 |
| 10.75 | 0.022 | 0.020 | 0.018 | 0.017 | 0.017 | 0.017 |
| 11.25 | 0.015 | 0.015 | 0.015 | 0.015 | 0.016 | 0.015 |
| 11.75 | 0.017 | 0.014 | 0.014 | 0.016 | 0.015 | 0.013 |
| 12.25 | 0.014 | 0.012 | 0.014 | 0.015 | 0.013 | 0.012 |
| 12.75 | 0.010 | 0.017 | 0.015 | 0.013 | 0.011 | 0.011 |
| 13.25 | 0.019 | 0.016 | 0.011 | 0.010 | 0.010 | 0.010 |
| 13.75 | 0.012 | 0.010 | 0.009 | 0.009 | 0.009 | 0.009 |
| 14.25 | 0.007 | 0.008 | 0.008 | 0.008 | 0.008 | 0.008 |
| 14.75 | 0.006 | 0.007 | 0.007 | 0.007 | 0.007 | 0.007 |
| 15.25 | 0.006 | 0.007 | 0.007 | 0.006 | 0.006 | 0.006 |
| 15.75 | 0.008 | 0.007 | 0.006 | 0.006 | 0.006 | 0.006 |
| 16.25 | 0.006 | 0.005 | 0.005 | 0.005 | 0.005 | 0.005 |
| 16.75 | 0.004 | 0.004 | 0.004 | 0.004 | 0.004 | 0.004 |
| 17.25 | 0.003 | 0.002 | 0.003 | 0.003 | 0.003 | 0.004 |
| 17.75 | 0.000 | 0.001 | 0.002 | 0.003 | 0.003 | 0.003 |
| 18.25 | 0.001 | 0.001 | 0.002 | 0.002 | 0.002 | 0.003 |
| 18.75 | 0.001 | 0.001 | 0.002 | 0.002 | 0.002 | 0.002 |
| 19.25 | 0.001 | 0.001 | 0.002 | 0.002 | 0.002 | 0.002 |
| 19.75 | 0.001 | 0.001 | 0.001 | 0.001 | 0.002 | 0.002 |
| 20.25 | 0.001 | 0.001 | 0.001 | 0.001 | 0.001 | 0.001 |
| 20.75 | 0.000 | 0.001 | 0.001 | 0.001 | 0.001 | 0.001 |
| 21.25 | 0.000 | 0.000 | 0.001 | 0.001 | 0.001 | 0.001 |
| 21.75 | 0.000 | 0.000 | 0.001 | 0.001 | 0.001 | 0.001 |
| 22.25 | 0.000 | 0.000 | 0.001 | 0.001 | 0.001 | 0.001 |
| 22.75 | 0.000 | 0.000 | 0.000 | 0.001 | 0.001 | 0.001 |
| 23.25 | 0.000 | 0.000 | 0.000 | 0.001 | 0.001 | 0.001 |
| 23.75 | 0.000 | 0.000 | 0.000 | 0.001 | 0.001 | 0.001 |
| 24.25 | 0.000 | 0.000 | 0.000 | 0.000 | 0.001 | 0.001 |
| 24.75 | 0.000 | 0.000 | 0.000 | 0.000 | 0.001 | 0.001 |
| 25.25 | 0.000 | 0.000 | 0.000 | 0.000 | 0.000 | 0.001 |

The spectrum of Cu in 1/THz, smoothed by a Gaussian of σ = 0.30 THz, up to 25.2 THz and without the empty rows:

| THz | Harmonic | 300 K | 675 K | 1050 K | 1400 K | 1775 K |
| --- | --- | --- | --- | --- | --- | --- |
| 0.25 | 0.005 | 0.000 | 0.000 | 0.000 | 0.001 | 0.001 |
| 0.75 | 0.001 | 0.000 | 0.001 | 0.002 | 0.003 | 0.007 |
| 1.25 | 0.002 | 0.003 | 0.006 | 0.011 | 0.015 | 0.036 |
| 1.75 | 0.024 | 0.020 | 0.039 | 0.053 | 0.072 | 0.129 |
| 2.25 | 0.168 | 0.147 | 0.193 | 0.232 | 0.277 | 0.324 |
| 2.75 | 0.648 | 0.551 | 0.545 | 0.521 | 0.495 | 0.418 |
| 3.25 | 0.345 | 0.408 | 0.373 | 0.357 | 0.327 | 0.272 |
| 3.75 | 0.096 | 0.122 | 0.127 | 0.130 | 0.141 | 0.146 |
| 4.25 | 0.085 | 0.094 | 0.083 | 0.090 | 0.097 | 0.106 |
| 4.75 | 0.077 | 0.090 | 0.077 | 0.084 | 0.085 | 0.086 |
| 5.25 | 0.071 | 0.073 | 0.075 | 0.075 | 0.073 | 0.068 |
| 5.75 | 0.061 | 0.062 | 0.067 | 0.061 | 0.057 | 0.050 |
| 6.25 | 0.050 | 0.048 | 0.045 | 0.041 | 0.039 | 0.037 |
| 6.75 | 0.030 | 0.031 | 0.028 | 0.029 | 0.028 | 0.032 |
| 7.25 | 0.019 | 0.022 | 0.022 | 0.026 | 0.028 | 0.033 |
| 7.75 | 0.014 | 0.020 | 0.028 | 0.032 | 0.033 | 0.033 |
| 8.25 | 0.022 | 0.039 | 0.044 | 0.036 | 0.030 | 0.028 |
| 8.75 | 0.056 | 0.054 | 0.040 | 0.030 | 0.024 | 0.021 |
| 9.25 | 0.039 | 0.033 | 0.026 | 0.021 | 0.018 | 0.015 |
| 9.75 | 0.024 | 0.020 | 0.017 | 0.015 | 0.012 | 0.011 |
| 10.25 | 0.012 | 0.012 | 0.012 | 0.010 | 0.009 | 0.009 |
| 10.75 | 0.008 | 0.008 | 0.007 | 0.007 | 0.007 | 0.007 |
| 11.25 | 0.004 | 0.005 | 0.006 | 0.006 | 0.006 | 0.006 |
| 11.75 | 0.004 | 0.004 | 0.005 | 0.005 | 0.005 | 0.006 |
| 12.25 | 0.004 | 0.004 | 0.005 | 0.005 | 0.005 | 0.005 |
| 12.75 | 0.004 | 0.005 | 0.004 | 0.004 | 0.004 | 0.004 |
| 13.25 | 0.005 | 0.004 | 0.003 | 0.003 | 0.003 | 0.004 |
| 13.75 | 0.002 | 0.002 | 0.002 | 0.003 | 0.003 | 0.004 |
| 14.25 | 0.001 | 0.002 | 0.002 | 0.003 | 0.003 | 0.004 |
| 14.75 | 0.001 | 0.002 | 0.003 | 0.003 | 0.003 | 0.004 |
| 15.25 | 0.002 | 0.002 | 0.003 | 0.003 | 0.003 | 0.005 |
| 15.75 | 0.002 | 0.002 | 0.002 | 0.003 | 0.004 | 0.005 |
| 16.25 | 0.001 | 0.002 | 0.002 | 0.003 | 0.005 | 0.006 |
| 16.75 | 0.001 | 0.002 | 0.002 | 0.004 | 0.006 | 0.007 |
| 17.25 | 0.001 | 0.001 | 0.003 | 0.006 | 0.008 | 0.009 |
| 17.75 | 0.000 | 0.002 | 0.005 | 0.010 | 0.011 | 0.010 |
| 18.25 | 0.001 | 0.004 | 0.010 | 0.015 | 0.013 | 0.010 |
| 18.75 | 0.004 | 0.008 | 0.019 | 0.016 | 0.011 | 0.008 |
| 19.25 | 0.006 | 0.023 | 0.024 | 0.013 | 0.007 | 0.006 |
| 19.75 | 0.030 | 0.031 | 0.017 | 0.008 | 0.005 | 0.005 |
| 20.25 | 0.032 | 0.018 | 0.009 | 0.005 | 0.004 | 0.004 |
| 20.75 | 0.016 | 0.008 | 0.005 | 0.004 | 0.003 | 0.003 |
| 21.25 | 0.006 | 0.005 | 0.003 | 0.002 | 0.002 | 0.002 |
| 21.75 | 0.005 | 0.003 | 0.002 | 0.002 | 0.002 | 0.002 |
| 22.25 | 0.002 | 0.001 | 0.001 | 0.002 | 0.001 | 0.002 |
| 22.75 | 0.000 | 0.001 | 0.001 | 0.001 | 0.001 | 0.001 |
| 23.25 | 0.000 | 0.000 | 0.001 | 0.001 | 0.001 | 0.001 |
| 23.75 | 0.000 | 0.000 | 0.001 | 0.001 | 0.001 | 0.001 |
| 24.25 | 0.000 | 0.000 | 0.001 | 0.001 | 0.001 | 0.001 |
| 24.75 | 0.000 | 0.000 | 0.000 | 0.001 | 0.001 | 0.001 |
| 25.25 | 0.000 | 0.000 | 0.000 | 0.001 | 0.001 | 0.001 |

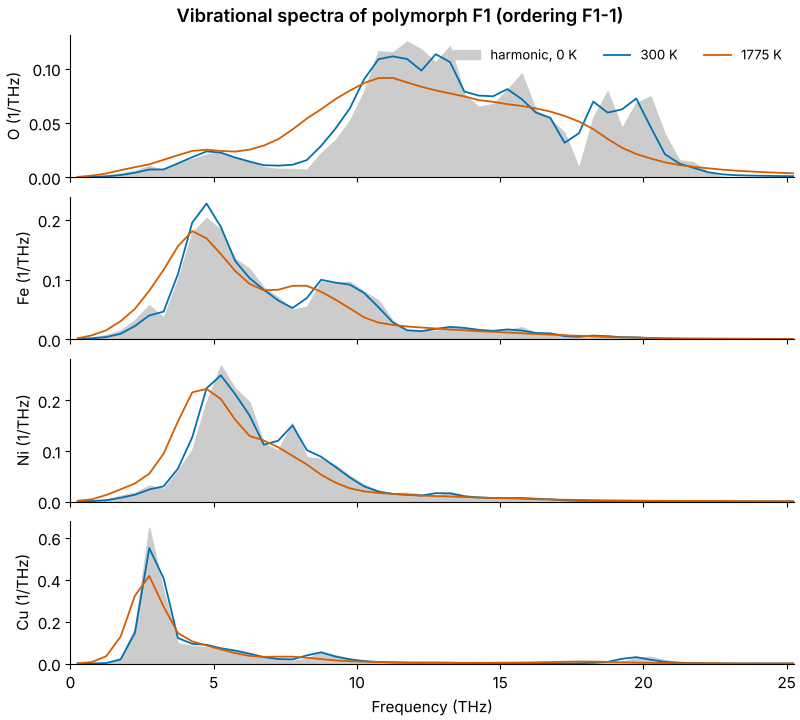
Each element's vibrational spectrum in polymorph F1 (ordering F1-1), from its velocities at 300 and 1775 K, over the harmonic spectrum of the same box at 0 K (grey). Each curve has an area of 1.

Each element's mean frequency is the first moment of its spectrum before smoothing, from 0.2 THz to a quarter above the highest harmonic mode. Broad tails count in it, so it can rise while the peaks fall. The table has it in THz, with the error from the scatter between parts of the run, and its change from the harmonic one.

| Element | Harmonic | 300 K | 675 K | 1050 K | 1400 K | 1775 K |
| --- | --- | --- | --- | --- | --- | --- |
| O | 13.64 | 13.54 ± 0.05 (−0.7%) | 13.33 ± 0.02 (−2.3%) | 13.06 ± 0.03 (−4.2%) | 12.83 ± 0.03 (−5.9%) | 12.57 ± 0.03 (−7.8%) |
| Fe | 7.19 | 7.23 ± 0.03 (+0.5%) | 7.16 ± 0.03 (−0.5%) | 6.99 ± 0.04 (−2.9%) | 6.89 ± 0.05 (−4.3%) | 6.72 ± 0.02 (−6.6%) |
| Ni | 6.73 | 6.78 ± 0.04 (+0.6%) | 6.65 ± 0.06 (−1.2%) | 6.43 ± 0.02 (−4.5%) | 6.29 ± 0.02 (−6.6%) | 6.15 ± 0.01 (−8.6%) |
| Cu | 4.96 | 5.08 ± 0.05 (+2.4%) | 4.96 ± 0.06 (+0.1%) | 4.79 ± 0.01 (−3.5%) | 4.61 ± 0.06 (−7.1%) | 4.51 ± 0.04 (−9.1%) |

### Over the orderings

Averaged over these orderings, with their spread and their mean error in quadrature, the volume at 300 K is 10.571 ± 0.004 Å³ per atom, the volume's expansion is 35 ± 1 × 10⁻⁶/K and the heat capacity is 3.28 ± 0.05 k per atom.

## Field gradients and hyperfine fields at the nuclei of FeCuNiO3, polymorph F1

A nucleus with a spin above 1/2 isn't spherical, so its energy depends on its direction in the gradient of the electric field at its site. That gradient is a traceless tensor, zero at a cubic site, and comes mostly from the atom's own p and d electrons close to the nucleus. It is therefore a sensitive mark of how a site is bonded. Its principal values are ordered so that |Vxx| ≤ |Vyy| ≤ |Vzz|, and it is described by Vzz and the asymmetry η = |Vxx − Vyy|/|Vzz|. The sign of Vzz means little where η is near 1.

VASP finds the tensor from the all-electron density that the PAW method rebuilds inside each atom. The structures are held as they were relaxed in r²SCAN+rVV10, and the dispersion term, which hardly touches the density, is left out here. Each run is made in r²SCAN+U and again in LAK, a meta-GGA of another design, and the difference is the error bar. Each functional has its own zero of total energy, so the two energies can't be compared. The bar shows how far a value hangs on the functional, and leaves out the error of the structure, vibrations and spin–orbit coupling. Like atoms' values are averaged. A gradient under 0.005×10²¹ V/m² is within the numerical noise, and gets no η or coupling.

The coupling C_Q = eQVzz/h sets the levels of H = h C_Q [3Iz² − I(I + 1) + η(Ix² − Iy²)]/(4I(2I − 1)), whose transitions in no magnetic field are the lines of quadrupole resonance. Nuclear constants, which are inputs: ¹⁷O, spin 5/2, Q = -25.6 mb; ⁶¹Ni, spin 3/2, Q = 162 mb; ⁶³Cu, spin 3/2, Q = -220 mb; ⁵⁷Fe's excited level, Q = 160 mb, Eγ = 14.41 keV.

In a magnet, the spin density at and around a nucleus gives it a field. The contact part has a share from the valence electrons and one from the core, which their exchange polarises. VASP estimates the core's share afterwards, and in PBE whatever the valence's functional. The field at an ion with a large moment also hangs strongly on how exchange is treated, so it is far less sure than the change between two meta-GGAs says. The core here is only what the PAW file freezes, so a semicore s shell that the file treats as valence counts in the valence share. The two shares have opposite signs at an ion with a large moment. The dipolar part, from the spin density round the nucleus, is a traceless tensor, of which the principal value of largest size is given. The orbital part is left out.

Orderings of polymorph F1: F1-4, C2, 48 atoms, standing for orderings with 65% of the polymorph's weight at 300 K; F1-1, P21/m, 24 atoms, standing for orderings with 25% of the polymorph's weight at 300 K.

Spins in F1-4 are parallel (ferromagnetic), as relaxed, which need not be the lowest order; in F1-1 are collinear and opposed, the lowest order found in this cell; in Fe2NiO4 are parallel (ferromagnetic), as relaxed, which need not be the lowest order; in NiO are parallel (ferromagnetic), as relaxed, which need not be the lowest order. The atoms of F1-1 stay where they were relaxed with parallel spins, and ± leaves out relaxing them again. U − J is 2.8 eV on Fe (set by HSE06's moment) and 2.4 eV on Ni (set by HSE06's moment), in r²SCAN and LAK alike. The orbitals' filling isn't controlled, so a shell that can be filled in several ways need not be in the lowest, or in the same one in every run.

For reference, Fe2NiO4, Cu2O and NiO are relaxed in the same way and put through the same calculation. They made up the lowest mixture of competing phases at 0 K in the learned potential of the structure search. DFT may favour another mixture, so a sample that split could hold other phases, with other spectra.

### FeCuNiO3, polymorph F1, ordering F1-4

Within 0.02 Å its space group is C2, and its cell of 48 atoms has these vectors in Å, which fix x, y and z: a₁ = (5.9685, 0.0006, -0.0024); a₂ = (2.9844, 5.1851, 0.0019); a₃ = (0.0080, 1.7151, 16.2497). Each atom's number in VASP's tables for this cell (a supercell has its own), its site and its fractional coordinates are:

```
  1 O1    0.93397 0.64068 0.57259
  2 O2    0.78748 0.42895 0.71046
  3 O3    0.71307 0.56952 0.28848
  4 O4    0.06756 0.35552 0.42730
  5 O5    0.82126 0.35582 0.93464
  6 O6    0.67776 0.64639 0.06440
  7 O7    0.93336 0.13950 0.57304
  8 O3    0.28226 0.43094 0.71098
  9 O2    0.21634 0.57143 0.28886
 10 O7    0.07272 0.86079 0.42633
 11 O6    0.32315 0.35565 0.93508
 12 O5    0.17593 0.64633 0.06471
 13 O8    0.42445 0.14594 0.57162
 14 O9    0.28285 0.93137 0.71107
 15 O9    0.21401 0.06919 0.28841
 16 O8    0.57030 0.85438 0.42778
 17 O10   0.32258 0.85510 0.93528
 18 O10   0.17640 0.14712 0.06422
 19 O4    0.42284 0.64481 0.57210
 20 O11   0.78806 0.92846 0.71028
 21 O11   0.71638 0.07195 0.28902
 22 O1    0.57455 0.35957 0.42679
 23 O12   0.82175 0.85671 0.93439
 24 O12   0.67733 0.14554 0.06495
 25 Fe1   0.10643 0.28290 0.65371
 26 Fe2   0.89012 0.21763 0.34589
 27 Fe3   0.99934 0.50154 0.99895
 28 Fe2   0.10765 0.78282 0.65350
 29 Fe4   0.99942 0.00109 0.99972
 30 Fe1   0.38904 0.71759 0.34566
 31 Fe5   0.49985 0.00103 0.99978
 32 Fe3   0.49982 0.50068 0.00040
 33 Ni1   0.74899 0.50112 0.50031
 34 Ni2   0.89184 0.71743 0.34984
 35 Ni1   0.25001 0.49909 0.49906
 36 Ni3   0.60916 0.78300 0.64962
 37 Ni4   0.25128 0.00011 0.49970
 38 Ni2   0.60900 0.28292 0.64955
 39 Ni3   0.39210 0.21734 0.34980
 40 Ni5   0.74770 0.00006 0.49972
 41 Cu1   0.80064 0.39414 0.82247
 42 Cu2   0.69763 0.60991 0.17624
 43 Cu2   0.30673 0.39121 0.82326
 44 Cu1   0.19403 0.60710 0.17685
 45 Cu3   0.30647 0.89137 0.82342
 46 Cu3   0.19680 0.11037 0.17610
 47 Cu4   0.80118 0.89472 0.82223
 48 Cu4   0.69520 0.10671 0.17706
```

| Site | Atoms in the cell | Neighbours (within 1.2 times either atom's nearest, as they are or scaled by covalent radii, with no atom but hydrogen between; a cation among anions lists only those) |
| --- | --- | --- |
| O1 | 2 | 4 Ni at 2.08–2.15 Å; 2 Fe at 2.15–2.16 Å |
| O2 | 2 | 1 Cu at 1.82 Å; 1 Fe at 1.93 Å; 2 Ni at 1.99 Å |
| O3 | 2 | 1 Cu at 1.82 Å; 2 Fe at 1.96 Å; 1 Ni at 2.01 Å |
| O4 | 2 | 5 Ni at 2.08–2.15 Å; 1 Fe at 2.16 Å |
| O5 | 2 | 1 Cu at 1.82 Å; 3 Fe at 2.02 Å |
| O6 | 2 | 1 Cu at 1.82 Å; 3 Fe at 2.02 Å |
| O7 | 2 | 4 Ni at 2.08–2.14 Å; 2 Fe at 2.15 Å |
| O8 | 2 | 5 Ni at 2.07–2.16 Å; 1 Fe at 2.17 Å |
| O9 | 2 | 1 Cu at 1.83 Å; 2 Fe at 1.96 Å; 1 Ni at 2.01 Å |
| O10 | 2 | 1 Cu at 1.82 Å; 3 Fe at 2.02 Å |
| O11 | 2 | 1 Cu at 1.82 Å; 1 Fe at 1.94 Å; 2 Ni at 1.99 Å |
| O12 | 2 | 1 Cu at 1.82 Å; 3 Fe at 2.02 Å |
| Fe1 | 2 | 6 O at 1.93–2.17 Å |
| Fe2 | 2 | 6 O at 1.94–2.16 Å |
| Fe3 | 2 | 6 O at 2.02–2.02 Å |
| Fe4 | 1 | 6 O at 2.02–2.02 Å |
| Fe5 | 1 | 6 O at 2.02 Å |
| Ni1 | 2 | 6 O at 2.07–2.11 Å |
| Ni2 | 2 | 6 O at 1.99–2.15 Å |
| Ni3 | 2 | 6 O at 1.99–2.16 Å |
| Ni4 | 1 | 6 O at 2.07–2.08 Å |
| Ni5 | 1 | 6 O at 2.09–2.11 Å |
| Cu1 | 2 | 2 O at 1.82 Å |
| Cu2 | 2 | 2 O at 1.82–1.82 Å |
| Cu3 | 2 | 2 O at 1.82–1.83 Å |
| Cu4 | 2 | 2 O at 1.82 Å |

The main run is in r²SCAN+U, on a 5×5×2 mesh of k-points. Its settings, its last cycles and its gradients are:

```
ENCUT = 600
LASPH = True
EDIFF = 9.6e-06
ISMEAR = 0
SIGMA = 0.03
ISPIN = 2
LDAU = True
LDAUL = -1 2 2 -1
LDAUU = 0.0 2.8 2.4 0.0
METAGGA = R2SCAN
LEFG = True
LHYPERFINE = True
NGYROMAG = 1 1 1 1

       N       E                     dE             d eps       ncg     rms          rms(c)
DAV:  24    -0.500861366625E+03   -0.34849E-04   -0.82439E-04 62895   0.332E-01    0.417E-02
DAV:  25    -0.500861398436E+03   -0.31810E-04   -0.24840E-04 54015   0.178E-01    0.372E-02
DAV:  26    -0.500861394113E+03    0.43231E-05   -0.15744E-05 29685   0.103E-01
   1 F= -.50086139E+03 E0= -.50086139E+03  d E =-.131488E-19  mag=    55.9996

Electric field gradients (V/A^2)
---------------------------------------------------------------------
 ion       V_xx      V_yy      V_zz      V_xy      V_xz      V_yz
---------------------------------------------------------------------
   1       1.705     4.666    -6.371     1.193     1.072    -1.538
   2     -15.583   -18.986    34.569    -3.859    -2.806     1.222
   3     -17.184   -14.233    31.417    -2.443    -4.128    -2.068
   4       4.262     3.122    -7.384     0.711     0.100     1.752
   5     -18.191   -17.696    35.886     0.108     0.213    -0.330
   6     -18.525   -17.640    36.165     0.182     0.197     0.566
   7       2.662     4.794    -7.456     1.839     3.334    -0.334
   8     -17.246   -14.272    31.517     2.523     4.126    -1.949
   9     -15.592   -19.047    34.639     3.960     2.913     1.073
  10       2.649     4.747    -7.396    -1.774    -3.316    -0.308
  11     -18.466   -17.631    36.098    -0.058    -0.118     0.660
  12     -18.139   -17.675    35.814    -0.067    -0.162    -0.499
  13       3.244     3.218    -6.462    -1.586    -2.289     0.366
  14     -17.625   -14.025    31.650     2.062     3.447    -2.117
  15     -17.546   -13.984    31.530    -1.993    -3.336    -2.360
  16       3.287     3.165    -6.452     1.682     2.226     0.326
  17     -18.447   -17.808    36.256     0.188    -0.848     0.204
  18     -18.449   -17.862    36.311    -0.135     0.940     0.120
  19       4.139     3.167    -7.306    -0.627    -0.155     1.814
  20     -15.297   -19.195    34.492    -3.479    -1.970     1.912
  21     -15.346   -19.261    34.607     3.572     2.026     1.737
  22       1.723     4.601    -6.324    -1.120    -1.072    -1.474
  23     -18.297   -17.520    35.817    -0.112     0.796     0.012
  24     -18.240   -17.418    35.658     0.226    -0.818    -0.111
  25     -18.834   -12.006    30.840     5.060     7.616    -6.377
  26     -17.797   -11.627    29.424    -6.251    -9.710    -6.014
  27      -8.829    -8.099    16.928     0.274     0.069    -1.182
  28     -17.740   -11.699    29.439     6.150    10.007    -5.936
  29      -8.679    -7.694    16.373    -0.072     0.089    -1.054
  30     -18.921   -11.999    30.920    -5.200    -7.369    -6.520
  31      -8.716    -8.799    17.515    -0.302    -0.071    -0.976
  32      -8.754    -8.283    17.037    -0.584     0.051    -1.080
  33      -1.896    -0.778     2.674     1.895     4.660    -0.780
  34       4.421    -3.407    -1.015     7.008     5.687     2.869
  35      -1.929    -0.747     2.676    -1.972    -4.611    -0.848
  36       3.650    -2.979    -0.672    -7.861    -6.606     2.327
  37      -1.207    -2.103     3.310     0.009     0.106     1.926
  38       4.561    -3.532    -1.029    -7.215    -5.762     3.064
  39       3.517    -2.871    -0.646     7.638     6.520     2.135
  40      -2.955     1.012     1.943    -0.078    -0.035    -3.859
  41      45.317    42.245   -87.562    -2.898     1.152    -0.508
  42      43.104    46.261   -89.365    -2.661     0.983     0.723
  43      43.068    46.226   -89.294     2.633    -1.130     0.389
  44      45.373    42.271   -87.644     2.880    -1.313    -0.137
  45      42.772    46.140   -88.912     2.549    -0.686     0.585
  46      42.887    46.128   -89.014    -2.620     0.503     0.943
  47      45.426    42.346   -87.772    -2.780     0.968    -0.831
  48      45.523    42.394   -87.918     2.800    -1.090    -0.444
```

For an error bar it is repeated in LAK+U, on a 5×5×2 mesh of k-points. Its settings, its last cycles and its gradients are:

```
ENCUT = 600
LASPH = True
EDIFF = 9.6e-06
ISMEAR = 0
SIGMA = 0.03
ISPIN = 2
LDAU = True
LDAUL = -1 2 2 -1
LDAUU = 0.0 2.8 2.4 0.0
METAGGA = LAK
LEFG = True
LHYPERFINE = True
NGYROMAG = 1 1 1 1

       N       E                     dE             d eps       ncg     rms          rms(c)
DAV:  28     0.207344017913E+01    0.50665E-04   -0.29892E-05 31650   0.184E-01    0.167E-02
DAV:  29     0.207339701749E+01   -0.43162E-04   -0.12138E-05 25485   0.150E-01    0.190E-02
DAV:  30     0.207339509328E+01   -0.19242E-05   -0.16871E-05 26550   0.644E-02
   1 F= 0.20733951E+01 E0= 0.20733951E+01  d E =-.800081E-13  mag=    56.0004

Electric field gradients (V/A^2)
---------------------------------------------------------------------
 ion       V_xx      V_yy      V_zz      V_xy      V_xz      V_yz
---------------------------------------------------------------------
   1       1.441     5.256    -6.696     1.817     1.723    -1.985
   2     -14.964   -18.527    33.490    -4.092    -3.113     1.411
   3     -16.847   -13.319    30.166    -2.911    -4.440    -2.243
   4       4.708     2.890    -7.598     1.289     0.871     2.275
   5     -17.060   -16.522    33.581     0.098     0.203    -0.296
   6     -17.392   -16.468    33.860     0.178     0.168     0.546
   7       2.438     5.353    -7.791     2.515     4.131    -0.694
   8     -16.897   -13.334    30.231     2.920     4.440    -2.129
   9     -14.977   -18.575    33.552     4.098     3.229     1.272
  10       2.435     5.292    -7.727    -2.514    -4.093    -0.674
  11     -17.328   -16.450    33.777    -0.073    -0.089     0.638
  12     -17.016   -16.510    33.526    -0.096    -0.129    -0.460
  13       3.694     2.947    -6.640    -2.272    -3.186     0.808
  14     -17.256   -13.124    30.379     2.474     3.761    -2.297
  15     -17.183   -13.109    30.292    -2.481    -3.651    -2.524
  16       3.736     2.940    -6.676     2.283     3.133     0.776
  17     -17.296   -16.633    33.929     0.172    -0.789     0.196
  18     -17.307   -16.696    34.003    -0.151     0.891     0.112
  19       4.604     2.895    -7.499    -1.272    -0.922     2.351
  20     -14.648   -18.720    33.368    -3.763    -2.279     2.092
  21     -14.709   -18.778    33.487     3.765     2.358     1.927
  22       1.462     5.188    -6.651    -1.812    -1.710    -1.926
  23     -17.156   -16.359    33.515    -0.124     0.765     0.035
  24     -17.108   -16.251    33.359     0.212    -0.769    -0.085
  25     -14.824    -7.889    22.714     5.084     5.590    -5.095
  26     -13.642    -7.156    20.799    -6.475    -7.656    -4.764
  27      -0.334     0.294     0.040     0.007    -0.080    -0.603
  28     -13.673    -7.233    20.907     6.286     7.950    -4.708
  29      -0.263     0.475    -0.212    -0.201     0.036    -0.477
  30     -14.858    -7.845    22.703    -5.315    -5.353    -5.224
  31      -0.441    -0.297     0.738    -0.317    -0.028    -0.585
  32      -0.395     0.093     0.302    -0.487     0.146    -0.561
  33      -2.013    -1.126     3.139     1.889     4.567    -0.819
  34       4.172    -3.695    -0.477     6.840     5.748     2.830
  35      -2.164    -1.140     3.303    -2.060    -4.531    -0.842
  36       3.328    -3.298    -0.030    -7.778    -6.616     2.380
  37      -1.335    -2.413     3.748    -0.022     0.079     1.847
  38       4.239    -3.799    -0.440    -7.130    -5.816     3.075
  39       3.254    -3.186    -0.068     7.487     6.545     2.145
  40      -3.185     0.749     2.436    -0.138    -0.012    -3.775
  41      52.006    49.044  -101.050    -2.803     1.300    -0.561
  42      49.943    53.096  -103.039    -2.650     1.173     0.819
  43      49.897    53.068  -102.966     2.641    -1.354     0.443
  44      52.128    49.048  -101.176     2.877    -1.456    -0.133
  45      49.610    52.968  -102.579     2.573    -0.830     0.668
  46      49.722    52.962  -102.685    -2.598     0.587     1.086
  47      52.140    49.092  -101.232    -2.752     1.080    -0.949
  48      52.255    49.187  -101.443     2.771    -1.245    -0.511
```

In r²SCAN, every nucleus was given a gyromagnetic ratio of 1 MHz/T, so a coupling in MHz, times half of the cell's moment of 56.000 μB, is a field in tesla.

```
Fermi contact (isotropic) hyperfine coupling parameter (MHz)
 -------------------------------------------------------------
  ion      A_pw      A_1PS     A_1AE     A_1c      A_tot
 -------------------------------------------------------------
   1       0.149     0.149     0.883    -0.112     0.883
   2       0.136     0.136     0.630    -0.112     0.630
   3       0.153     0.153     0.697    -0.127     0.697
   4       0.135     0.135     0.821    -0.100     0.821
   5       0.153     0.153     0.701    -0.127     0.702
   6       0.152     0.152     0.700    -0.126     0.700
   7       0.149     0.149     0.879    -0.112     0.879
   8       0.153     0.153     0.697    -0.127     0.697
   9       0.136     0.136     0.630    -0.112     0.630
  10       0.149     0.149     0.879    -0.112     0.879
  11       0.152     0.152     0.701    -0.126     0.701
  12       0.153     0.153     0.702    -0.127     0.702
  13       0.135     0.135     0.824    -0.100     0.824
  14       0.154     0.154     0.698    -0.128     0.698
  15       0.154     0.154     0.698    -0.128     0.698
  16       0.135     0.135     0.824    -0.100     0.824
  17       0.152     0.152     0.700    -0.126     0.700
  18       0.152     0.152     0.700    -0.126     0.700
  19       0.135     0.135     0.821    -0.100     0.821
  20       0.135     0.135     0.628    -0.111     0.628
  21       0.135     0.135     0.628    -0.111     0.628
  22       0.149     0.149     0.883    -0.112     0.883
  23       0.153     0.153     0.702    -0.127     0.702
  24       0.153     0.153     0.702    -0.127     0.703
  25       2.332     2.331     2.956    -3.952     2.957
  26       2.334     2.333     2.960    -3.956     2.962
  27       2.346     2.344     2.992    -3.974     2.993
  28       2.334     2.333     2.960    -3.956     2.962
  29       2.346     2.345     2.990    -3.975     2.991
  30       2.332     2.331     2.956    -3.952     2.958
  31       2.346     2.344     2.994    -3.974     2.995
  32       2.346     2.344     2.992    -3.975     2.993
  33       1.211     1.211     1.443    -1.939     1.442
  34       1.209     1.210     1.410    -1.938     1.409
  35       1.211     1.211     1.442    -1.938     1.442
  36       1.208     1.209     1.405    -1.936     1.404
  37       1.210     1.211     1.447    -1.938     1.446
  38       1.209     1.210     1.409    -1.938     1.409
  39       1.208     1.209     1.405    -1.936     1.405
  40       1.211     1.212     1.436    -1.939     1.436
  41       0.072     0.072     0.376    -0.032     0.376
  42       0.063     0.063     0.472    -0.027     0.472
  43       0.063     0.063     0.472    -0.027     0.472
  44       0.072     0.072     0.377    -0.032     0.377
  45       0.063     0.063     0.470    -0.027     0.470
  46       0.063     0.063     0.471    -0.027     0.470
  47       0.072     0.072     0.374    -0.032     0.374
  48       0.072     0.072     0.375    -0.032     0.375

Dipolar hyperfine coupling parameters (MHz)
 ---------------------------------------------------------------------
  ion      A_xx      A_yy      A_zz      A_xy      A_xz      A_yz
 ---------------------------------------------------------------------
   1      -0.004     0.003     0.001     0.006     0.009    -0.005
   2       0.044     0.026    -0.070    -0.016    -0.016     0.009
   3       0.030     0.041    -0.071    -0.011    -0.018    -0.011
   4       0.003    -0.003    -0.000     0.004     0.007     0.004
   5       0.033     0.033    -0.065    -0.000    -0.001     0.000
   6       0.033     0.033    -0.066    -0.000    -0.001    -0.000
   7      -0.005     0.003     0.002     0.006     0.009    -0.006
   8       0.030     0.041    -0.071     0.011     0.018    -0.011
   9       0.044     0.026    -0.070     0.016     0.016     0.009
  10      -0.005     0.003     0.003    -0.006    -0.009    -0.006
  11       0.033     0.033    -0.066     0.000     0.001    -0.000
  12       0.033     0.033    -0.065     0.000     0.001     0.001
  13       0.003    -0.001    -0.002    -0.005    -0.006     0.003
  14       0.029     0.042    -0.071     0.010     0.018    -0.010
  15       0.029     0.042    -0.071    -0.010    -0.018    -0.010
  16       0.003    -0.001    -0.002     0.005     0.006     0.003
  17       0.033     0.033    -0.066     0.000     0.001    -0.001
  18       0.033     0.033    -0.066    -0.000    -0.001    -0.000
  19       0.003    -0.003    -0.000    -0.004    -0.007     0.004
  20       0.043     0.025    -0.069    -0.015    -0.016     0.009
  21       0.043     0.025    -0.069     0.015     0.016     0.009
  22      -0.004     0.003     0.001    -0.006    -0.009    -0.005
  23       0.033     0.033    -0.065    -0.000    -0.001     0.001
  24       0.033     0.033    -0.065    -0.000     0.001     0.001
  25       0.010     0.016    -0.026     0.006    -0.001     0.000
  26       0.009     0.016    -0.025    -0.006     0.001     0.001
  27       0.021     0.021    -0.042    -0.000    -0.001     0.000
  28       0.009     0.016    -0.025     0.006    -0.001     0.001
  29       0.021     0.021    -0.042    -0.000    -0.000     0.001
  30       0.010     0.017    -0.026    -0.006     0.001     0.001
  31       0.021     0.022    -0.042    -0.000     0.000    -0.000
  32       0.021     0.021    -0.042    -0.000     0.001     0.000
  33       0.006     0.010    -0.016    -0.007     0.011     0.001
  34       0.047     0.032    -0.079     0.016    -0.004    -0.000
  35       0.006     0.010    -0.016     0.007    -0.011     0.001
  36       0.048     0.033    -0.081    -0.014     0.002    -0.001
  37      -0.001     0.010    -0.010     0.000    -0.000     0.008
  38       0.047     0.033    -0.080    -0.015     0.004     0.000
  39       0.048     0.032    -0.081     0.014    -0.002    -0.001
  40       0.013     0.009    -0.022     0.000    -0.000    -0.005
  41      -0.049    -0.054     0.102    -0.004    -0.001     0.000
  42      -0.048    -0.045     0.094    -0.003    -0.001    -0.001
  43      -0.048    -0.045     0.093     0.003     0.001    -0.000
  44      -0.049    -0.054     0.102     0.004     0.001     0.000
  45      -0.049    -0.045     0.094     0.003     0.001    -0.001
  46      -0.048    -0.045     0.094    -0.003    -0.001    -0.001
  47      -0.049    -0.054     0.102    -0.004    -0.001     0.001
  48      -0.049    -0.054     0.102     0.004     0.001     0.000
```

In LAK, every nucleus was given a gyromagnetic ratio of 1 MHz/T, so a coupling in MHz, times half of the cell's moment of 56.000 μB, is a field in tesla.

```
Fermi contact (isotropic) hyperfine coupling parameter (MHz)
 -------------------------------------------------------------
  ion      A_pw      A_1PS     A_1AE     A_1c      A_tot
 -------------------------------------------------------------
   1       0.153     0.153     0.920    -0.115     0.920
   2       0.137     0.136     0.663    -0.111     0.664
   3       0.157     0.157     0.750    -0.128     0.750
   4       0.138     0.137     0.850    -0.101     0.850
   5       0.159     0.159     0.761    -0.130     0.761
   6       0.158     0.158     0.760    -0.129     0.760
   7       0.153     0.153     0.916    -0.115     0.916
   8       0.157     0.157     0.750    -0.128     0.750
   9       0.137     0.136     0.663    -0.111     0.663
  10       0.153     0.153     0.916    -0.115     0.917
  11       0.158     0.158     0.760    -0.129     0.760
  12       0.159     0.159     0.761    -0.130     0.762
  13       0.138     0.138     0.852    -0.101     0.852
  14       0.158     0.157     0.750    -0.129     0.751
  15       0.157     0.157     0.751    -0.129     0.751
  16       0.138     0.138     0.852    -0.101     0.852
  17       0.158     0.158     0.760    -0.129     0.760
  18       0.158     0.158     0.759    -0.129     0.760
  19       0.138     0.137     0.850    -0.101     0.850
  20       0.135     0.135     0.660    -0.110     0.661
  21       0.136     0.135     0.660    -0.110     0.661
  22       0.153     0.153     0.920    -0.115     0.920
  23       0.159     0.159     0.762    -0.130     0.762
  24       0.159     0.159     0.762    -0.130     0.762
  25       2.381     2.378     3.343    -4.013     3.346
  26       2.384     2.380     3.346    -4.017     3.349
  27       2.398     2.394     3.440    -4.039     3.444
  28       2.384     2.380     3.345    -4.017     3.349
  29       2.398     2.394     3.438    -4.039     3.442
  30       2.381     2.377     3.343    -4.013     3.347
  31       2.398     2.394     3.440    -4.039     3.444
  32       2.398     2.394     3.441    -4.039     3.445
  33       1.234     1.234     1.219    -1.982     1.219
  34       1.233     1.233     1.182    -1.982     1.182
  35       1.234     1.234     1.218    -1.982     1.218
  36       1.232     1.232     1.176    -1.980     1.176
  37       1.233     1.233     1.218    -1.981     1.217
  38       1.233     1.233     1.180    -1.981     1.180
  39       1.232     1.232     1.177    -1.980     1.177
  40       1.235     1.235     1.218    -1.983     1.218
  41       0.066     0.066     0.350    -0.028     0.350
  42       0.057     0.057     0.451    -0.023     0.451
  43       0.057     0.057     0.450    -0.023     0.450
  44       0.066     0.066     0.351    -0.028     0.351
  45       0.057     0.057     0.449    -0.023     0.448
  46       0.057     0.057     0.449    -0.023     0.449
  47       0.066     0.066     0.348    -0.028     0.348
  48       0.066     0.066     0.349    -0.029     0.349

Dipolar hyperfine coupling parameters (MHz)
 ---------------------------------------------------------------------
  ion      A_xx      A_yy      A_zz      A_xy      A_xz      A_yz
 ---------------------------------------------------------------------
   1      -0.005     0.005    -0.000     0.008     0.011    -0.006
   2       0.042     0.023    -0.065    -0.018    -0.018     0.010
   3       0.027     0.041    -0.068    -0.013    -0.019    -0.011
   4       0.005    -0.003    -0.001     0.006     0.009     0.005
   5       0.032     0.032    -0.065    -0.000    -0.001     0.000
   6       0.032     0.033    -0.065    -0.000    -0.001    -0.000
   7      -0.006     0.005     0.001     0.009     0.011    -0.007
   8       0.027     0.041    -0.068     0.013     0.019    -0.011
   9       0.042     0.023    -0.065     0.018     0.018     0.010
  10      -0.006     0.005     0.001    -0.008    -0.011    -0.007
  11       0.032     0.033    -0.065     0.000     0.001    -0.000
  12       0.032     0.033    -0.065     0.000     0.001     0.001
  13       0.005    -0.002    -0.003    -0.007    -0.009     0.005
  14       0.026     0.042    -0.068     0.012     0.020    -0.011
  15       0.026     0.042    -0.068    -0.012    -0.020    -0.011
  16       0.005    -0.002    -0.003     0.007     0.009     0.005
  17       0.032     0.033    -0.065     0.000     0.001    -0.001
  18       0.032     0.033    -0.065    -0.000    -0.001    -0.000
  19       0.004    -0.003    -0.001    -0.006    -0.009     0.005
  20       0.042     0.022    -0.065    -0.017    -0.018     0.010
  21       0.042     0.022    -0.065     0.017     0.017     0.010
  22      -0.005     0.005    -0.000    -0.008    -0.011    -0.006
  23       0.032     0.032    -0.065    -0.000    -0.001     0.001
  24       0.032     0.032    -0.065     0.000     0.000     0.001
  25       0.011     0.018    -0.029     0.006    -0.002     0.001
  26       0.010     0.019    -0.029    -0.007     0.002     0.001
  27       0.027     0.028    -0.055    -0.001    -0.001     0.001
  28       0.010     0.018    -0.028     0.006    -0.002     0.001
  29       0.027     0.028    -0.054    -0.000    -0.000     0.001
  30       0.011     0.018    -0.030    -0.006     0.002     0.001
  31       0.027     0.028    -0.055    -0.000     0.000    -0.000
  32       0.027     0.028    -0.055    -0.000     0.001     0.001
  33       0.006     0.009    -0.016    -0.006     0.010     0.001
  34       0.044     0.031    -0.075     0.014    -0.004    -0.001
  35       0.006     0.009    -0.015     0.007    -0.010     0.001
  36       0.045     0.032    -0.077    -0.012     0.002    -0.001
  37      -0.000     0.010    -0.010     0.000    -0.000     0.007
  38       0.044     0.032    -0.076    -0.013     0.004    -0.000
  39       0.046     0.031    -0.077     0.012    -0.002    -0.001
  40       0.013     0.008    -0.021     0.000     0.000    -0.004
  41      -0.048    -0.052     0.099    -0.003    -0.000     0.000
  42      -0.047    -0.044     0.091    -0.002    -0.001    -0.000
  43      -0.047    -0.044     0.091     0.002     0.001    -0.000
  44      -0.048    -0.052     0.099     0.003     0.000    -0.000
  45      -0.047    -0.044     0.091     0.002     0.000    -0.000
  46      -0.047    -0.044     0.091    -0.002    -0.000    -0.001
  47      -0.048    -0.052     0.100    -0.003    -0.000     0.000
  48      -0.048    -0.052     0.100     0.003     0.000    -0.000
```

At Cu2, atom 42 of the table, the tensor's principal values are 41.59, 47.75 and -89.34 V/Å². As 1 V/Å² is 10²⁰ V/m², Vzz = -8.934×10²¹ V/m², and η = |4.159 − (4.775)|/8.934 = 0.07. Its coupling is C_Q = eQVzz/h = 0.02418 × (-220) × (-8.934) = 47.525 MHz. At Fe1 the Mössbauer line splits by (e|QVzz|/2)√(1 + η²/3) c/Eγ = (160×10⁻³¹ × 3.270×10²¹/2) × 1.030 × c/(14.41×10³) = 0.56 mm/s.

| Site | Atoms | Vzz (10²¹ V/m²) | η |
| --- | --- | --- | --- |
| O1 | 2 | -0.673 ± 0.071 | 0.53 ± 0.10 |
| O2 | 2 | +3.480 ± 0.102 | 0.24 ± 0.02 |
| O3 | 2 | +3.188 ± 0.119 | 0.19 ± 0.04 |
| O4 | 2 | -0.764 ± 0.043 | 0.20 ± 0.19 |
| O5 | 2 | +3.585 ± 0.230 | 0.01 ± <0.01 |
| O6 | 2 | +3.614 ± 0.231 | 0.02 ± <0.01 |
| O7 | 2 | -0.848 ± 0.089 | 0.41 ± 0.08 |
| O8 | 2 | -0.696 ± 0.059 | 0.49 ± 0.19 |
| O9 | 2 | +3.192 ± 0.118 | 0.18 ± 0.04 |
| O10 | 2 | +3.630 ± 0.232 | 0.02 ± <0.01 |
| O11 | 2 | +3.470 ± 0.107 | 0.23 ± 0.02 |
| O12 | 2 | +3.575 ± 0.230 | 0.02 ± <0.01 |
| Fe1 | 2 | +3.270 ± 0.860 | 0.43 ± 0.14 |
| Fe2 | 2 | +3.191 ± 0.900 | 0.51 ± 0.20 |
| Fe3 | 2 | +1.703 ± 1.618 | 0.06 ± 0.36 |
| Fe4 | 1 | +1.642 ± 1.566 | 0.06 ± 0.20 |
| Fe5 | 1 | +1.755 ± 1.654 | 0.04 ± 0.57 |
| Ni1 | 2 | -0.567 ± 0.018 | 0.97 ± 0.02 |
| Ni2 | 2 | +1.188 ± 0.016 | 0.29 ± 0.05 |
| Ni3 | 2 | +1.225 ± 0.015 | 0.41 ± 0.04 |
| Ni4 | 1 | +0.393 ± 0.033 | 0.38 ± 0.01 |
| Ni5 | 1 | +0.536 ± 0.010 | 0.11 ± 0.07 |
| Cu1 | 2 | -8.762 ± 1.351 | 0.07 ± 0.01 |
| Cu2 | 2 | -8.934 ± 1.368 | 0.07 ± 0.01 |
| Cu3 | 2 | -8.897 ± 1.367 | 0.07 ± 0.01 |
| Cu4 | 2 | -8.786 ± 1.349 | 0.07 ± 0.01 |

| Site | Nucleus | C_Q (MHz) | Lines with no applied or hyperfine field (MHz) |
| --- | --- | --- | --- |
| O1 | ¹⁷O | +0.416 ± 0.044 | 0.079, 0.119 |
| O2 | ¹⁷O | -2.15 ± 0.06 | 0.34, 0.64 |
| O3 | ¹⁷O | -1.97 ± 0.07 | 0.31, 0.59 |
| O4 | ¹⁷O | +0.473 ± 0.026 | 0.074, 0.141 |
| O5 | ¹⁷O | -2.22 ± 0.14 | 0.33, 0.67 |
| O6 | ¹⁷O | -2.24 ± 0.14 | 0.34, 0.67 |
| O7 | ¹⁷O | +0.525 ± 0.055 | 0.092, 0.153 |
| O8 | ¹⁷O | +0.431 ± 0.037 | 0.079, 0.124 |
| O9 | ¹⁷O | -1.98 ± 0.07 | 0.31, 0.59 |
| O10 | ¹⁷O | -2.25 ± 0.14 | 0.34, 0.67 |
| O11 | ¹⁷O | -2.15 ± 0.07 | 0.34, 0.64 |
| O12 | ¹⁷O | -2.21 ± 0.14 | 0.33, 0.66 |
| Ni1 | ⁶¹Ni | -2.22 ± 0.07 | 1.27 |
| Ni2 | ⁶¹Ni | +4.65 ± 0.06 | 2.36 |
| Ni3 | ⁶¹Ni | +4.80 ± 0.06 | 2.47 |
| Ni4 | ⁶¹Ni | +1.54 ± 0.13 | 0.79 |
| Ni5 | ⁶¹Ni | +2.10 ± 0.04 | 1.05 |
| Cu1 | ⁶³Cu | +46.6 ± 7.2 | 23.3 |
| Cu2 | ⁶³Cu | +47.5 ± 7.3 | 23.8 |
| Cu3 | ⁶³Cu | +47.3 ± 7.3 | 23.7 |
| Cu4 | ⁶³Cu | +46.7 ± 7.2 | 23.4 |

| Site | Nucleus | Quadrupole splitting (mm/s) |
| --- | --- | --- |
| Fe1 | ⁵⁷Fe | 0.56 ± 0.14 |
| Fe2 | ⁵⁷Fe | 0.55 ± 0.14 |
| Fe3 | ⁵⁷Fe | 0.28 ± 0.27 |
| Fe4 | ⁵⁷Fe | 0.27 ± 0.26 |
| Fe5 | ⁵⁷Fe | 0.29 ± 0.27 |

A contact field is the valence coupling A_tot and the core's A_1c together. The table's values are r²SCAN's, but for its last column. At Fe3 the field is (2.993 + (-3.974)) × 28.000 = -27.48 T. A negative field opposes the cell's net magnetic moment. Moments are those inside a sphere round each atom.

| Site | Moment (μB) | Valence part (T) | Core part (T) | Contact field (T) | Largest dipolar part (T) | Contact field in LAK (T) |
| --- | --- | --- | --- | --- | --- | --- |
| O1 | +0.256 | +24.72 | -3.14 | +21.59 ± 0.95 | -0.40 | +22.54 |
| O2 | +0.238 | +17.64 | -3.14 | +14.50 ± 0.97 | -2.03 | +15.47 |
| O3 | +0.269 | +19.52 | -3.56 | +15.96 ± 1.46 | -2.11 | +17.42 |
| O4 | +0.230 | +22.99 | -2.80 | +20.19 ± 0.78 | +0.31 | +20.97 |
| O5 | +0.270 | +19.66 | -3.56 | +16.10 ± 1.58 | -1.82 | +17.68 |
| O6 | +0.267 | +19.61 | -3.53 | +16.09 ± 1.58 | -1.85 | +17.67 |
| O7 | +0.256 | +24.61 | -3.14 | +21.48 ± 0.97 | -0.42 | +22.44 |
| O8 | +0.231 | +23.07 | -2.80 | +20.27 ± 0.76 | +0.28 | +21.03 |
| O9 | +0.269 | +19.54 | -3.58 | +15.96 ± 1.46 | -2.11 | +17.42 |
| O10 | +0.268 | +19.60 | -3.53 | +16.07 ± 1.60 | -1.85 | +17.67 |
| O11 | +0.236 | +17.58 | -3.11 | +14.48 ± 0.95 | -2.01 | +15.43 |
| O12 | +0.270 | +19.67 | -3.56 | +16.11 ± 1.58 | -1.82 | +17.70 |
| Fe1 | +3.952 | +82.81 | -110.66 | -27.85 ± 9.18 | -0.73 | -18.66 |
| Fe2 | +3.956 | +82.94 | -110.77 | -27.83 ± 9.13 | -0.70 | -18.70 |
| Fe3 | +3.969 | +83.80 | -111.29 | -27.48 ± 10.84 | -1.18 | -16.65 |
| Fe4 | +3.969 | +83.75 | -111.30 | -27.55 ± 10.84 | -1.18 | -16.72 |
| Fe5 | +3.969 | +83.86 | -111.27 | -27.41 ± 10.75 | -1.18 | -16.66 |
| Ni1 | +1.709 | +40.38 | -54.28 | -13.90 ± 7.48 | -0.59 | -21.38 |
| Ni2 | +1.701 | +39.45 | -54.26 | -14.81 ± 7.60 | -2.23 | -22.41 |
| Ni3 | +1.700 | +39.33 | -54.21 | -14.88 ± 7.62 | -2.27 | -22.50 |
| Ni4 | +1.706 | +40.49 | -54.26 | -13.78 ± 7.62 | +0.36 | -21.39 |
| Ni5 | +1.712 | +40.21 | -54.29 | -14.08 ± 7.34 | -0.64 | -21.42 |
| Cu1 | +0.085 | +10.54 | -0.90 | +9.65 ± 0.62 | +2.86 | +9.03 |
| Cu2 | +0.076 | +13.22 | -0.76 | +12.46 ± 0.49 | +2.62 | +11.97 |
| Cu3 | +0.076 | +13.16 | -0.76 | +12.40 ± 0.49 | +2.63 | +11.91 |
| Cu4 | +0.085 | +10.49 | -0.90 | +9.59 ± 0.63 | +2.86 | +8.96 |

### FeCuNiO3, polymorph F1, ordering F1-1

Within 0.02 Å its space group is P21/m, and its cell of 24 atoms has these vectors in Å, which fix x, y and z: a₁ = (0.0000, -3.0016, 0.0000); a₂ = (-5.1616, 0.0000, -0.0072); a₃ = (1.7313, 0.0000, -16.2440). Each atom's number in VASP's tables for this cell (a supercell has its own), its site and its fractional coordinates are:

```
  1 O1    0.25000 0.61328 0.57197
  2 O2    0.75000 0.82203 0.71132
  3 O3    0.75000 0.68329 0.28945
  4 O4    0.25000 0.89842 0.42673
  5 O5    0.75000 0.89377 0.93553
  6 O6    0.75000 0.60444 0.06524
  7 O4    0.75000 0.10158 0.57327
  8 O1    0.75000 0.38672 0.42803
  9 O3    0.25000 0.31671 0.71055
 10 O2    0.25000 0.17797 0.28868
 11 O6    0.25000 0.39556 0.93476
 12 O5    0.25000 0.10623 0.06446
 13 Fe1   0.25000 0.96844 0.65388
 14 Fe1   0.75000 0.03156 0.34612
 15 Fe2   0.25000 0.75006 0.00063
 16 Fe2   0.75000 0.24994 0.99937
 17 Ni1   0.75000 0.74770 0.49932
 18 Ni2   0.75000 0.46468 0.64998
 19 Ni2   0.25000 0.53532 0.35002
 20 Ni1   0.25000 0.25230 0.50068
 21 Cu1   0.75000 0.85430 0.82370
 22 Cu2   0.75000 0.64034 0.17737
 23 Cu2   0.25000 0.35966 0.82263
 24 Cu1   0.25000 0.14570 0.17630
```

| Site | Atoms in the cell | Neighbours (within 1.2 times either atom's nearest, as they are or scaled by covalent radii, with no atom but hydrogen between; a cation among anions lists only those) |
| --- | --- | --- |
| O1 | 2 | 5 Ni at 2.08–2.16 Å; 1 Fe at 2.15 Å |
| O2 | 2 | 1 Cu at 1.83 Å; 2 Fe at 1.96 Å; 1 Ni at 2.00 Å |
| O3 | 2 | 1 Cu at 1.82 Å; 1 Fe at 1.93 Å; 2 Ni at 1.99 Å |
| O4 | 2 | 4 Ni at 2.08–2.14 Å; 2 Fe at 2.16 Å |
| O5 | 2 | 1 Cu at 1.82 Å; 3 Fe at 2.02–2.02 Å |
| O6 | 2 | 1 Cu at 1.82 Å; 3 Fe at 2.02 Å |
| Fe1 | 2 | 6 O at 1.93–2.16 Å |
| Fe2 | 2 | 6 O at 2.02–2.02 Å |
| Ni1 | 2 | 6 O at 2.08–2.11 Å |
| Ni2 | 2 | 6 O at 1.99–2.16 Å |
| Cu1 | 2 | 2 O at 1.82–1.83 Å |
| Cu2 | 2 | 2 O at 1.82 Å |

The main run is in r²SCAN+U, on a 8×5×2 mesh of k-points. Its settings, its last cycles and its gradients are:

```
ENCUT = 600
LASPH = True
EDIFF = 4.8e-06
ISMEAR = 0
SIGMA = 0.03
ISPIN = 2
LDAU = True
LDAUL = -1 2 2 -1
LDAUU = 0.0 2.8 2.4 0.0
METAGGA = R2SCAN
LEFG = True
LHYPERFINE = True
NGYROMAG = 1 1 1 1

       N       E                     dE             d eps       ncg     rms          rms(c)
DAV:  26    -0.250900259434E+03    0.74041E-05   -0.91539E-06 16112   0.105E-01    0.130E-02
DAV:  27    -0.250900248314E+03    0.11120E-04   -0.74359E-06 16264   0.715E-02    0.542E-03
DAV:  28    -0.250900246771E+03    0.15425E-05   -0.54735E-06 14880   0.593E-02
   1 F= -.25090025E+03 E0= -.25090025E+03  d E =-.148344E-23  mag=     9.9999

Electric field gradients (V/A^2)
---------------------------------------------------------------------
 ion       V_xx      V_yy      V_zz      V_xy      V_xz      V_yz
---------------------------------------------------------------------
   1       3.544     2.500    -6.044     0.000     1.915    -0.000
   2     -13.421   -17.124    30.545     0.000    -0.331     0.000
   3     -18.072   -13.797    31.869     0.000     0.108     0.000
   4       0.263     7.392    -7.655     0.000    -2.095    -0.000
   5     -18.677   -17.312    35.988     0.000     0.383     0.000
   6     -18.918   -17.029    35.947    -0.000    -0.059    -0.000
   7       0.221     7.410    -7.631    -0.000    -2.113     0.000
   8       3.508     2.526    -6.034     0.000     1.904    -0.000
   9     -18.166   -13.665    31.831     0.000    -0.330    -0.000
  10     -13.589   -17.102    30.691     0.000    -0.665     0.000
  11     -18.915   -16.834    35.748     0.000     0.395     0.000
  12     -18.755   -17.229    35.984    -0.000     0.714     0.000
  13     -21.371    -9.641    31.012    -0.000   -14.001    -0.000
  14     -21.502    -9.687    31.189    -0.000   -14.053    -0.000
  15      -8.408    -8.804    17.212     0.000    -2.221    -0.000
  16      -8.408    -8.503    16.911    -0.000    -2.092     0.000
  17      -3.240     1.834     1.405     0.000    -2.088    -0.000
  18       0.798    -5.906     5.108     0.000     5.796     0.000
  19       0.655    -6.144     5.490    -0.000     5.856     0.000
  20      -3.228     1.840     1.389     0.000    -2.103     0.000
  21      42.641    46.692   -89.334     0.000     0.618     0.000
  22      45.064    42.493   -87.556    -0.000    -1.097    -0.000
  23      45.013    42.507   -87.520    -0.000    -0.830     0.000
  24      42.437    46.501   -88.938    -0.000     0.838    -0.000
```

For an error bar it is repeated in LAK+U, on a 8×5×2 mesh of k-points. Its settings, its last cycles and its gradients are:

```
ENCUT = 600
LASPH = True
EDIFF = 4.8e-06
ISMEAR = 0
SIGMA = 0.03
ISPIN = 2
LDAU = True
LDAUL = -1 2 2 -1
LDAUU = 0.0 2.8 2.4 0.0
METAGGA = LAK
LEFG = True
LHYPERFINE = True
NGYROMAG = 1 1 1 1

       N       E                     dE             d eps       ncg     rms          rms(c)
DAV:  27     0.594753578443E+00    0.36483E-04   -0.90365E-05 32360   0.139E-01    0.287E-02
DAV:  28     0.594807867565E+00    0.54289E-04   -0.42719E-05 25480   0.146E-01    0.183E-02
DAV:  29     0.594810125549E+00    0.22580E-05   -0.10785E-05 17560   0.175E-01
   1 F= 0.59481013E+00 E0= 0.59481013E+00  d E =-.415409E-11  mag=    10.0002

Electric field gradients (V/A^2)
---------------------------------------------------------------------
 ion       V_xx      V_yy      V_zz      V_xy      V_xz      V_yz
---------------------------------------------------------------------
   1       4.454     1.803    -6.257    -0.000     2.899    -0.000
   2     -13.711   -15.579    29.290     0.000    -0.917     0.000
   3     -16.732   -14.210    30.942     0.000     0.694     0.000
   4      -0.240     8.265    -8.025     0.000    -2.853    -0.000
   5     -17.533   -16.189    33.722     0.000     0.403     0.000
   6     -17.710   -15.892    33.602     0.000     0.018    -0.000
   7      -0.246     8.272    -8.026    -0.000    -2.866     0.000
   8       4.456     1.820    -6.276    -0.000     2.888    -0.000
   9     -16.834   -14.112    30.946     0.000     0.345    -0.000
  10     -13.830   -15.537    29.367     0.000    -1.174     0.000
  11     -17.711   -15.737    33.448     0.000     0.409     0.000
  12     -17.580   -16.110    33.690     0.000     0.685     0.000
  13     -17.455    -4.357    21.812     0.000   -11.362    -0.000
  14     -17.534    -4.416    21.950     0.000   -11.410    -0.000
  15       0.176    -0.342     0.166     0.000    -1.191    -0.000
  16       0.145    -0.098    -0.047     0.000    -1.099     0.000
  17      -3.314     1.441     1.873    -0.000    -1.963    -0.000
  18       0.635    -6.473     5.838     0.000     5.868     0.000
  19       0.504    -6.658     6.154    -0.000     5.892    -0.000
  20      -3.308     1.441     1.866    -0.000    -1.977     0.000
  21      49.240    53.758  -102.999     0.000     0.869    -0.000
  22      51.997    49.057  -101.054    -0.000    -1.190    -0.000
  23      51.947    49.051  -100.998     0.000    -0.995     0.000
  24      49.113    53.622  -102.735     0.000     1.034    -0.000
```

VASP's hyperfine couplings need a net moment, so for those the cell is run in r²SCAN with its spins parallel, as a strong field would leave them.

```
       N       E                     dE             d eps       ncg     rms          rms(c)
DAV:  24    -0.250445478695E+03   -0.54641E-04   -0.46597E-04 37032   0.222E-01    0.255E-02
DAV:  25    -0.250445486498E+03   -0.78028E-05   -0.68962E-05 29392   0.124E-01    0.164E-02
DAV:  26    -0.250445487494E+03   -0.99605E-06   -0.36096E-06 15480   0.103E-01
   1 F= -.25044549E+03 E0= -.25044549E+03  d E =-.211771E-50  mag=    27.9998
```

In r²SCAN, every nucleus was given a gyromagnetic ratio of 1 MHz/T, so a coupling in MHz, times half of the cell's moment of 28.000 μB, is a field in tesla.

```
Fermi contact (isotropic) hyperfine coupling parameter (MHz)
 -------------------------------------------------------------
  ion      A_pw      A_1PS     A_1AE     A_1c      A_tot
 -------------------------------------------------------------
   1       0.272     0.272     1.649    -0.201     1.650
   2       0.306     0.306     1.392    -0.253     1.392
   3       0.271     0.270     1.256    -0.223     1.256
   4       0.298     0.297     1.755    -0.224     1.755
   5       0.305     0.304     1.399    -0.252     1.400
   6       0.306     0.306     1.402    -0.254     1.402
   7       0.298     0.297     1.755    -0.224     1.755
   8       0.272     0.272     1.649    -0.201     1.650
   9       0.271     0.270     1.256    -0.223     1.256
  10       0.306     0.306     1.392    -0.253     1.392
  11       0.306     0.306     1.402    -0.254     1.402
  12       0.305     0.304     1.399    -0.252     1.400
  13       4.669     4.667     5.924    -7.913     5.927
  14       4.669     4.667     5.924    -7.913     5.927
  15       4.691     4.689     5.982    -7.949     5.984
  16       4.691     4.689     5.982    -7.949     5.984
  17       2.421     2.422     2.885    -3.876     2.884
  18       2.416     2.417     2.805    -3.872     2.804
  19       2.416     2.417     2.805    -3.872     2.804
  20       2.421     2.422     2.885    -3.876     2.884
  21       0.125     0.125     0.936    -0.053     0.935
  22       0.142     0.142     0.748    -0.063     0.748
  23       0.142     0.142     0.748    -0.063     0.748
  24       0.125     0.125     0.936    -0.053     0.935

Dipolar hyperfine coupling parameters (MHz)
 ---------------------------------------------------------------------
  ion      A_xx      A_yy      A_zz      A_xy      A_xz      A_yz
 ---------------------------------------------------------------------
   1       0.011    -0.007    -0.004    -0.000     0.014     0.000
   2       0.047     0.095    -0.142    -0.000    -0.042     0.000
   3       0.103     0.035    -0.139    -0.000     0.037     0.000
   4      -0.018     0.013     0.005     0.000    -0.022     0.000
   5       0.065     0.067    -0.131     0.000    -0.002     0.000
   6       0.065     0.066    -0.131     0.000     0.002     0.000
   7      -0.018     0.013     0.005     0.000    -0.022     0.000
   8       0.011    -0.007    -0.004    -0.000     0.014     0.000
   9       0.103     0.035    -0.139    -0.000     0.037     0.000
  10       0.047     0.095    -0.142    -0.000    -0.042     0.000
  11       0.065     0.066    -0.131     0.000     0.002     0.000
  12       0.065     0.067    -0.131     0.000    -0.002     0.000
  13       0.011     0.040    -0.051    -0.000     0.004     0.000
  14       0.011     0.040    -0.051    -0.000     0.004     0.000
  15       0.042     0.043    -0.085    -0.000     0.001     0.000
  16       0.042     0.043    -0.085    -0.000     0.001     0.000
  17       0.008     0.025    -0.033    -0.000     0.004     0.000
  18       0.112     0.054    -0.166    -0.000    -0.002     0.000
  19       0.112     0.054    -0.166    -0.000    -0.002     0.000
  20       0.008     0.025    -0.033    -0.000     0.004     0.000
  21      -0.100    -0.087     0.186     0.000    -0.002    -0.000
  22      -0.093    -0.110     0.203     0.000     0.002    -0.000
  23      -0.093    -0.110     0.203     0.000     0.002    -0.000
  24      -0.100    -0.087     0.186     0.000    -0.002    -0.000
```

VASP's hyperfine couplings need a net moment, so for those the cell is run in LAK with its spins parallel, as a strong field would leave them.

```
       N       E                     dE             d eps       ncg     rms          rms(c)
DAV:  26     0.101207790520E+01    0.23629E-05   -0.26847E-04 37064   0.232E-01    0.383E-02
DAV:  27     0.101207331570E+01   -0.45895E-05   -0.48785E-05 28832   0.117E-01    0.407E-02
DAV:  28     0.101207373225E+01    0.41655E-06   -0.39844E-06 14232   0.434E-02
   1 F= 0.10120737E+01 E0= 0.10120737E+01  d E =-.217356E-28  mag=    27.9999
```

In LAK, every nucleus was given a gyromagnetic ratio of 1 MHz/T, so a coupling in MHz, times half of the cell's moment of 28.000 μB, is a field in tesla.

```
Fermi contact (isotropic) hyperfine coupling parameter (MHz)
 -------------------------------------------------------------
  ion      A_pw      A_1PS     A_1AE     A_1c      A_tot
 -------------------------------------------------------------
   1       0.277     0.276     1.705    -0.204     1.706
   2       0.313     0.312     1.496    -0.256     1.496
   3       0.272     0.271     1.321    -0.220     1.321
   4       0.305     0.305     1.827    -0.229     1.827
   5       0.316     0.315     1.518    -0.258     1.518
   6       0.318     0.317     1.520    -0.260     1.521
   7       0.305     0.305     1.827    -0.229     1.827
   8       0.277     0.276     1.705    -0.204     1.706
   9       0.272     0.271     1.321    -0.220     1.321
  10       0.313     0.312     1.496    -0.256     1.496
  11       0.318     0.317     1.520    -0.260     1.521
  12       0.316     0.315     1.518    -0.258     1.518
  13       4.768     4.760     6.699    -8.035     6.707
  14       4.768     4.760     6.699    -8.035     6.707
  15       4.796     4.788     6.878    -8.078     6.886
  16       4.796     4.788     6.878    -8.078     6.886
  17       2.467     2.467     2.438    -3.963     2.438
  18       2.463     2.463     2.349    -3.960     2.349
  19       2.463     2.463     2.349    -3.960     2.349
  20       2.467     2.467     2.438    -3.963     2.438
  21       0.113     0.113     0.894    -0.045     0.893
  22       0.131     0.131     0.696    -0.056     0.696
  23       0.131     0.131     0.696    -0.056     0.696
  24       0.113     0.113     0.894    -0.045     0.893

Dipolar hyperfine coupling parameters (MHz)
 ---------------------------------------------------------------------
  ion      A_xx      A_yy      A_zz      A_xy      A_xz      A_yz
 ---------------------------------------------------------------------
   1       0.016    -0.011    -0.005    -0.000     0.020     0.000
   2       0.039     0.097    -0.136    -0.000    -0.045     0.000
   3       0.103     0.027    -0.130    -0.000     0.040     0.000
   4      -0.021     0.020     0.002     0.000    -0.026     0.000
   5       0.064     0.066    -0.130     0.000    -0.002     0.000
   6       0.064     0.065    -0.129     0.000     0.002     0.000
   7      -0.021     0.020     0.002     0.000    -0.026     0.000
   8       0.016    -0.011    -0.005    -0.000     0.020     0.000
   9       0.103     0.027    -0.130    -0.000     0.040     0.000
  10       0.039     0.097    -0.136    -0.000    -0.045     0.000
  11       0.064     0.065    -0.129     0.000     0.002     0.000
  12       0.064     0.066    -0.130     0.000    -0.002     0.000
  13       0.013     0.045    -0.058    -0.000     0.007     0.000
  14       0.013     0.045    -0.058    -0.000     0.007     0.000
  15       0.054     0.056    -0.111    -0.000     0.002     0.000
  16       0.054     0.056    -0.111    -0.000     0.002     0.000
  17       0.009     0.024    -0.033    -0.000     0.005     0.000
  18       0.104     0.053    -0.157    -0.000    -0.002     0.000
  19       0.104     0.053    -0.157    -0.000    -0.002     0.000
  20       0.009     0.024    -0.033    -0.000     0.005     0.000
  21      -0.096    -0.085     0.181     0.000    -0.001    -0.000
  22      -0.091    -0.106     0.198     0.000     0.001    -0.000
  23      -0.091    -0.106     0.198     0.000     0.001    -0.000
  24      -0.096    -0.085     0.181     0.000    -0.001    -0.000
```

At Cu1, atom 21 of the table, the tensor's principal values are 42.54, 46.60 and -89.14 V/Å². As 1 V/Å² is 10²⁰ V/m², Vzz = -8.914×10²¹ V/m², and η = |4.254 − (4.660)|/8.914 = 0.05. Its coupling is C_Q = eQVzz/h = 0.02418 × (-220) × (-8.914) = 47.419 MHz. At Fe1 the Mössbauer line splits by (e|QVzz|/2)√(1 + η²/3) c/Eγ = (160×10⁻³¹ × 3.461×10²¹/2) × 1.032 × c/(14.41×10³) = 0.59 mm/s.

| Site | Atoms | Vzz (10²¹ V/m²) | η |
| --- | --- | --- | --- |
| O1 | 2 | -0.641 ± 0.059 | 0.22 ± 0.27 |
| O2 | 2 | +3.062 ± 0.127 | 0.12 ± 0.06 |
| O3 | 2 | +3.185 ± 0.090 | 0.14 ± 0.05 |
| O4 | 2 | -0.817 ± 0.079 | 0.81 ± 0.03 |
| O5 | 2 | +3.599 ± 0.228 | 0.04 ± <0.01 |
| O6 | 2 | +3.585 ± 0.232 | 0.06 ± <0.01 |
| Fe1 | 2 | +3.461 ± 0.967 | 0.44 ± 0.21 |
| Fe2 | 2 | +1.724 ± 1.599 | 0.01 ± 0.64 |
| Ni1 | 2 | -0.404 ± 0.007 | 0.09 ± 0.18 |
| Ni2 | 2 | +0.927 ± 0.049 | 0.30 ± 0.05 |
| Cu1 | 2 | -8.914 ± 1.373 | 0.05 ± <0.01 |
| Cu2 | 2 | -8.755 ± 1.349 | 0.03 ± <0.01 |

| Site | Nucleus | C_Q (MHz) | Lines with no applied or hyperfine field (MHz) |
| --- | --- | --- | --- |
| O1 | ¹⁷O | +0.397 ± 0.037 | 0.062, 0.118 |
| O2 | ¹⁷O | -1.90 ± 0.08 | 0.29, 0.57 |
| O3 | ¹⁷O | -1.97 ± 0.06 | 0.30, 0.59 |
| O4 | ¹⁷O | +0.506 ± 0.049 | 0.118, 0.138 |
| O5 | ¹⁷O | -2.23 ± 0.14 | 0.33, 0.67 |
| O6 | ¹⁷O | -2.22 ± 0.14 | 0.33, 0.67 |
| Ni1 | ⁶¹Ni | -1.58 ± 0.03 | 0.79 |
| Ni2 | ⁶¹Ni | +3.63 ± 0.19 | 1.84 |
| Cu1 | ⁶³Cu | +47.4 ± 7.3 | 23.7 |
| Cu2 | ⁶³Cu | +46.6 ± 7.2 | 23.3 |

| Site | Nucleus | Quadrupole splitting (mm/s) |
| --- | --- | --- |
| Fe1 | ⁵⁷Fe | 0.59 ± 0.15 |
| Fe2 | ⁵⁷Fe | 0.29 ± 0.26 |

A contact field is the valence coupling A_tot and the core's A_1c together. The table's values are r²SCAN's, but for its last column. At Fe2 the field is (5.984 + (-7.949)) × 14.000 = -27.51 T. A negative field opposes the cell's net magnetic moment. Moments are those inside a sphere round each atom.

| Site | Moment (μB) | Valence part (T) | Core part (T) | Contact field (T) | Largest dipolar part (T) | Contact field in LAK (T) |
| --- | --- | --- | --- | --- | --- | --- |
| O1 | +0.232 | +23.10 | -2.81 | +20.29 ± 0.74 | +0.27 | +21.03 |
| O2 | +0.268 | +19.49 | -3.54 | +15.95 ± 1.41 | -2.11 | +17.36 |
| O3 | +0.236 | +17.58 | -3.12 | +14.46 ± 0.95 | -2.02 | +15.41 |
| O4 | +0.255 | +24.57 | -3.14 | +21.43 ± 0.94 | -0.44 | +22.37 |
| O5 | +0.267 | +19.60 | -3.53 | +16.07 ± 1.57 | -1.83 | +17.64 |
| O6 | +0.269 | +19.63 | -3.56 | +16.07 ± 1.58 | -1.83 | +17.65 |
| Fe1 | +3.957 | +82.98 | -110.78 | -27.80 ± 9.21 | -0.72 | -18.59 |
| Fe2 | +3.970 | +83.78 | -111.29 | -27.51 ± 10.82 | -1.19 | -16.69 |
| Ni1 | +1.709 | +40.38 | -54.26 | -13.89 ± 7.46 | -0.47 | -21.35 |
| Ni2 | +1.701 | +39.26 | -54.21 | -14.95 ± 7.60 | -2.32 | -22.55 |
| Cu1 | +0.075 | +13.09 | -0.74 | +12.35 ± 0.48 | +2.60 | +11.87 |
| Cu2 | +0.084 | +10.47 | -0.88 | +9.59 ± 0.63 | +2.84 | +8.96 |

### Fe2NiO4, a competing phase

Within 0.02 Å its space group is Imma, and its cell of 14 atoms has these vectors in Å, which fix x, y and z: a₁ = (5.9168, 0.0000, 0.0000); a₂ = (-2.9584, 2.9707, 4.1616); a₃ = (2.9584, -2.9707, 4.1616). Each atom's number in VASP's tables for this cell (a supercell has its own), its site and its fractional coordinates are:

```
  1 O1    0.98883 0.23100 0.25333
  2 O2    0.51585 0.75355 0.25355
  3 O1    0.51117 0.75333 0.73100
  4 O2    0.98415 0.75355 0.25355
  5 O2    0.01585 0.24645 0.74645
  6 O1    0.48883 0.24667 0.26900
  7 O2    0.48415 0.24645 0.74645
  8 O1    0.01117 0.76900 0.74667
  9 Fe1   0.75000 0.37783 0.87783
 10 Fe1   0.25000 0.62217 0.12217
 11 Fe2   0.00000 0.00000 0.00000
 12 Fe2   0.50000 0.50000 0.50000
 13 Ni1   0.50000 0.00000 0.50000
 14 Ni1   0.00000 0.00000 0.50000
```

| Site | Atoms in the cell | Neighbours (within 1.2 times either atom's nearest, as they are or scaled by covalent radii, with no atom but hydrogen between; a cation among anions lists only those) |
| --- | --- | --- |
| O1 | 4 | 2 Fe at 1.89–2.02 Å; 2 Ni at 2.05 Å |
| O2 | 4 | 3 Fe at 1.92–2.03 Å; 1 Ni at 2.05 Å |
| Fe1 | 2 | 4 O at 1.89–1.92 Å |
| Fe2 | 2 | 6 O at 2.02–2.03 Å |
| Ni1 | 2 | 6 O at 2.05 Å |

The main run is in r²SCAN+U, on a 6×5×5 mesh of k-points. Its settings, its last cycles and its gradients are:

```
ENCUT = 600
LASPH = True
EDIFF = 2.8e-06
ISMEAR = 0
SIGMA = 0.03
ISPIN = 2
LDAU = True
LDAUL = -1 2 2
LDAUU = 0.0 2.8 2.4
METAGGA = R2SCAN
LEFG = True
LHYPERFINE = True
NGYROMAG = 1 1 1

       N       E                     dE             d eps       ncg     rms          rms(c)
DAV:  24    -0.151161079770E+03    0.28299E-05   -0.25447E-06 14736   0.499E-02    0.246E-03
DAV:  25    -0.151161072584E+03    0.71859E-05   -0.22126E-06 14544   0.404E-02    0.886E-03
DAV:  26    -0.151161074159E+03   -0.15745E-05   -0.15626E-06 14312   0.366E-02
   1 F= -.15116107E+03 E0= -.15116107E+03  d E =-.321973E-48  mag=    24.0000

Electric field gradients (V/A^2)
---------------------------------------------------------------------
 ion       V_xx      V_yy      V_zz      V_xy      V_xz      V_yz
---------------------------------------------------------------------
   1     -17.578    14.176     3.402    -0.004    -0.002    19.582
   2      15.181    -9.887    -5.295    -0.009    19.591     0.004
   3     -17.578    14.176     3.402    -0.010    -0.004   -19.576
   4      15.182    -9.887    -5.295    -0.003   -19.598     0.003
   5      15.182    -9.887    -5.295    -0.003   -19.598     0.003
   6     -17.578    14.176     3.402    -0.010    -0.004   -19.576
   7      15.181    -9.887    -5.295    -0.009    19.591     0.004
   8     -17.578    14.176     3.402    -0.004    -0.002    19.582
   9       9.290   -13.501     4.211     0.005     0.002    -0.002
  10       9.290   -13.501     4.211     0.005     0.002    -0.002
  11       6.595     6.220   -12.815     0.011     0.002    -6.641
  12       6.595     6.220   -12.815     0.011     0.001     6.637
  13      -6.185    -1.689     7.874     0.008    -2.697    -0.003
  14      -6.185    -1.689     7.875     0.006     2.698     0.002
```

For an error bar it is repeated in LAK+U, on a 6×5×5 mesh of k-points. Its settings, its last cycles and its gradients are:

```
ENCUT = 600
LASPH = True
EDIFF = 2.8e-06
ISMEAR = 0
SIGMA = 0.03
ISPIN = 2
LDAU = True
LDAUL = -1 2 2
LDAUU = 0.0 2.8 2.4
METAGGA = LAK
LEFG = True
LHYPERFINE = True
NGYROMAG = 1 1 1

       N       E                     dE             d eps       ncg     rms          rms(c)
DAV:  33    -0.336395213396E+02    0.53453E-05   -0.14806E-05 19224   0.797E-02    0.220E-02
DAV:  34    -0.336395652870E+02   -0.43947E-04   -0.16355E-05 21093   0.648E-02    0.186E-02
DAV:  35    -0.336395672358E+02   -0.19488E-05   -0.47593E-06 14416   0.446E-02
   1 F= -.33639567E+02 E0= -.33639567E+02  d E =-.346319E-62  mag=    24.0000

Electric field gradients (V/A^2)
---------------------------------------------------------------------
 ion       V_xx      V_yy      V_zz      V_xy      V_xz      V_yz
---------------------------------------------------------------------
   1     -17.751    13.242     4.509    -0.003    -0.002    19.129
   2      15.315    -8.935    -6.380    -0.007    19.146     0.004
   3     -17.751    13.242     4.509    -0.008    -0.004   -19.124
   4      15.315    -8.935    -6.381    -0.001   -19.152     0.003
   5      15.315    -8.935    -6.381    -0.001   -19.152     0.003
   6     -17.751    13.242     4.509    -0.008    -0.004   -19.124
   7      15.315    -8.935    -6.380    -0.007    19.146     0.004
   8     -17.751    13.242     4.509    -0.003    -0.002    19.129
   9       6.661    -9.851     3.190     0.006     0.002    -0.002
  10       6.661    -9.851     3.190     0.006     0.002    -0.002
  11      -2.534    11.004    -8.470     0.012     0.003    -8.664
  12      -2.534    11.005    -8.470     0.012     0.002     8.659
  13      -5.505    -2.540     8.045     0.008    -3.418    -0.003
  14      -5.505    -2.540     8.046     0.006     3.419     0.002
```

In r²SCAN, every nucleus was given a gyromagnetic ratio of 1 MHz/T, so a coupling in MHz, times half of the cell's moment of 24.000 μB, is a field in tesla.

```
Fermi contact (isotropic) hyperfine coupling parameter (MHz)
 -------------------------------------------------------------
  ion      A_pw      A_1PS     A_1AE     A_1c      A_tot
 -------------------------------------------------------------
   1       0.420     0.420     1.938    -0.347     1.938
   2       0.440     0.440     2.068    -0.362     2.069
   3       0.420     0.420     1.938    -0.347     1.938
   4       0.440     0.440     2.068    -0.362     2.069
   5       0.440     0.440     2.068    -0.362     2.069
   6       0.420     0.420     1.938    -0.347     1.938
   7       0.440     0.440     2.068    -0.362     2.069
   8       0.420     0.420     1.938    -0.347     1.938
   9       5.437     5.434     7.340    -9.216     7.343
  10       5.437     5.434     7.340    -9.216     7.343
  11       5.558     5.556     7.182    -9.428     7.184
  12       5.558     5.556     7.182    -9.428     7.184
  13       2.898     2.899     3.456    -4.649     3.455
  14       2.898     2.899     3.456    -4.649     3.455

Dipolar hyperfine coupling parameters (MHz)
 ---------------------------------------------------------------------
  ion      A_xx      A_yy      A_zz      A_xy      A_xz      A_yz
 ---------------------------------------------------------------------
   1      -0.055     0.008     0.047     0.000     0.000     0.030
   2       0.041     0.011    -0.053     0.000     0.028    -0.000
   3      -0.055     0.008     0.047     0.000     0.000    -0.030
   4       0.041     0.011    -0.053     0.000    -0.028    -0.000
   5       0.041     0.011    -0.053     0.000    -0.028    -0.000
   6      -0.055     0.008     0.047     0.000     0.000    -0.030
   7       0.041     0.011    -0.053     0.000     0.028    -0.000
   8      -0.055     0.008     0.047     0.000     0.000     0.030
   9       0.005    -0.004    -0.001     0.000     0.000    -0.000
  10       0.005    -0.004    -0.001     0.000     0.000    -0.000
  11      -0.044     0.044     0.000     0.000     0.000    -0.033
  12      -0.044     0.044     0.000     0.000     0.000     0.033
  13      -0.023     0.010     0.012     0.000    -0.060    -0.000
  14      -0.023     0.010     0.012    -0.000     0.060    -0.000
```

In LAK, every nucleus was given a gyromagnetic ratio of 1 MHz/T, so a coupling in MHz, times half of the cell's moment of 24.000 μB, is a field in tesla.

```
Fermi contact (isotropic) hyperfine coupling parameter (MHz)
 -------------------------------------------------------------
  ion      A_pw      A_1PS     A_1AE     A_1c      A_tot
 -------------------------------------------------------------
   1       0.428     0.427     2.088    -0.348     2.089
   2       0.453     0.452     2.245    -0.366     2.245
   3       0.428     0.427     2.088    -0.348     2.089
   4       0.453     0.452     2.245    -0.366     2.245
   5       0.453     0.452     2.245    -0.366     2.245
   6       0.428     0.427     2.088    -0.348     2.089
   7       0.453     0.452     2.245    -0.366     2.245
   8       0.428     0.427     2.088    -0.348     2.089
   9       5.550     5.541     8.223    -9.357     8.231
  10       5.550     5.541     8.223    -9.357     8.231
  11       5.671     5.663     8.201    -9.563     8.210
  12       5.671     5.663     8.201    -9.563     8.210
  13       2.945     2.945     2.909    -4.739     2.909
  14       2.945     2.945     2.909    -4.739     2.909

Dipolar hyperfine coupling parameters (MHz)
 ---------------------------------------------------------------------
  ion      A_xx      A_yy      A_zz      A_xy      A_xz      A_yz
 ---------------------------------------------------------------------
   1      -0.065     0.011     0.054     0.000     0.000     0.037
   2       0.048     0.012    -0.061     0.000     0.034    -0.000
   3      -0.065     0.011     0.054     0.000     0.000    -0.037
   4       0.048     0.012    -0.061    -0.000    -0.034    -0.000
   5       0.048     0.012    -0.061    -0.000    -0.034    -0.000
   6      -0.065     0.011     0.054     0.000     0.000    -0.037
   7       0.048     0.012    -0.061     0.000     0.034    -0.000
   8      -0.065     0.011     0.054     0.000     0.000     0.037
   9      -0.005     0.007    -0.002     0.000     0.000    -0.000
  10      -0.005     0.007    -0.002     0.000     0.000    -0.000
  11      -0.059     0.052     0.006     0.000     0.000    -0.031
  12      -0.059     0.052     0.006     0.000     0.000     0.031
  13      -0.016     0.007     0.009    -0.000    -0.059    -0.000
  14      -0.016     0.007     0.009    -0.000     0.059     0.000
```

At Ni1, atom 13 of the table, the tensor's principal values are -1.69, -6.68 and 8.37 V/Å². As 1 V/Å² is 10²⁰ V/m², Vzz = 0.837×10²¹ V/m², and η = |-0.169 − (-0.668)|/0.837 = 0.60. Its coupling is C_Q = eQVzz/h = 0.02418 × (162) × (0.837) = 3.280 MHz. At Fe1 the Mössbauer line splits by (e|QVzz|/2)√(1 + η²/3) c/Eγ = (160×10⁻³¹ × 1.350×10²¹/2) × 1.023 × c/(14.41×10³) = 0.23 mm/s.

| Site | Atoms | Vzz (10²¹ V/m²) | η |
| --- | --- | --- | --- |
| O1 | 4 | +2.910 ± 0.060 | 0.21 ± 0.04 |
| O2 | 4 | +2.705 ± 0.058 | 0.27 ± 0.06 |
| Fe1 | 2 | -1.350 ± 0.365 | 0.38 ± 0.02 |
| Fe2 | 2 | -1.490 ± 2.920 | 0.11 ± 0.53 |
| Ni1 | 2 | +0.837 ± 0.048 | 0.60 ± 0.17 |

| Site | Nucleus | C_Q (MHz) | Lines with no applied or hyperfine field (MHz) |
| --- | --- | --- | --- |
| O1 | ¹⁷O | -1.80 ± 0.04 | 0.28, 0.54 |
| O2 | ¹⁷O | -1.67 ± 0.04 | 0.27, 0.50 |
| Ni1 | ⁶¹Ni | +3.28 ± 0.19 | 1.73 |

| Site | Nucleus | Quadrupole splitting (mm/s) |
| --- | --- | --- |
| Fe1 | ⁵⁷Fe | 0.23 ± 0.06 |
| Fe2 | ⁵⁷Fe | 0.25 ± 0.01 |

A contact field is the valence coupling A_tot and the core's A_1c together. The table's values are r²SCAN's, but for its last column. At Fe2 the field is (7.184 + (-9.428)) × 12.000 = -26.93 T. A negative field opposes the cell's net magnetic moment. Moments are those inside a sphere round each atom.

| Site | Moment (μB) | Valence part (T) | Core part (T) | Contact field (T) | Largest dipolar part (T) | Contact field in LAK (T) |
| --- | --- | --- | --- | --- | --- | --- |
| O1 | +0.325 | +23.26 | -4.16 | +19.09 ± 1.80 | +0.76 | +20.89 |
| O2 | +0.340 | +24.83 | -4.34 | +20.48 ± 2.06 | -0.73 | +22.55 |
| Fe1 | +3.910 | +88.12 | -110.59 | -22.48 ± 8.96 | +0.06 | -13.51 |
| Fe2 | +3.991 | +86.21 | -113.14 | -26.93 ± 10.69 | +0.74 | -16.24 |
| Ni1 | +1.754 | +41.46 | -55.79 | -14.33 ± 7.63 | -0.82 | -21.96 |

### Cu2O, a competing phase

Within 0.02 Å its space group is Pn-3m, and its cell of 6 atoms has these vectors in Å, which fix x, y and z: a₁ = (4.2335, 0.0000, 0.0000); a₂ = (0.0000, 4.2335, 0.0000); a₃ = (0.0000, 0.0000, 4.2335). Each atom's number in VASP's tables for this cell (a supercell has its own), its site and its fractional coordinates are:

```
  1 O1    0.00000 0.00000 0.00000
  2 O1    0.50000 0.50000 0.50000
  3 Cu1   0.75000 0.75000 0.25000
  4 Cu1   0.25000 0.75000 0.75000
  5 Cu1   0.75000 0.25000 0.75000
  6 Cu1   0.25000 0.25000 0.25000
```

| Site | Atoms in the cell | Neighbours (within 1.2 times either atom's nearest, as they are or scaled by covalent radii, with no atom but hydrogen between; a cation among anions lists only those) |
| --- | --- | --- |
| O1 | 2 | 4 Cu at 1.83 Å |
| Cu1 | 4 | 2 O at 1.83 Å |

The main run is in r²SCAN, on a 6×6×6 mesh of k-points. Its settings, its last cycles and its gradients are:

```
ENCUT = 600
LASPH = True
EDIFF = 1.2e-06
ISMEAR = 0
SIGMA = 0.03
METAGGA = R2SCAN
LEFG = True

       N       E                     dE             d eps       ncg     rms          rms(c)
DAV:  10    -0.583286173750E+02   -0.54475E-05   -0.27447E-07  1232   0.643E-03    0.367E-03
DAV:  11    -0.583286200472E+02   -0.26722E-05   -0.12592E-07  1136   0.274E-03    0.910E-04
DAV:  12    -0.583286205038E+02   -0.45657E-06   -0.42127E-08  1168   0.202E-03
   1 F= -.58328621E+02 E0= -.58328621E+02  d E =-.238063E-25

Electric field gradients (V/A^2)
---------------------------------------------------------------------
 ion       V_xx      V_yy      V_zz      V_xy      V_xz      V_yz
---------------------------------------------------------------------
   1      -0.000    -0.000     0.000     0.000     0.000    -0.000
   2       0.000    -0.000     0.000     0.000     0.000     0.000
   3       0.000     0.000     0.000   -43.846    43.846    43.846
   4       0.000     0.000     0.000    43.846    43.846   -43.846
   5       0.000     0.000     0.000    43.846   -43.846    43.846
   6      -0.000     0.000     0.000   -43.846   -43.846   -43.846
```

For an error bar it is repeated in LAK, on a 6×6×6 mesh of k-points. Its settings, its last cycles and its gradients are:

```
ENCUT = 600
LASPH = True
EDIFF = 1.2e-06
ISMEAR = 0
SIGMA = 0.03
METAGGA = LAK
LEFG = True

       N       E                     dE             d eps       ncg     rms          rms(c)
DAV:  11     0.324133902768E+02   -0.14050E-04   -0.22586E-07  1168   0.354E-03    0.928E-04
DAV:  12     0.324133865791E+02   -0.36977E-05   -0.64089E-08  1152   0.322E-03    0.416E-04
DAV:  13     0.324133871711E+02    0.59198E-06   -0.19491E-08  1104   0.118E-03
   1 F= 0.32413387E+02 E0= 0.32413387E+02  d E =-.197076E-26

Electric field gradients (V/A^2)
---------------------------------------------------------------------
 ion       V_xx      V_yy      V_zz      V_xy      V_xz      V_yz
---------------------------------------------------------------------
   1      -0.000     0.000     0.000     0.000     0.000     0.000
   2       0.000    -0.000    -0.000     0.000     0.000     0.000
   3       0.000    -0.000    -0.000   -50.459    50.459    50.459
   4      -0.000     0.000     0.000    50.459    50.459   -50.459
   5      -0.000     0.000     0.000    50.459   -50.459    50.459
   6       0.000    -0.000     0.000   -50.459   -50.459   -50.459
```

At Cu1, atom 3 of the table, the tensor's principal values are 43.85, 43.85 and -87.69 V/Å². As 1 V/Å² is 10²⁰ V/m², Vzz = -8.769×10²¹ V/m², and η = |4.385 − (4.385)|/8.769 = 0.00. Its coupling is C_Q = eQVzz/h = 0.02418 × (-220) × (-8.769) = 46.648 MHz.

| Site | Atoms | Vzz (10²¹ V/m²) | η |
| --- | --- | --- | --- |
| O1 | 2 | +0.000 ± <0.001 | none |
| Cu1 | 4 | -8.769 ± 1.323 | 0.00 ± <0.01 |

| Site | Nucleus | C_Q (MHz) | Lines with no applied or hyperfine field (MHz) |
| --- | --- | --- | --- |
| Cu1 | ⁶³Cu | +46.6 ± 7.0 | 23.3 |

### NiO, a competing phase

Within 0.02 Å its space group is Fm-3m, and its cell of 2 atoms has these vectors in Å, which fix x, y and z: a₁ = (0.0000, 2.0889, 2.0889); a₂ = (2.0889, 0.0000, 2.0889); a₃ = (2.0889, 2.0889, 0.0000). Each atom's number in VASP's tables for this cell (a supercell has its own), its site and its fractional coordinates are:

```
  1 O1    0.00000 0.00000 0.00000
  2 Ni1   0.50000 0.50000 0.50000
```

| Site | Atoms in the cell | Neighbours (within 1.2 times either atom's nearest, as they are or scaled by covalent radii, with no atom but hydrogen between; a cation among anions lists only those) |
| --- | --- | --- |
| O1 | 1 | 6 Ni at 2.09 Å |
| Ni1 | 1 | 6 O at 2.09 Å |

The main run is in r²SCAN+U, on a 10×10×10 mesh of k-points. Its settings, its last cycles and its gradients are:

```
ENCUT = 600
LASPH = True
EDIFF = 4e-07
ISMEAR = 0
SIGMA = 0.03
ISPIN = 2
LDAU = True
LDAUL = -1 2
LDAUU = 0.0 2.4
METAGGA = R2SCAN
LEFG = True
LHYPERFINE = True
NGYROMAG = 1 1

       N       E                     dE             d eps       ncg     rms          rms(c)
DAV:  15    -0.203076715170E+02    0.24619E-05   -0.21550E-05  9328   0.997E-02    0.106E-02
DAV:  16    -0.203076673580E+02    0.41590E-05   -0.47290E-06  8176   0.425E-02    0.358E-03
DAV:  17    -0.203076673921E+02   -0.34105E-07   -0.77534E-07  6720   0.211E-02
   1 F= -.20307667E+02 E0= -.20307667E+02  d E =-.248191E-33  mag=     2.0000

Electric field gradients (V/A^2)
---------------------------------------------------------------------
 ion       V_xx      V_yy      V_zz      V_xy      V_xz      V_yz
---------------------------------------------------------------------
   1       0.000     0.000    -0.000     0.002     0.002     0.002
   2       0.000     0.000    -0.000    -0.005    -0.005    -0.005
```

For an error bar it is repeated in LAK+U, on a 10×10×10 mesh of k-points. Its settings, its last cycles and its gradients are:

```
ENCUT = 600
LASPH = True
EDIFF = 4e-07
ISMEAR = 0
SIGMA = 0.03
ISPIN = 2
LDAU = True
LDAUL = -1 2
LDAUU = 0.0 2.4
METAGGA = LAK
LEFG = True
LHYPERFINE = True
NGYROMAG = 1 1

       N       E                     dE             d eps       ncg     rms          rms(c)
DAV:  18     0.121221760025E+01   -0.10220E-04   -0.61769E-07  8416   0.189E-02    0.280E-03
DAV:  19     0.121221350833E+01   -0.40919E-05   -0.40205E-07  6176   0.147E-02    0.677E-04
DAV:  20     0.121221337233E+01   -0.13601E-06   -0.32239E-08  4544   0.412E-03
   1 F= 0.12122134E+01 E0= 0.12122134E+01  d E =-.269159E-22  mag=     2.0000

Electric field gradients (V/A^2)
---------------------------------------------------------------------
 ion       V_xx      V_yy      V_zz      V_xy      V_xz      V_yz
---------------------------------------------------------------------
   1       0.000     0.000    -0.000     0.000     0.000     0.000
   2       0.000     0.000    -0.000    -0.005    -0.005    -0.005
```

In r²SCAN, every nucleus was given a gyromagnetic ratio of 1 MHz/T, so a coupling in MHz, times half of the cell's moment of 2.000 μB, is a field in tesla.

```
Fermi contact (isotropic) hyperfine coupling parameter (MHz)
 -------------------------------------------------------------
  ion      A_pw      A_1PS     A_1AE     A_1c      A_tot
 -------------------------------------------------------------
   1       3.580     3.575    23.134    -2.561    23.139
   2      33.822    33.838    40.128   -54.148    40.112

Dipolar hyperfine coupling parameters (MHz)
 ---------------------------------------------------------------------
  ion      A_xx      A_yy      A_zz      A_xy      A_xz      A_yz
 ---------------------------------------------------------------------
   1      -0.000    -0.000     0.000    -0.000    -0.000    -0.000
   2      -0.000    -0.000     0.000     0.000     0.000     0.000
```

In LAK, every nucleus was given a gyromagnetic ratio of 1 MHz/T, so a coupling in MHz, times half of the cell's moment of 2.000 μB, is a field in tesla.

```
Fermi contact (isotropic) hyperfine coupling parameter (MHz)
 -------------------------------------------------------------
  ion      A_pw      A_1PS     A_1AE     A_1c      A_tot
 -------------------------------------------------------------
   1       3.587     3.577    23.541    -2.549    23.551
   2      34.457    34.462    33.128   -55.362    33.123

Dipolar hyperfine coupling parameters (MHz)
 ---------------------------------------------------------------------
  ion      A_xx      A_yy      A_zz      A_xy      A_xz      A_yz
 ---------------------------------------------------------------------
   1      -0.000    -0.000     0.000    -0.000    -0.000    -0.000
   2      -0.000    -0.000     0.000     0.000     0.000     0.000
```

Every gradient is under 0.005×10²¹ V/m², which is the numerical noise.

| Site | Atoms | Vzz (10²¹ V/m²) | η |
| --- | --- | --- | --- |
| O1 | 1 | +0.000 ± <0.001 | none |
| Ni1 | 1 | -0.001 ± <0.001 | none |

A contact field is the valence coupling A_tot and the core's A_1c together. The table's values are r²SCAN's, but for its last column. At Ni1 the field is (40.112 + (-54.148)) × 1.000 = -14.04 T. A negative field opposes the cell's net magnetic moment. Moments are those inside a sphere round each atom.

| Site | Moment (μB) | Valence part (T) | Core part (T) | Contact field (T) | Largest dipolar part (T) | Contact field in LAK (T) |
| --- | --- | --- | --- | --- | --- | --- |
| O1 | +0.223 | +23.14 | -2.56 | +20.58 ± 0.42 | +0.00 | +21.00 |
| Ni1 | +1.728 | +40.11 | -54.15 | -14.04 ± 8.20 | +0.00 | -22.24 |

### Mössbauer parameters from our DFT code

A Mössbauer spectrum senses three things at a nucleus. The electrons' density there moves the centre of the lines, which is the isomer shift. An electric field gradient splits them through the nucleus's quadrupole moment, and a magnetic field splits them through its magnetic moment.

The VASP runs don't give the electrons' total density at a nucleus, so a second plane-wave program, our DFT code, was given the same cell and atomic positions for F1-4, F1-1, Fe2NiO4 and NiO. It was set to use r²SCAN and HSE06, a cutoff of 500 eV, Gaussian smearing and no spin–orbit coupling, with the atoms held still. Its PAW datasets are its own defaults, not VASP's. It was given no Hubbard U, since a value found for VASP doesn't carry over to it, so for F1-4, F1-1, Fe2NiO4 and NiO the two programs also differ in that. Spins in F1-4, F1-1, Fe2NiO4 and NiO were collinear and started from the same moments as in VASP's runs for the field gradients.

Our DFT code returns values at every nucleus. Those at Fe and Ni, which this study treats as Mössbauer elements, are listed below, rounded and with the atoms numbered as in VASP's tables. The column 'density' is the electrons' density at the nucleus in e/Å³. The column 'spin' is the density of spin-up minus spin-down electrons there, inner shells included, in the same unit, and 'moment' is the atom's spin moment in μB. The last six columns are the Cartesian components of the electric field gradient in 10²¹ V/m².

```
F1-4, r²SCAN, 4×4×1 k-points, smearing of 0.03 eV
warnings on these values: stability_check_not_made
atom site       density      spin  moment       xx       yy       zz       xy       xz       yz
  25 Fe1     100466.562   -2.9089   3.814   -1.905   -1.295    3.200    0.461    0.592   -0.552
  26 Fe2     100466.628   -2.9106   3.821   -1.809   -1.272    3.081   -0.558   -0.810   -0.514
  27 Fe3     100466.300   -2.9300   3.901   -1.051   -0.989    2.040    0.075    0.019   -0.140
  28 Fe2     100466.625   -2.9100   3.821   -1.800   -1.274    3.075    0.580    0.842   -0.507
  29 Fe4     100466.307   -2.9377   3.904   -1.043   -0.928    1.972    0.011    0.012   -0.129
  30 Fe1     100466.561   -2.9083   3.814   -1.914   -1.299    3.213   -0.444   -0.567   -0.566
  31 Fe5     100466.310   -2.9232   3.903   -1.021   -1.081    2.103   -0.016   -0.009   -0.107
  32 Fe3     100466.301   -2.9289   3.902   -1.039   -1.008    2.047   -0.073   -0.005   -0.127
  33 Ni1     130261.783   -1.0538   1.669   -0.279   -0.141    0.419    0.137    0.554   -0.121
  34 Ni2     130262.532   -1.1944   1.654    0.713   -0.238   -0.476    0.816    0.498    0.260
  35 Ni1     130261.784   -1.0540   1.669   -0.283   -0.137    0.420   -0.134   -0.549   -0.126
  36 Ni3     130262.512   -1.2021   1.651    0.618   -0.184   -0.434   -0.912   -0.614    0.192
  37 Ni4     130262.144   -1.0250   1.670   -0.259   -0.260    0.519    0.007    0.010    0.223
  38 Ni2     130262.538   -1.1942   1.653    0.727   -0.253   -0.474   -0.822   -0.506    0.282
  39 Ni3     130262.505   -1.2017   1.651    0.607   -0.170   -0.437    0.904    0.605    0.171
  40 Ni5     130261.422   -1.0982   1.671   -0.329    0.018    0.310   -0.003   -0.003   -0.453

F1-4, HSE06, 4×4×1 k-points, smearing of 0.03 eV
warnings on these values: stability_check_not_made
atom site       density      spin  moment       xx       yy       zz       xy       xz       yz
  25 Fe1     100461.747   -5.5196   3.954   -2.073   -1.419    3.492    0.493    0.823   -0.694
  26 Fe2     100461.785   -5.5158   3.961   -1.968   -1.396    3.364   -0.598   -1.056   -0.657
  27 Fe3     100461.280   -5.4715   4.037   -1.205   -1.149    2.354    0.054    0.023   -0.138
  28 Fe2     100461.784   -5.5153   3.960   -1.959   -1.398    3.357    0.618    1.091   -0.648
  29 Fe4     100461.279   -5.4779   4.038   -1.193   -1.106    2.298    0.010    0.012   -0.131
  30 Fe1     100461.747   -5.5191   3.954   -2.084   -1.423    3.508   -0.477   -0.796   -0.710
  31 Fe5     100461.293   -5.4652   4.039   -1.181   -1.223    2.404   -0.016   -0.009   -0.104
  32 Fe3     100461.281   -5.4704   4.037   -1.194   -1.170    2.364   -0.053   -0.008   -0.126
  33 Ni1     130241.717   -2.5278   1.724   -0.165   -0.029    0.194    0.122    0.559   -0.079
  34 Ni2     130242.429   -2.6203   1.702    0.906   -0.038   -0.868    0.868    0.536    0.275
  35 Ni1     130241.718   -2.5279   1.724   -0.169   -0.026    0.195   -0.118   -0.555   -0.085
  36 Ni3     130242.426   -2.6298   1.700    0.837    0.008   -0.844   -0.927   -0.643    0.216
  37 Ni4     130242.113   -2.5005   1.721   -0.163   -0.147    0.310    0.008    0.010    0.247
  38 Ni2     130242.434   -2.6200   1.702    0.919   -0.051   -0.868   -0.873   -0.547    0.297
  39 Ni3     130242.420   -2.6295   1.700    0.826    0.018   -0.844    0.921    0.632    0.193
  40 Ni5     130241.321   -2.5658   1.730   -0.200    0.142    0.058   -0.003   -0.004   -0.437
```

```
F1-1, r²SCAN, 6×4×1 k-points, smearing of 0.03 eV
warnings on these values: stability_check_not_made
atom site       density      spin  moment       xx       yy       zz       xy       xz       yz
  13 Fe1     100466.158   -3.2307   3.767   -2.236   -1.205    3.442    0.000   -1.458    0.000
  14 Fe1     100466.145    3.2331  -3.763   -2.257   -1.210    3.467    0.000   -1.476    0.000
  15 Fe2     100466.271   -2.9233   3.897   -1.036   -1.070    2.106    0.000   -0.273    0.000
  16 Fe2     100466.283   -2.9206   3.899   -1.046   -1.000    2.046    0.000   -0.244    0.000
  17 Ni1     130261.205   -2.5013   1.569   -0.437    0.247    0.190    0.000   -0.244    0.000
  18 Ni2     130262.490    2.2562  -1.532   -0.037   -0.439    0.476    0.000    0.510    0.000
  19 Ni2     130262.497   -2.2546   1.537   -0.070   -0.483    0.553    0.000    0.518    0.000
  20 Ni1     130261.205    2.5046  -1.569   -0.433    0.246    0.187    0.000   -0.249    0.000

F1-1, HSE06, 6×4×1 k-points, smearing of 0.03 eV
warnings on these values: stability_check_not_made
atom site       density      spin  moment       xx       yy       zz       xy       xz       yz
  13 Fe1     100461.520   -5.7698   3.935   -2.360   -1.190    3.550    0.000   -1.487    0.000
  14 Fe1     100461.528    5.7684  -3.935   -2.365   -1.194    3.559    0.000   -1.491    0.000
  15 Fe2     100461.265   -5.4680   4.036   -1.194   -1.197    2.390    0.000   -0.264    0.000
  16 Fe2     100461.270   -5.4663   4.036   -1.193   -1.182    2.375    0.000   -0.260    0.000
  17 Ni1     130241.452   -3.6967   1.675   -0.320    0.316    0.004    0.000   -0.179    0.000
  18 Ni2     130242.518    3.4913  -1.652    0.373   -0.335   -0.038    0.000    0.626    0.000
  19 Ni2     130242.517   -3.4932   1.653    0.359   -0.354   -0.005    0.000    0.629    0.000
  20 Ni1     130241.453    3.6979  -1.675   -0.319    0.316    0.003    0.000   -0.180    0.000
```

```
Fe2NiO4, r²SCAN, 4×4×4 k-points, smearing of 0.03 eV
warnings on these values: stability_check_not_made
atom site       density      spin  moment       xx       yy       zz       xy       xz       yz
   9 Fe1     100470.746   -2.2806   3.756    1.141   -1.618    0.477    0.000    0.000    0.000
  10 Fe1     100470.746   -2.2806   3.756    1.141   -1.618    0.477    0.000    0.000    0.000
  11 Fe2     100467.493   -2.8291   3.971    0.766    0.591   -1.357    0.000    0.000   -0.941
  12 Fe2     100467.493   -2.8291   3.971    0.766    0.591   -1.357    0.000    0.000    0.941
  13 Ni1     130263.464   -1.0618   1.738   -0.836   -0.251    1.087    0.000   -0.494    0.000
  14 Ni1     130263.464   -1.0618   1.738   -0.836   -0.251    1.087    0.000    0.494    0.000

Fe2NiO4, HSE06, 4×4×4 k-points, smearing of 0.03 eV
warnings on these values: stability_check_not_made
atom site       density      spin  moment       xx       yy       zz       xy       xz       yz
   9 Fe1     100465.596   -4.9210   3.890    0.950   -1.422    0.471    0.000    0.000    0.000
  10 Fe1     100465.596   -4.9210   3.890    0.950   -1.422    0.471    0.000    0.000    0.000
  11 Fe2     100462.000   -5.4094   4.082    0.968    0.459   -1.427    0.000    0.000   -0.594
  12 Fe2     100462.000   -5.4094   4.082    0.968    0.459   -1.427    0.000    0.000    0.594
  13 Ni1     130242.559   -2.5143   1.749   -0.814   -0.094    0.908    0.000   -0.473    0.000
  14 Ni1     130242.559   -2.5143   1.749   -0.814   -0.094    0.908    0.000    0.473    0.000
```

```
NiO, r²SCAN, 7×7×7 k-points, smearing of 0.03 eV
warnings on these values: stability_check_not_made
atom site       density      spin  moment       xx       yy       zz       xy       xz       yz
   2 Ni1     130261.622   -1.0224   1.668    0.000    0.000    0.000    0.000    0.000    0.000

NiO, HSE06, 7×7×7 k-points, smearing of 0.03 eV
warnings on these values: stability_check_not_made
atom site       density      spin  moment       xx       yy       zz       xy       xz       yz
   2 Ni1     130241.667   -2.4866   1.726    0.000    0.000    0.000    0.000    0.000    0.000
```

The warning stability_check_not_made means that the run didn't test whether a lower electronic state lies close to the one that it found.

Where a site has several atoms, its value is their mean. Where r²SCAN gives a and HSE06 gives b, the result is (a + b)/2 ± |a − b|/2. That ± shows how much the choice of functional matters. It leaves out any error that both runs share, such as from the structure or from the atoms' vibrations.

The isomer shift between two sites of one isotope is δ = α Δρ, where Δρ is the difference between the electrons' densities at their nuclei. The factor α depends on how the nucleus's size changes when it is excited, and can have either sign. These runs don't give α, so no shift is stated in mm/s, and whether a spectrometer would resolve two sites is left open. The ratios between one element's differences in density are still those between its differences in isomer shift. A measured line also moves with the atoms' vibrations (the second-order Doppler shift), which isn't included.

Nearly all of the density at a nucleus comes from the innermost shells, which bonding hardly changes, and its total depends on the functional. So a difference is only taken within one functional, from a calculated site that serves as the element's zero. The zero for Fe is Fe1 of Fe2NiO4. There r²SCAN's total minus HSE06's is 100470.746 − 100465.596 = +5.150 e/Å³. The zero for Ni is Ni1 of Fe2NiO4. There r²SCAN's total minus HSE06's is 130263.464 − 130242.559 = +20.905 e/Å³.

| Phase | Site | Atoms | r²SCAN | HSE06 | Density difference Δρ (e/Å³) |
| --- | --- | --- | --- | --- | --- |
| F1-4 | Fe1 | 2 | 100466.562 − 100470.746 = -4.184 | 100461.747 − 100465.596 = -3.849 | -4.02 ± 0.17 |
| F1-4 | Fe2 | 2 | 100466.626 − 100470.746 = -4.120 | 100461.785 − 100465.596 = -3.811 | -3.97 ± 0.15 |
| F1-4 | Fe3 | 2 | 100466.301 − 100470.746 = -4.445 | 100461.280 − 100465.596 = -4.316 | -4.38 ± 0.06 |
| F1-4 | Fe4 | 1 | 100466.307 − 100470.746 = -4.439 | 100461.279 − 100465.596 = -4.317 | -4.38 ± 0.06 |
| F1-4 | Fe5 | 1 | 100466.310 − 100470.746 = -4.436 | 100461.293 − 100465.596 = -4.303 | -4.37 ± 0.07 |
| F1-1 | Fe1 | 2 | 100466.152 − 100470.746 = -4.594 | 100461.524 − 100465.596 = -4.072 | -4.33 ± 0.26 |
| F1-1 | Fe2 | 2 | 100466.277 − 100470.746 = -4.469 | 100461.268 − 100465.596 = -4.328 | -4.40 ± 0.07 |
| Fe2NiO4 | Fe1 | 2 | 100470.746 − 100470.746 = +0.000 | 100465.596 − 100465.596 = +0.000 | 0 (by definition) |
| Fe2NiO4 | Fe2 | 2 | 100467.493 − 100470.746 = -3.253 | 100462.000 − 100465.596 = -3.596 | -3.42 ± 0.17 |
| F1-4 | Ni1 | 2 | 130261.783 − 130263.464 = -1.681 | 130241.717 − 130242.559 = -0.842 | -1.26 ± 0.42 |
| F1-4 | Ni2 | 2 | 130262.535 − 130263.464 = -0.929 | 130242.432 − 130242.559 = -0.127 | -0.53 ± 0.40 |
| F1-4 | Ni3 | 2 | 130262.508 − 130263.464 = -0.956 | 130242.423 − 130242.559 = -0.136 | -0.55 ± 0.41 |
| F1-4 | Ni4 | 1 | 130262.144 − 130263.464 = -1.320 | 130242.113 − 130242.559 = -0.446 | -0.88 ± 0.44 |
| F1-4 | Ni5 | 1 | 130261.422 − 130263.464 = -2.042 | 130241.321 − 130242.559 = -1.238 | -1.64 ± 0.40 |
| F1-1 | Ni1 | 2 | 130261.205 − 130263.464 = -2.259 | 130241.452 − 130242.559 = -1.107 | -1.68 ± 0.58 |
| F1-1 | Ni2 | 2 | 130262.494 − 130263.464 = -0.970 | 130242.518 − 130242.559 = -0.041 | -0.51 ± 0.46 |
| Fe2NiO4 | Ni1 | 2 | 130263.464 − 130263.464 = +0.000 | 130242.559 − 130242.559 = +0.000 | 0 (by definition) |
| NiO | Ni1 | 1 | 130261.622 − 130263.464 = -1.842 | 130241.667 − 130242.559 = -0.892 | -1.37 ± 0.48 |

Among the sites of Fe in F1-4, Fe2 and Fe3 lie farthest apart in density, and so in isomer shift. Their difference is 100466.626 − 100466.301 = +0.325 e/Å³ in r²SCAN and 100461.785 − 100461.280 = +0.505 e/Å³ in HSE06, or +0.42 ± 0.09 e/Å³. Between F1-4 and a competing phase, the two sites of Fe in the table that an isomer shift would separate least are Fe2 of F1-4 and Fe2 of Fe2NiO4. Their difference is 100466.626 − 100467.493 = -0.867 e/Å³ in r²SCAN and 100461.785 − 100462.000 = -0.215 e/Å³ in HSE06, or -0.54 ± 0.33 e/Å³. Between F1-1 and a competing phase, the two sites of Fe in the table that an isomer shift would separate least are Fe1 of F1-1 and Fe2 of Fe2NiO4. Their difference is 100466.152 − 100467.493 = -1.341 e/Å³ in r²SCAN and 100461.524 − 100462.000 = -0.476 e/Å³ in HSE06, or -0.91 ± 0.43 e/Å³.

Among the sites of Ni in F1-4, Ni2 and Ni5 lie farthest apart in density, and so in isomer shift. Their difference is 130262.535 − 130261.422 = +1.113 e/Å³ in r²SCAN and 130242.432 − 130241.321 = +1.111 e/Å³ in HSE06, or +1.11 ± <0.01 e/Å³. Between F1-4 and a competing phase, the two sites of Ni in the table that an isomer shift would separate least are Ni1 of F1-4 and Ni1 of NiO. Their difference is 130261.783 − 130261.622 = +0.161 e/Å³ in r²SCAN and 130241.717 − 130241.667 = +0.050 e/Å³ in HSE06, or +0.11 ± 0.06 e/Å³. Between F1-1 and a competing phase, the two sites of Ni in the table that an isomer shift would separate least are Ni1 of F1-1 and Ni1 of NiO. Their difference is 130261.205 − 130261.622 = -0.417 e/Å³ in r²SCAN and 130241.452 − 130241.667 = -0.215 e/Å³ in HSE06, or -0.32 ± 0.10 e/Å³.

The field gradient sets the quadrupole splitting, and our DFT code's is a second program's value to set beside VASP's. Each atom's tensor above is diagonalised by itself, and the site's eigenvalues are named so that |Vzz| ≥ |Vyy| ≥ |Vxx|. The asymmetry is η = (Vxx − Vyy)/Vzz. It is left out where |Vzz| is under 0.05 × 10²¹ V/m², since it is then a ratio of two nearly vanishing numbers. The eigenvalues are in 10²¹ V/m².



### Pictures

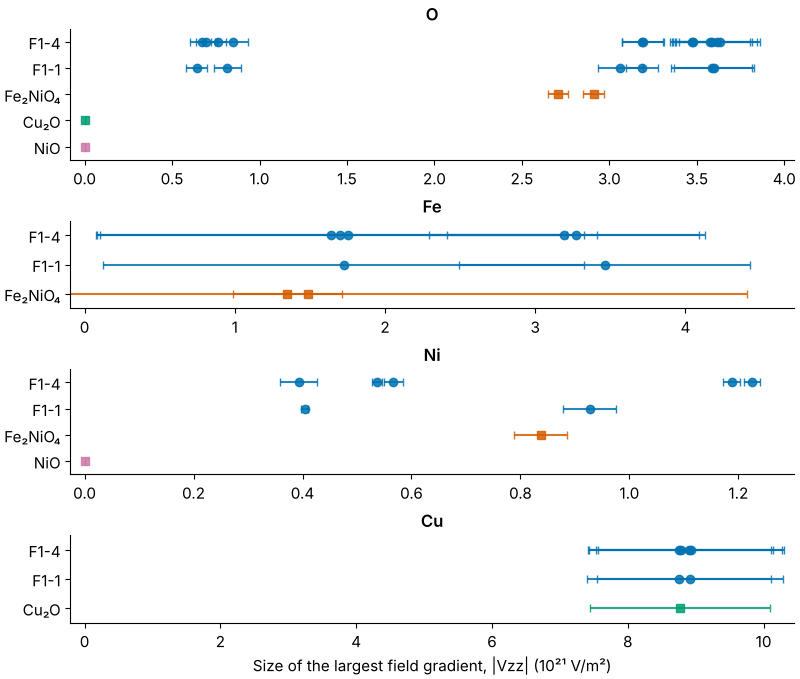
The size of the largest principal field gradient, |Vzz|, at each site of FeCuNiO3 (F1), as circles, and of its competing phases, as squares, in VASP's r²SCAN+U. A bar is the change to LAK. Each element has its own scale.

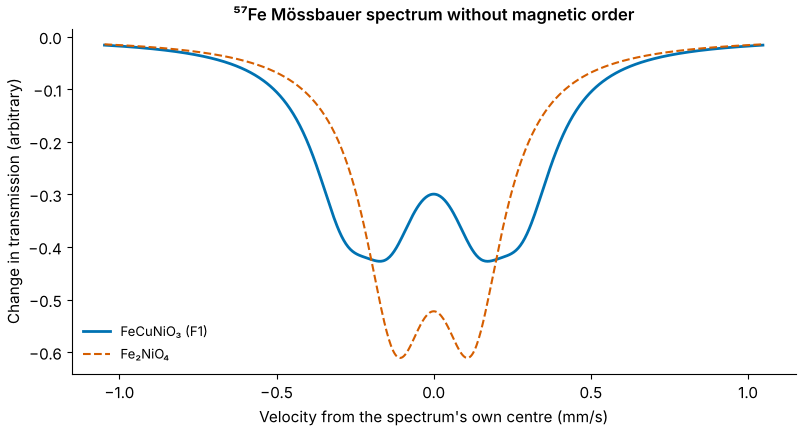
The ⁵⁷Fe Mössbauer spectrum of a powder with no static magnetic field, from VASP's gradients in r²SCAN+U. Lines are drawn 0.25 mm/s wide. Isomer shifts aren't drawn, so every site is centred on zero.


Each is the whole time from the start to the converged result. Like runs can differ several times over from one machine to another.

```
Our DFT code, r²SCAN, densities at the nuclei, FeCuNiO3 (F1-4), 48 atoms, 500 eV, 4×4×1 k-points: 2.2 min on 16 virtual CPU cores (Intel(R) Xeon(R) Processor)
Our DFT code, HSE06, densities at the nuclei, FeCuNiO3 (F1-4), 48 atoms, 500 eV, 4×4×1 k-points: 37.1 min on 16 virtual CPU cores (Intel(R) Xeon(R) Processor)
Our DFT code, r²SCAN, densities at the nuclei, FeCuNiO3 (F1-1), 24 atoms, 500 eV, 6×4×1 k-points: 0.67 min on 16 virtual CPU cores (Intel(R) Xeon(R) Processor)
Our DFT code, HSE06, densities at the nuclei, FeCuNiO3 (F1-1), 24 atoms, 500 eV, 6×4×1 k-points: 4.3 min on 16 virtual CPU cores (Intel(R) Xeon(R) Processor)
Our DFT code, r²SCAN, densities at the nuclei, Fe2NiO4, 14 atoms, 500 eV, 4×4×4 k-points: 0.33 min on 16 virtual CPU cores (Intel(R) Xeon(R) Processor @ 2.50GHz)
Our DFT code, HSE06, densities at the nuclei, Fe2NiO4, 14 atoms, 500 eV, 4×4×4 k-points: 3.2 min on 16 virtual CPU cores (Intel(R) Xeon(R) Processor @ 2.50GHz)
Our DFT code, r²SCAN, densities at the nuclei, NiO, 2 atoms, 500 eV, 7×7×7 k-points: 0.08 min on 16 virtual CPU cores (Intel(R) Xeon(R) Processor @ 2.50GHz)
Our DFT code, HSE06, densities at the nuclei, NiO, 2 atoms, 500 eV, 7×7×7 k-points: 0.23 min on 16 virtual CPU cores (Intel(R) Xeon(R) Processor @ 2.50GHz)
```

Further known sources of error: the PAW files or their frozen cores.

## Core-level photoemission of FeCuNiO3, polymorph F1

A core electron's binding energy is the cost of taking it out, and has two parts. The first is the depth of its level in the ground state, which follows the electrostatic potential at the atom. The second is the energy that the other electrons gain as they screen the hole. The second's change between crystals can outweigh the first's, so both are calculated. What the hole adds to the depth is E(hole) − E(ground) + the level in that supercell + the images' correction, or in a metal less the Fermi level in place of that correction. Softer PAW files move the zero of all levels, so a supercell's level differs from that in the crystal's own cell.

The depths come from the crystal's own cell, in r²SCAN+U at a cutoff of 500 eV, on the structure that r²SCAN+rVV10 relaxed. They are repeated in LAK, a meta-GGA of another design, for an error bar. A level includes exchange and correlation, and feels the potential over its own shell, so its shifts differ from shell to shell, and from those of the electrostatic potential at the core. The holes are made one at a time in supercells, in the same functional at 450 eV with the atoms held, and with softer PAW files for the atoms that only screen. They are made on sites that are picked to differ in depth and in neighbours, and each other site takes the screening of the one that is most like it in both.

Every energy with a hole holds a constant of that atom's PAW file, so the sums below aren't binding energies, and only their differences between crystals or sites have meaning. Each crystal's energies are counted from its own valence top, or from its Fermi level if it has no gap. A spectrometer counts from the Fermi level, whose place in a gap depends on the sample, so a measurement would shift all of one insulator's lines together, and their spacings are the safer test. Spin–orbit partners, multiplets and satellites aren't calculated.

Orderings of polymorph F1: F1-4, C2, 48 atoms, standing for orderings with 65% of the polymorph's weight at 300 K; F1-1, P21/m, 24 atoms, standing for orderings with 25% of the polymorph's weight at 300 K.

Spins in F1-4 are parallel (ferromagnetic), as relaxed, which need not be the lowest order; in F1-1 are collinear and opposed, the lowest order found in this cell; in Fe2NiO4 are parallel (ferromagnetic), as relaxed, which need not be the lowest order; in NiO are parallel (ferromagnetic), as relaxed, which need not be the lowest order. The atoms of F1-1 stay where they were relaxed with parallel spins, and ± leaves out relaxing them again. A hole's supercell may have them parallel. U − J is 2.8 eV on Fe (set by HSE06's moment) and 2.4 eV on Ni (set by HSE06's moment), in r²SCAN and LAK alike. The orbitals' filling isn't controlled, so a shell that can be filled in several ways need not be in the lowest, or in the same one in every run.

For reference, Fe2NiO4, Cu2O and NiO are relaxed in the same way and put through the same calculation. They made up the lowest mixture of competing phases at 0 K in the learned potential of the structure search. DFT may favour another mixture, so a sample that split could hold other phases, with other spectra.

### FeCuNiO3, polymorph F1, ordering F1-4

Within 0.02 Å its space group is C2, and its cell of 48 atoms has these vectors in Å, which fix x, y and z: a₁ = (5.9685, 0.0006, -0.0024); a₂ = (2.9844, 5.1851, 0.0019); a₃ = (0.0080, 1.7151, 16.2497). Each atom's number in VASP's tables for this cell (a supercell has its own), its site and its fractional coordinates are:

(This output is printed above, under “Field gradients and hyperfine fields at the nuclei of FeCuNiO3, polymorph F1”.)

(This table is printed above, under “Field gradients and hyperfine fields at the nuclei of FeCuNiO3, polymorph F1”.)

The ground state in r²SCAN+U, on a 5×5×2 mesh, where the highest filled level is at 5.9089 and the lowest empty one at 6.6663 eV. Its core levels, by atom, are:

```
       N       E                     dE             d eps       ncg     rms          rms(c)
DAV:  25    -0.500356385258E+03   -0.13224E-05   -0.25629E-05 29536   0.133E-01
   1 F= -.50035639E+03 E0= -.50035639E+03  d E =-.885376E-60  mag=    55.9995

the core state eigenenergies are
   1-  1s   -513.5304
   2-  1s   -513.0124
   3-  1s   -513.3574
   4-  1s   -513.2154
   5-  1s   -513.1194
   6-  1s   -513.1412
   7-  1s   -513.4952
   8-  1s   -513.3565
   9-  1s   -513.0118
  10-  1s   -513.4956
  11-  1s   -513.1410
  12-  1s   -513.1191
  13-  1s   -513.2525
  14-  1s   -513.3709
  15-  1s   -513.3716
  16-  1s   -513.2512
  17-  1s   -513.1343
  18-  1s   -513.1327
  19-  1s   -513.2176
  20-  1s   -512.9914
  21-  1s   -512.9906
  22-  1s   -513.5313
  23-  1s   -513.1230
  24-  1s   -513.1257
  25-  1s  -7042.9143  2s   -826.9954  2p   -706.6570
  26-  1s  -7042.8964  2s   -826.9809  2p   -706.6421
  27-  1s  -7042.5160  2s   -826.6106  2p   -706.2706
  28-  1s  -7042.8970  2s   -826.9814  2p   -706.6426
  29-  1s  -7042.5172  2s   -826.6119  2p   -706.2719
  30-  1s  -7042.9144  2s   -826.9954  2p   -706.6569
  31-  1s  -7042.5121  2s   -826.6071  2p   -706.2671
  32-  1s  -7042.5168  2s   -826.6115  2p   -706.2715
  33-  1s  -8257.9243  2s   -987.5898  2p   -851.5592
  34-  1s  -8257.3856  2s   -987.0656  2p   -851.0336
  35-  1s  -8257.9241  2s   -987.5895  2p   -851.5589
  36-  1s  -8257.4228  2s   -987.1019  2p   -851.0700
  37-  1s  -8257.7519  2s   -987.4252  2p   -851.3938
  38-  1s  -8257.3862  2s   -987.0662  2p   -851.0343
  39-  1s  -8257.4217  2s   -987.1007  2p   -851.0689
  40-  1s  -8258.0923  2s   -987.7503  2p   -851.7204
  41-  1s  -8903.0655  2s  -1073.4736  2p   -929.1252  3s   -113.4884  3p    -70.1039
  42-  1s  -8903.0955  2s  -1073.5019  2p   -929.1532  3s   -113.5400  3p    -70.1578
  43-  1s  -8903.0954  2s  -1073.5016  2p   -929.1530  3s   -113.5398  3p    -70.1576
  44-  1s  -8903.0656  2s  -1073.4739  2p   -929.1255  3s   -113.4885  3p    -70.1040
  45-  1s  -8903.0940  2s  -1073.4994  2p   -929.1508  3s   -113.5383  3p    -70.1562
  46-  1s  -8903.0938  2s  -1073.4995  2p   -929.1509  3s   -113.5385  3p    -70.1564
  47-  1s  -8903.0654  2s  -1073.4741  2p   -929.1257  3s   -113.4877  3p    -70.1031
  48-  1s  -8903.0660  2s  -1073.4749  2p   -929.1265  3s   -113.4883  3p    -70.1037
```

The ground state in LAK+U, on a 5×5×2 mesh, where the highest filled level is at 6.3388 and the lowest empty one at 7.1775 eV. Its core levels, by atom, are:

```
       N       E                     dE             d eps       ncg     rms          rms(c)
DAV:  32     0.272053499630E+01   -0.49090E-05   -0.49841E-06 21632   0.309E-02
   1 F= 0.27205350E+01 E0= 0.27205350E+01  d E =-.876066E-57  mag=    56.0001

the core state eigenenergies are
   1-  1s   -513.8509
   2-  1s   -513.2537
   3-  1s   -513.6335
   4-  1s   -513.5117
   5-  1s   -513.4017
   6-  1s   -513.4256
   7-  1s   -513.8128
   8-  1s   -513.6332
   9-  1s   -513.2525
  10-  1s   -513.8128
  11-  1s   -513.4249
  12-  1s   -513.4018
  13-  1s   -513.5507
  14-  1s   -513.6481
  15-  1s   -513.6484
  16-  1s   -513.5501
  17-  1s   -513.4177
  18-  1s   -513.4164
  19-  1s   -513.5139
  20-  1s   -513.2319
  21-  1s   -513.2304
  22-  1s   -513.8518
  23-  1s   -513.4055
  24-  1s   -513.4088
  25-  1s  -7052.8725  2s   -831.5096  2p   -711.7598
  26-  1s  -7052.8504  2s   -831.4924  2p   -711.7420
  27-  1s  -7052.4374  2s   -831.0991  2p   -711.3462
  28-  1s  -7052.8506  2s   -831.4925  2p   -711.7422
  29-  1s  -7052.4389  2s   -831.1011  2p   -711.3482
  30-  1s  -7052.8733  2s   -831.5105  2p   -711.7607
  31-  1s  -7052.4350  2s   -831.0967  2p   -711.3438
  32-  1s  -7052.4390  2s   -831.1009  2p   -711.3480
  33-  1s  -8268.8140  2s   -992.6455  2p   -857.2903
  34-  1s  -8268.2226  2s   -992.0644  2p   -856.7090
  35-  1s  -8268.8140  2s   -992.6453  2p   -857.2902
  36-  1s  -8268.2622  2s   -992.1038  2p   -856.7483
  37-  1s  -8268.6222  2s   -992.4588  2p   -857.1033
  38-  1s  -8268.2228  2s   -992.0649  2p   -856.7094
  39-  1s  -8268.2614  2s   -992.1027  2p   -856.7473
  40-  1s  -8269.0028  2s   -992.8294  2p   -857.4745
  41-  1s  -8913.8876  2s  -1078.2798  2p   -934.6454  3s   -115.6721  3p    -71.9158
  42-  1s  -8913.9251  2s  -1078.3157  2p   -934.6810  3s   -115.7302  3p    -71.9761
  43-  1s  -8913.9221  2s  -1078.3128  2p   -934.6780  3s   -115.7288  3p    -71.9748
  44-  1s  -8913.8916  2s  -1078.2838  2p   -934.6495  3s   -115.6741  3p    -71.9177
  45-  1s  -8913.9221  2s  -1078.3119  2p   -934.6772  3s   -115.7279  3p    -71.9740
  46-  1s  -8913.9248  2s  -1078.3147  2p   -934.6800  3s   -115.7290  3p    -71.9749
  47-  1s  -8913.8873  2s  -1078.2801  2p   -934.6456  3s   -115.6712  3p    -71.9148
  48-  1s  -8913.8904  2s  -1078.2833  2p   -934.6489  3s   -115.6732  3p    -71.9168
```

A level's depth is the highest filled level less its own energy:

| Site | Shell | Depth in r²SCAN (eV) | Depth in LAK (eV) |
| --- | --- | --- | --- |
| O1 | 1s | 519.440 | 520.190 |
| O2 | 1s | 518.921 | 519.592 |
| O3 | 1s | 519.266 | 519.972 |
| O4 | 1s | 519.125 | 519.852 |
| O5 | 1s | 519.028 | 519.741 |
| O6 | 1s | 519.050 | 519.764 |
| O7 | 1s | 519.404 | 520.152 |
| O8 | 1s | 519.161 | 519.889 |
| O9 | 1s | 519.280 | 519.987 |
| O10 | 1s | 519.042 | 519.756 |
| O11 | 1s | 518.900 | 519.570 |
| O12 | 1s | 519.033 | 519.746 |
| Fe1 | 2p | 712.566 | 718.099 |
| Fe2 | 2p | 712.551 | 718.081 |
| Fe3 | 2p | 712.180 | 717.686 |
| Fe4 | 2p | 712.181 | 717.687 |
| Fe5 | 2p | 712.176 | 717.683 |
| Ni1 | 2p | 857.468 | 863.629 |
| Ni2 | 2p | 856.943 | 863.048 |
| Ni3 | 2p | 856.978 | 863.087 |
| Ni4 | 2p | 857.303 | 863.442 |
| Ni5 | 2p | 857.629 | 863.813 |
| Cu1 | 2p | 935.034 | 940.986 |
| Cu2 | 2p | 935.062 | 941.018 |
| Cu3 | 2p | 935.060 | 941.017 |
| Cu4 | 2p | 935.035 | 940.986 |

Its holes are made in a supercell of 144 atoms, in which a hole's images lie at least 10.3 Å away. The electron leaves the cell, whose charge a uniform background cancels.

The run for its permittivity gave no value, so the images aren't corrected for, and only its lines' spacings can be set against another crystal's.

The hole in O6 gave nothing, since it ran out of time.

A hole in O8's 1s shell, on a 3×3×2 mesh, with a net moment of 168 μB before it. The net moment is held, since making a hole flips no spin. The settings with the hole are below, and then the last cycles without it and with it.

```
ENCUT = 450
LREAL = Auto
NBANDS = 850
ISMEAR = 0
SIGMA = 0.03
ISPIN = 2
LDAU = True
LDAUL = -1 -1 2 2 -1
LDAUU = 0.0 0.0 2.8 2.4 0.0
METAGGA = R2SCAN
ICORELEVEL = 2
CLNT = 1
CLN = 1
CLL = 0
CLZ = 1
NELECT = 1512.0
NUPDOWN = 168

       N       E                     dE             d eps       ncg     rms          rms(c)
DAV:  23    -0.149815031986E+04   -0.39506E-03   -0.58932E-03 50385   0.290E-01    0.148E-01
DAV:  24    -0.149815026649E+04    0.53375E-04   -0.91314E-04 34305   0.271E-01
   1 F= -.14981503E+04 E0= -.14981503E+04  d E =-.154069E-17  mag=   168.0145
the core state eigenenergies are
   1-  1s   -513.4868

       N       E                     dE             d eps       ncg     rms          rms(c)
DAV:  15    -0.163030179509E+04   -0.40454E-03   -0.47937E-03 43695   0.445E-01    0.991E-02
DAV:  16    -0.163030180541E+04   -0.10322E-04   -0.72648E-04 32610   0.214E-01
   1 F= -.16303018E+04 E0= -.16303018E+04  d E =-.229467E-27  mag=   168.0000
```

VASP's list of core levels for the supercell without the hole has it at -513.4868 eV. So the hole adds (-1630.302) − (-1498.150) + (-513.487) + 0.000 = -645.638 eV to the level's depth.

A hole in Fe1's 2p shell, on a 3×3×2 mesh, with a net moment of 168 μB before it. The atom's own moment goes from 3.95 to 2.74 μB. The net moment is held, since making a hole flips no spin. The hole pulls an empty level down to the valence top or below it, and the gap, which is negative if an empty level of one spin lies under a filled one of the other, goes from 0.78 to 0.03 eV. Electrons flow into that level, and the charge may spread. The settings with the hole are below, and then the last cycles without it and with it.

```
ENCUT = 450
LREAL = Auto
NBANDS = 850
ISMEAR = 0
SIGMA = 0.1
ISPIN = 2
LDAU = True
LDAUL = -1 2 2 2 -1
LDAUU = 0.0 2.8 2.8 2.4 0.0
METAGGA = R2SCAN
ICORELEVEL = 2
CLNT = 2
CLN = 2
CLL = 1
CLZ = 1
NELECT = 1512.0
NUPDOWN = 168

       N       E                     dE             d eps       ncg     rms          rms(c)
DAV:  23    -0.149815600619E+04   -0.18401E-03   -0.44942E-03 46500   0.339E-01    0.128E-01
DAV:  24    -0.149815593828E+04    0.67914E-04   -0.10383E-03 35895   0.372E-01
   1 F= -.14981559E+04 E0= -.14981559E+04  d E =-.419595E-08  mag=   168.0163
the core state eigenenergies are
  73-  1s  -7042.8490  2s   -827.0159  2p   -706.6663

       N       E                     dE             d eps       ncg     rms          rms(c)
DAV:  53    -0.194631906386E+04   -0.14232E-03   -0.19661E-03 40305   0.175E-01    0.289E-01
DAV:  54    -0.194631905318E+04    0.10684E-04   -0.22881E-04 23760   0.112E-01
   1 F= -.19463191E+04 E0= -.19462622E+04  d E =-.113636E+00  mag=   168.0000
```

VASP's list of core levels for the supercell without the hole has it at -706.6663 eV. So the hole adds (-1946.262) − (-1498.156) + (-706.666) + 0.000 = -1154.773 eV to the level's depth.

The hole in Fe4 gave nothing, since it ran out of time.

A hole in Ni4's 2p shell, on a 3×3×2 mesh, with a net moment of 168 μB before it. The atom's own moment goes from 1.71 to 0.60 μB. The net moment is held, since making a hole flips no spin. The hole pulls an empty level down to the valence top or below it, and the gap, which is negative if an empty level of one spin lies under a filled one of the other, goes from 0.78 to 0.00 eV. Electrons flow into that level, and the charge may spread. The settings with the hole are below, and then the last cycles without it and with it.

```
ENCUT = 450
LREAL = Auto
NBANDS = 850
ISMEAR = 0
SIGMA = 0.1
ISPIN = 2
LDAU = True
LDAUL = -1 2 2 2 -1
LDAUU = 0.0 2.8 2.4 2.4 0.0
METAGGA = R2SCAN
ICORELEVEL = 2
CLNT = 3
CLN = 2
CLL = 1
CLZ = 1
NELECT = 1512.0
NUPDOWN = 168

       N       E                     dE             d eps       ncg     rms          rms(c)
DAV:  23    -0.149815600619E+04   -0.18401E-03   -0.44942E-03 46500   0.339E-01    0.128E-01
DAV:  24    -0.149815593828E+04    0.67914E-04   -0.10383E-03 35895   0.372E-01
   1 F= -.14981559E+04 E0= -.14981559E+04  d E =-.419595E-08  mag=   168.0163
the core state eigenenergies are
  97-  1s  -8257.7936  2s   -987.4924  2p   -851.4566

       N       E                     dE             d eps       ncg     rms          rms(c)
DAV:  30    -0.206975532031E+04   -0.34544E-03   -0.37636E-04 22095   0.103E-01    0.523E-02
DAV:  31    -0.206975541974E+04   -0.99428E-04   -0.14069E-04 21285   0.756E-02
   1 F= -.20697554E+04 E0= -.20696857E+04  d E =-.139409E+00  mag=   168.0000
```

VASP's list of core levels for the supercell without the hole has it at -851.4566 eV. So the hole adds (-2069.686) − (-1498.156) + (-851.457) + 0.000 = -1422.986 eV to the level's depth.

A hole in Ni5's 2p shell, on a 3×3×2 mesh, with a net moment of 168 μB before it. The atom's own moment goes from 1.71 to 0.68 μB. The net moment is held, since making a hole flips no spin. The hole pulls an empty level down to the valence top or below it, and the gap, which is negative if an empty level of one spin lies under a filled one of the other, goes from 0.78 to 0.01 eV. Electrons flow into that level, and the charge may spread. The settings with the hole are below, and then the last cycles without it and with it.

```
ENCUT = 450
LREAL = Auto
NBANDS = 850
ISMEAR = 0
SIGMA = 0.1
ISPIN = 2
LDAU = True
LDAUL = -1 2 2 2 -1
LDAUU = 0.0 2.8 2.4 2.4 0.0
METAGGA = R2SCAN
ICORELEVEL = 2
CLNT = 3
CLN = 2
CLL = 1
CLZ = 1
NELECT = 1512.0
NUPDOWN = 168

       N       E                     dE             d eps       ncg     rms          rms(c)
DAV:  23    -0.149815600619E+04   -0.18401E-03   -0.44942E-03 46500   0.339E-01    0.128E-01
DAV:  24    -0.149815593828E+04    0.67914E-04   -0.10383E-03 35895   0.372E-01
   1 F= -.14981559E+04 E0= -.14981559E+04  d E =-.419595E-08  mag=   168.0163
the core state eigenenergies are
  97-  1s  -8258.1294  2s   -987.8131  2p   -851.7787

       N       E                     dE             d eps       ncg     rms          rms(c)
DAV:  42    -0.207010751476E+04   -0.45507E-03   -0.31884E-03 51675   0.325E-01    0.965E-01
DAV:  43    -0.207010751937E+04   -0.46086E-05   -0.43772E-04 28815   0.127E-01
   1 F= -.20701075E+04 E0= -.20700661E+04  d E =-.828708E-01  mag=   168.0000
```

VASP's list of core levels for the supercell without the hole has it at -851.7787 eV. So the hole adds (-2070.066) − (-1498.156) + (-851.779) + 0.000 = -1423.689 eV to the level's depth.

A hole in Cu4's 2p shell, on a 3×3×2 mesh, with a net moment of 168 μB before it. The net moment is held, since making a hole flips no spin. The settings with the hole are below, and then the last cycles without it and with it.

```
ENCUT = 450
LREAL = Auto
NBANDS = 850
ISMEAR = 0
SIGMA = 0.03
ISPIN = 2
LDAU = True
LDAUL = -1 2 2 -1 -1
LDAUU = 0.0 2.8 2.4 0.0 0.0
METAGGA = R2SCAN
ICORELEVEL = 2
CLNT = 4
CLN = 2
CLL = 1
CLZ = 1
NELECT = 1512.0
NUPDOWN = 168

       N       E                     dE             d eps       ncg     rms          rms(c)
DAV:  24    -0.149821690471E+04   -0.15564E-04   -0.14998E-03 38280   0.346E-01    0.582E-02
DAV:  25    -0.149821702773E+04   -0.12301E-03   -0.11951E-03 34515   0.363E-01
   1 F= -.14982170E+04 E0= -.14982170E+04  d E =-.324095E-70  mag=   168.0075
the core state eigenenergies are
 121-  1s  -8903.2148  2s  -1073.6240  2p   -929.2755  3s   -113.6387  3p    -70.2542

       N       E                     dE             d eps       ncg     rms          rms(c)
DAV:  15    -0.177131790004E+04   -0.15267E-03   -0.35261E-03 49020   0.357E-01    0.177E-01
DAV:  16    -0.177131794868E+04   -0.48636E-04   -0.10758E-03 32265   0.214E-01
   1 F= -.17713179E+04 E0= -.17713179E+04  d E =-.973744E-34  mag=   168.0000
```

VASP's list of core levels for the supercell without the hole has it at -929.2755 eV. So the hole adds (-1771.318) − (-1498.217) + (-929.275) + 0.000 = -1202.376 eV to the level's depth.

A site of O has no hole and is too unlike any that has, so O's line isn't given.

| Site | Depth (eV) | Hole taken from | What it adds (eV) | Sum (eV) |
| --- | --- | --- | --- | --- |
| Fe1 | 712.566 | Fe1 | -1154.773 | -442.207 |
| Fe2 | 712.551 | Fe1 | -1154.773 | -442.221 |
| Fe3 | 712.180 | Fe1 | -1154.773 | -442.593 |
| Fe4 | 712.181 | Fe1 | -1154.773 | -442.592 |
| Fe5 | 712.176 | Fe1 | -1154.773 | -442.597 |
| Ni1 | 857.468 | Ni4 | -1422.986 | -565.518 |
| Ni2 | 856.943 | Ni4 | -1422.986 | -566.044 |
| Ni3 | 856.978 | Ni4 | -1422.986 | -566.008 |
| Ni4 | 857.303 | Ni4 | -1422.986 | -565.684 |
| Ni5 | 857.629 | Ni5 | -1423.689 | -566.060 |
| Cu1 | 935.034 | Cu4 | -1202.376 | -267.342 |
| Cu2 | 935.062 | Cu4 | -1202.376 | -267.314 |
| Cu3 | 935.060 | Cu4 | -1202.376 | -267.317 |
| Cu4 | 935.035 | Cu4 | -1202.376 | -267.341 |

### FeCuNiO3, polymorph F1, ordering F1-1

Within 0.02 Å its space group is P21/m, and its cell of 24 atoms has these vectors in Å, which fix x, y and z: a₁ = (0.0000, -3.0016, 0.0000); a₂ = (-5.1616, 0.0000, -0.0072); a₃ = (1.7313, 0.0000, -16.2440). Each atom's number in VASP's tables for this cell (a supercell has its own), its site and its fractional coordinates are:

(This output is printed above, under “Field gradients and hyperfine fields at the nuclei of FeCuNiO3, polymorph F1”.)

(This table is printed above, under “Field gradients and hyperfine fields at the nuclei of FeCuNiO3, polymorph F1”.)

The ground state in r²SCAN+U, on a 8×5×2 mesh, where the highest filled level is at 5.8802 and the lowest empty one at 6.7235 eV. Its core levels, by atom, are:

```
       N       E                     dE             d eps       ncg     rms          rms(c)
DAV:  26    -0.250660555540E+03    0.37363E-05   -0.66780E-06 14968   0.594E-02
   1 F= -.25066056E+03 E0= -.25066056E+03  d E =-.136564E-13  mag=     9.9999

the core state eigenenergies are
   1-  1s   -513.3969
   2-  1s   -513.3930
   3-  1s   -513.0963
   4-  1s   -513.6172
   5-  1s   -513.1636
   6-  1s   -513.1590
   7-  1s   -513.6175
   8-  1s   -513.3974
   9-  1s   -513.0936
  10-  1s   -513.4003
  11-  1s   -513.1545
  12-  1s   -513.1703
  13-  1s  -7042.8001  2s   -826.8754  2p   -706.5376
  14-  1s  -7042.7969  2s   -826.8720  2p   -706.5342
  15-  1s  -7042.5477  2s   -826.6421  2p   -706.3022
  16-  1s  -7042.5495  2s   -826.6441  2p   -706.3041
  17-  1s  -8257.8382  2s   -987.4941  2p   -851.4648
  18-  1s  -8257.4369  2s   -987.1143  2p   -851.0829
  19-  1s  -8257.4410  2s   -987.1184  2p   -851.0870
  20-  1s  -8257.8384  2s   -987.4945  2p   -851.4652
  21-  1s  -8903.1113  2s  -1073.5170  2p   -929.1684  3s   -113.5547  3p    -70.1725
  22-  1s  -8903.0980  2s  -1073.5060  2p   -929.1576  3s   -113.5211  3p    -70.1366
  23-  1s  -8903.0957  2s  -1073.5036  2p   -929.1552  3s   -113.5182  3p    -70.1337
  24-  1s  -8903.1198  2s  -1073.5254  2p   -929.1768  3s   -113.5623  3p    -70.1799
```

The ground state in LAK+U, on a 8×5×2 mesh, where the highest filled level is at 6.3234 and the lowest empty one at 7.2348 eV. Its core levels, by atom, are:

```
       N       E                     dE             d eps       ncg     rms          rms(c)
DAV:  32     0.844029168111E+00   -0.46221E-05   -0.26305E-06 12448   0.357E-02
   1 F= 0.84402917E+00 E0= 0.84402917E+00  d E =-.196013E-93  mag=    10.0000

the core state eigenenergies are
   1-  1s   -513.6875
   2-  1s   -513.6638
   3-  1s   -513.3247
   4-  1s   -513.9275
   5-  1s   -513.4416
   6-  1s   -513.4345
   7-  1s   -513.9272
   8-  1s   -513.6881
   9-  1s   -513.3227
  10-  1s   -513.6696
  11-  1s   -513.4313
  12-  1s   -513.4465
  13-  1s  -7052.7679  2s   -831.4019  2p   -711.6528
  14-  1s  -7052.7677  2s   -831.4014  2p   -711.6523
  15-  1s  -7052.4658  2s   -831.1284  2p   -711.3755
  16-  1s  -7052.4679  2s   -831.1307  2p   -711.3777
  17-  1s  -8268.7505  2s   -992.5715  2p   -857.2184
  18-  1s  -8268.2866  2s   -992.1263  2p   -856.7716
  19-  1s  -8268.2894  2s   -992.1292  2p   -856.7746
  20-  1s  -8268.7509  2s   -992.5719  2p   -857.2188
  21-  1s  -8913.9392  2s  -1078.3290  2p   -934.6943  3s   -115.7422  3p    -71.9880
  22-  1s  -8913.9134  2s  -1078.3055  2p   -934.6711  3s   -115.6977  3p    -71.9415
  23-  1s  -8913.9123  2s  -1078.3045  2p   -934.6701  3s   -115.6970  3p    -71.9408
  24-  1s  -8913.9438  2s  -1078.3336  2p   -934.6990  3s   -115.7465  3p    -71.9922
```

A level's depth is the highest filled level less its own energy:

| Site | Shell | Depth in r²SCAN (eV) | Depth in LAK (eV) |
| --- | --- | --- | --- |
| O1 | 1s | 519.277 | 520.011 |
| O2 | 1s | 519.277 | 519.990 |
| O3 | 1s | 518.975 | 519.647 |
| O4 | 1s | 519.498 | 520.251 |
| O5 | 1s | 519.047 | 519.767 |
| O6 | 1s | 519.037 | 519.756 |
| Fe1 | 2p | 712.416 | 717.976 |
| Fe2 | 2p | 712.183 | 717.700 |
| Ni1 | 2p | 857.345 | 863.542 |
| Ni2 | 2p | 856.965 | 863.096 |
| Cu1 | 2p | 935.053 | 941.020 |
| Cu2 | 2p | 935.037 | 940.994 |

Its holes are made in a supercell of 96 atoms, in which a hole's images lie at least 7.9 Å away. The electron leaves the cell, whose charge a uniform background cancels.

The charge's images are screened by the electrons' permittivity, which r²SCAN gives, for independent particles and at zero frequency, as:

```
  frequency dependent      REAL DIELECTRIC FUNCTION (independent particle, no local field effects) density-density
     E(ev)        X           Y           Z          XY          YZ          ZX
  --------------------------------------------------------------------------------------------------------------
    0.000000    7.489296    7.409177    6.880429    0.000000    0.000000    0.061753
```

With it, Ewald's sum for a point charge in this supercell gives 0.211 eV, which the images have taken off the hole's energy and is added back.

A hole in O1's 1s shell, on a 3×3×2 mesh, with a net moment of 112 μB before it. The net moment is held, since making a hole flips no spin. The settings with the hole are below, and then the last cycles without it and with it.

```
ENCUT = 450
LREAL = Auto
NBANDS = 567
ISMEAR = 0
SIGMA = 0.03
ISPIN = 2
LDAU = True
LDAUL = -1 -1 2 2 -1
LDAUU = 0.0 0.0 2.8 2.4 0.0
METAGGA = R2SCAN
ICORELEVEL = 2
CLNT = 1
CLN = 1
CLL = 0
CLZ = 1
NELECT = 1008.0
NUPDOWN = 112

       N       E                     dE             d eps       ncg     rms          rms(c)
DAV:  23    -0.998808310572E+03   -0.11386E-03   -0.19942E-03 32190   0.251E-01    0.115E-01
DAV:  24    -0.998808279548E+03    0.31024E-04   -0.35814E-04 20535   0.190E-01
   1 F= -.99880828E+03 E0= -.99880828E+03  d E =-.238813E-69  mag=   112.0085
the core state eigenenergies are
   1-  1s   -513.5048

       N       E                     dE             d eps       ncg     rms          rms(c)
DAV:  24    -0.113094809647E+04    0.40522E-04   -0.18970E-03 34740   0.306E-01    0.992E-02
DAV:  25    -0.113094811230E+04   -0.15827E-04   -0.78802E-04 26760   0.218E-01
   1 F= -.11309481E+04 E0= -.11309481E+04  d E =-.299674E-18  mag=   112.0000
```

VASP's list of core levels for the supercell without the hole has it at -513.5048 eV. So the hole adds (-1130.948) − (-998.808) + (-513.505) + 0.211 = -645.433 eV to the level's depth.

A hole in O2's 1s shell, on a 3×3×2 mesh, with a net moment of 112 μB before it. The net moment is held, since making a hole flips no spin. The hole pulls an empty level down to the valence top or below it, and the gap, which is negative if an empty level of one spin lies under a filled one of the other, goes from 0.78 to 0.00 eV. Electrons flow into that level, and the charge may spread. The settings with the hole are below, and then the last cycles without it and with it.

```
ENCUT = 450
LREAL = Auto
NBANDS = 567
ISMEAR = 0
SIGMA = 0.03
ISPIN = 2
LDAU = True
LDAUL = -1 -1 2 2 -1
LDAUU = 0.0 0.0 2.8 2.4 0.0
METAGGA = R2SCAN
ICORELEVEL = 2
CLNT = 1
CLN = 1
CLL = 0
CLZ = 1
NELECT = 1008.0
NUPDOWN = 112

       N       E                     dE             d eps       ncg     rms          rms(c)
DAV:  23    -0.998798222625E+03   -0.87426E-04   -0.18449E-03 31485   0.263E-01    0.136E-01
DAV:  24    -0.998798181539E+03    0.41086E-04   -0.41249E-04 20910   0.178E-01
   1 F= -.99879818E+03 E0= -.99879818E+03  d E =-.677047E-76  mag=   112.0002
the core state eigenenergies are
   1-  1s   -513.6164

       N       E                     dE             d eps       ncg     rms          rms(c)
DAV:  22    -0.113084091927E+04   -0.28330E-03   -0.24838E-03 38475   0.295E-01    0.801E-02
DAV:  23    -0.113084099586E+04   -0.76590E-04   -0.26284E-04 19080   0.173E-01
   1 F= -.11308410E+04 E0= -.11308378E+04  d E =-.648235E-02  mag=   112.0000
```

VASP's list of core levels for the supercell without the hole has it at -513.6164 eV. So the hole adds (-1130.838) − (-998.798) + (-513.616) + 0.211 = -645.445 eV to the level's depth.

A hole in Fe2's 2p shell, on a 3×3×2 mesh, with a net moment of 112 μB before it. The atom's own moment goes from 3.97 to 2.79 μB. The net moment is held, since making a hole flips no spin. The hole pulls an empty level down to the valence top or below it, and the gap, which is negative if an empty level of one spin lies under a filled one of the other, goes from 0.77 to 0.02 eV. Electrons flow into that level, and the charge may spread. The settings with the hole are below, and then the last cycles without it and with it.

```
ENCUT = 450
LREAL = Auto
NBANDS = 567
ISMEAR = 0
SIGMA = 0.1
ISPIN = 2
LDAU = True
LDAUL = -1 2 2 2 -1
LDAUU = 0.0 2.8 2.8 2.4 0.0
METAGGA = R2SCAN
ICORELEVEL = 2
CLNT = 2
CLN = 2
CLL = 1
CLZ = 1
NELECT = 1008.0
NUPDOWN = 112

       N       E                     dE             d eps       ncg     rms          rms(c)
DAV:  27    -0.998814849063E+03    0.92519E-05   -0.11519E-03 28480   0.241E-01    0.615E-02
DAV:  28    -0.998814785048E+03    0.64015E-04   -0.24627E-04 17688   0.144E-01
   1 F= -.99881479E+03 E0= -.99881479E+03  d E =-.296769E-08  mag=   111.9995
the core state eigenenergies are
  49-  1s  -7042.4697  2s   -826.6488  2p   -706.2978

       N       E                     dE             d eps       ncg     rms          rms(c)
DAV:  36    -0.144752604251E+04   -0.13120E-02   -0.23882E-03 36344   0.326E-01    0.996E-01
DAV:  37    -0.144752599591E+04    0.46597E-04   -0.26613E-04 18936   0.142E-01
   1 F= -.14475260E+04 E0= -.14474863E+04  d E =-.794901E-01  mag=   112.0000
```

VASP's list of core levels for the supercell without the hole has it at -706.2978 eV. So the hole adds (-1447.486) − (-998.815) + (-706.298) + 0.211 = -1154.758 eV to the level's depth.

A hole in Ni1's 2p shell, on a 3×3×2 mesh, with a net moment of 112 μB before it. The atom's own moment goes from 1.71 to 0.59 μB. The net moment is held, since making a hole flips no spin. The hole pulls an empty level down to the valence top or below it, and the gap, which is negative if an empty level of one spin lies under a filled one of the other, goes from 0.77 to 0.00 eV. Electrons flow into that level, and the charge may spread. The settings with the hole are below, and then the last cycles without it and with it.

```
ENCUT = 450
LREAL = Auto
NBANDS = 567
ISMEAR = 0
SIGMA = 0.1
ISPIN = 2
LDAU = True
LDAUL = -1 2 2 2 -1
LDAUU = 0.0 2.8 2.4 2.4 0.0
METAGGA = R2SCAN
ICORELEVEL = 2
CLNT = 3
CLN = 2
CLL = 1
CLZ = 1
NELECT = 1008.0
NUPDOWN = 112

       N       E                     dE             d eps       ncg     rms          rms(c)
DAV:  27    -0.998814849066E+03    0.92514E-05   -0.11519E-03 28480   0.241E-01    0.615E-02
DAV:  28    -0.998814785051E+03    0.64015E-04   -0.24627E-04 17688   0.144E-01
   1 F= -.99881479E+03 E0= -.99881479E+03  d E =-.296769E-08  mag=   111.9995
the core state eigenenergies are
  65-  1s  -8257.9855  2s   -987.6770  2p   -851.6420

       N       E                     dE             d eps       ncg     rms          rms(c)
DAV:  27    -0.157039967344E+04    0.45960E-03   -0.75372E-04 20352   0.300E-01    0.450E-01
DAV:  28    -0.157039970024E+04   -0.26805E-04   -0.44665E-04 18552   0.121E-01
   1 F= -.15703997E+04 E0= -.15703352E+04  d E =-.128941E+00  mag=   112.0000
```

VASP's list of core levels for the supercell without the hole has it at -851.6420 eV. So the hole adds (-1570.335) − (-998.815) + (-851.642) + 0.211 = -1422.951 eV to the level's depth.

A hole in Ni2's 2p shell, on a 3×3×2 mesh, with a net moment of 112 μB before it. The atom's own moment goes from 1.70 to 0.71 μB. The net moment is held, since making a hole flips no spin. The hole pulls an empty level down to the valence top or below it, and the gap, which is negative if an empty level of one spin lies under a filled one of the other, goes from 0.77 to 0.04 eV. Electrons flow into that level, and the charge may spread. The settings with the hole are below, and then the last cycles without it and with it.

```
ENCUT = 450
LREAL = Auto
NBANDS = 567
ISMEAR = 0
SIGMA = 0.1
ISPIN = 2
LDAU = True
LDAUL = -1 2 2 2 -1
LDAUU = 0.0 2.8 2.4 2.4 0.0
METAGGA = R2SCAN
ICORELEVEL = 2
CLNT = 3
CLN = 2
CLL = 1
CLZ = 1
NELECT = 1008.0
NUPDOWN = 112

       N       E                     dE             d eps       ncg     rms          rms(c)
DAV:  27    -0.998814849064E+03    0.92522E-05   -0.11519E-03 28480   0.241E-01    0.615E-02
DAV:  28    -0.998814785048E+03    0.64015E-04   -0.24627E-04 17688   0.144E-01
   1 F= -.99881479E+03 E0= -.99881479E+03  d E =-.296769E-08  mag=   111.9995
the core state eigenenergies are
  65-  1s  -8257.4868  2s   -987.1918  2p   -851.1556

       N       E                     dE             d eps       ncg     rms          rms(c)
DAV:  32    -0.157065001730E+04   -0.82442E-04   -0.11337E-03 27120   0.266E-01    0.245E-01
DAV:  33    -0.157065008658E+04   -0.69282E-04   -0.11115E-04 15736   0.166E-01
   1 F= -.15706501E+04 E0= -.15706133E+04  d E =-.734982E-01  mag=   112.0000
```

VASP's list of core levels for the supercell without the hole has it at -851.1556 eV. So the hole adds (-1570.613) − (-998.815) + (-851.156) + 0.211 = -1422.743 eV to the level's depth.

A hole in Cu2's 2p shell, on a 3×3×2 mesh, with a net moment of 112 μB before it. The net moment is held, since making a hole flips no spin. The settings with the hole are below, and then the last cycles without it and with it.

```
ENCUT = 450
LREAL = Auto
NBANDS = 567
ISMEAR = 0
SIGMA = 0.03
ISPIN = 2
LDAU = True
LDAUL = -1 2 2 -1 -1
LDAUU = 0.0 2.8 2.4 0.0 0.0
METAGGA = R2SCAN
ICORELEVEL = 2
CLNT = 4
CLN = 2
CLL = 1
CLZ = 1
NELECT = 1008.0
NUPDOWN = 112

       N       E                     dE             d eps       ncg     rms          rms(c)
DAV:  25    -0.998873866873E+03   -0.11701E-03   -0.15108E-03 28072   0.326E-01    0.613E-02
DAV:  26    -0.998873895207E+03   -0.28334E-04   -0.19285E-04 17000   0.261E-01
   1 F= -.99887390E+03 E0= -.99887390E+03  d E =-.294492E-42  mag=   112.0034
the core state eigenenergies are
  81-  1s  -8903.2395  2s  -1073.6476  2p   -929.2993  3s   -113.6610  3p    -70.2765

       N       E                     dE             d eps       ncg     rms          rms(c)
DAV:  19    -0.127193299511E+04   -0.17888E-03   -0.18725E-03 34688   0.240E-01    0.806E-02
DAV:  20    -0.127193292942E+04    0.65687E-04   -0.13755E-04 15656   0.153E-01
   1 F= -.12719329E+04 E0= -.12719329E+04  d E =-.427431E-13  mag=   112.0000
```

VASP's list of core levels for the supercell without the hole has it at -929.2993 eV. So the hole adds (-1271.933) − (-998.874) + (-929.299) + 0.211 = -1202.147 eV to the level's depth.

| Site | Depth (eV) | Hole taken from | What it adds (eV) | Sum (eV) |
| --- | --- | --- | --- | --- |
| O1 | 519.277 | O1 | -645.433 | -126.156 |
| O2 | 519.277 | O2 | -645.445 | -126.168 |
| O3 | 518.975 | O2 | -645.445 | -126.469 |
| O4 | 519.498 | O1 | -645.433 | -125.936 |
| O5 | 519.047 | O2 | -645.445 | -126.397 |
| O6 | 519.037 | O2 | -645.445 | -126.408 |
| Fe1 | 712.416 | Fe2 | -1154.758 | -442.342 |
| Fe2 | 712.183 | Fe2 | -1154.758 | -442.574 |
| Ni1 | 857.345 | Ni1 | -1422.951 | -565.606 |
| Ni2 | 856.965 | Ni2 | -1422.743 | -565.778 |
| Cu1 | 935.053 | Cu2 | -1202.147 | -267.094 |
| Cu2 | 935.037 | Cu2 | -1202.147 | -267.110 |

### Fe2NiO4, a competing phase

Within 0.02 Å its space group is Imma, and its cell of 14 atoms has these vectors in Å, which fix x, y and z: a₁ = (5.9168, 0.0000, 0.0000); a₂ = (-2.9584, 2.9707, 4.1616); a₃ = (2.9584, -2.9707, 4.1616). Each atom's number in VASP's tables for this cell (a supercell has its own), its site and its fractional coordinates are:

(This output is printed above, under “Field gradients and hyperfine fields at the nuclei of FeCuNiO3, polymorph F1”.)

(This table is printed above, under “Field gradients and hyperfine fields at the nuclei of FeCuNiO3, polymorph F1”.)

The ground state in r²SCAN+U, on a 6×5×5 mesh, where the highest filled level is at 5.4806 and the lowest empty one at 6.8648 eV. Its core levels, by atom, are:

```
       N       E                     dE             d eps       ncg     rms          rms(c)
DAV:  19    -0.150857394747E+03    0.17838E-05   -0.21446E-05 22392   0.111E-01
   1 F= -.15085739E+03 E0= -.15085739E+03  d E =-.133510E-25  mag=    24.0002

the core state eigenenergies are
   1-  1s   -512.3578
   2-  1s   -512.6343
   3-  1s   -512.3577
   4-  1s   -512.6344
   5-  1s   -512.6344
   6-  1s   -512.3577
   7-  1s   -512.6343
   8-  1s   -512.3578
   9-  1s  -7042.4301  2s   -826.5800  2p   -706.2366
  10-  1s  -7042.4301  2s   -826.5800  2p   -706.2366
  11-  1s  -7042.4897  2s   -826.6134  2p   -706.2710
  12-  1s  -7042.4897  2s   -826.6134  2p   -706.2710
  13-  1s  -8256.7511  2s   -986.4473  2p   -850.4137
  14-  1s  -8256.7511  2s   -986.4473  2p   -850.4137
```

The ground state in LAK+U, on a 6×5×5 mesh, where the highest filled level is at 5.7241 and the lowest empty one at 7.3882 eV. Its core levels, by atom, are:

```
       N       E                     dE             d eps       ncg     rms          rms(c)
DAV:  24    -0.333116631543E+02    0.17319E-05   -0.38933E-06 14952   0.410E-02
   1 F= -.33311663E+02 E0= -.33311663E+02  d E =-.252807E-18  mag=    24.0000

the core state eigenenergies are
   1-  1s   -512.6689
   2-  1s   -512.9751
   3-  1s   -512.6688
   4-  1s   -512.9752
   5-  1s   -512.9752
   6-  1s   -512.6688
   7-  1s   -512.9751
   8-  1s   -512.6689
   9-  1s  -7052.4305  2s   -831.1130  2p   -711.3622
  10-  1s  -7052.4305  2s   -831.1130  2p   -711.3622
  11-  1s  -7052.4129  2s   -831.1104  2p   -711.3537
  12-  1s  -7052.4129  2s   -831.1105  2p   -711.3537
  13-  1s  -8267.5701  2s   -991.4244  2p   -856.0677
  14-  1s  -8267.5701  2s   -991.4244  2p   -856.0677
```

A level's depth is the highest filled level less its own energy:

| Site | Shell | Depth in r²SCAN (eV) | Depth in LAK (eV) |
| --- | --- | --- | --- |
| O1 | 1s | 517.838 | 518.393 |
| O2 | 1s | 518.115 | 518.699 |
| Fe1 | 2p | 711.717 | 717.086 |
| Fe2 | 2p | 711.752 | 717.078 |
| Ni1 | 2p | 855.894 | 861.792 |

Its holes are made in a supercell of 56 atoms, in which a hole's images lie at least 8.4 Å away. The electron leaves the cell, whose charge a uniform background cancels.

The charge's images are screened by the electrons' permittivity, which r²SCAN gives, for independent particles and at zero frequency, as:

```
  frequency dependent      REAL DIELECTRIC FUNCTION (independent particle, no local field effects) density-density
     E(ev)        X           Y           Z          XY          YZ          ZX
  --------------------------------------------------------------------------------------------------------------
    0.000000    4.799159    5.253136    5.142406    0.000000   -0.000000   -0.000000
```

With it, Ewald's sum for a point charge in this supercell gives 0.488 eV, which the images have taken off the hole's energy and is added back.

A hole in O1's 1s shell, on a 3×3×3 mesh, with a net moment of 96 μB before it. The net moment is held, since making a hole flips no spin. The settings with the hole are below, and then the last cycles without it and with it.

```
ENCUT = 450
LREAL = Auto
NBANDS = 345
ISMEAR = 0
SIGMA = 0.03
ISPIN = 2
LDAU = True
LDAUL = -1 -1 2 2
LDAUU = 0.0 0.0 2.8 2.4
METAGGA = R2SCAN
ICORELEVEL = 2
CLNT = 1
CLN = 1
CLL = 0
CLZ = 1
NELECT = 592.0
NUPDOWN = 96

       N       E                     dE             d eps       ncg     rms          rms(c)
DAV:  24    -0.602505965726E+03   -0.61669E-04   -0.56049E-04 11220   0.110E-01    0.914E-03
DAV:  25    -0.602505995708E+03   -0.29982E-04   -0.29940E-04 10970   0.105E-01
   1 F= -.60250600E+03 E0= -.60250600E+03  d E =-.207493E-63  mag=    95.9998
the core state eigenenergies are
   1-  1s   -513.0994

       N       E                     dE             d eps       ncg     rms          rms(c)
DAV:  13    -0.735134920803E+03   -0.17877E-03   -0.15190E-03 21990   0.415E-01    0.607E-02
DAV:  14    -0.735134972950E+03   -0.52147E-04   -0.55255E-04 16510   0.231E-01
   1 F= -.73513497E+03 E0= -.73513497E+03  d E =-.452842E-29  mag=    96.0000
```

VASP's list of core levels for the supercell without the hole has it at -513.0994 eV. So the hole adds (-735.135) − (-602.506) + (-513.099) + 0.488 = -645.240 eV to the level's depth.

A hole in O2's 1s shell, on a 3×3×3 mesh, with a net moment of 96 μB before it. The net moment is held, since making a hole flips no spin. The settings with the hole are below, and then the last cycles without it and with it.

```
ENCUT = 450
LREAL = Auto
NBANDS = 345
ISMEAR = 0
SIGMA = 0.03
ISPIN = 2
LDAU = True
LDAUL = -1 -1 2 2
LDAUU = 0.0 0.0 2.8 2.4
METAGGA = R2SCAN
ICORELEVEL = 2
CLNT = 1
CLN = 1
CLL = 0
CLZ = 1
NELECT = 592.0
NUPDOWN = 96

       N       E                     dE             d eps       ncg     rms          rms(c)
DAV:  24    -0.602507231802E+03   -0.66359E-04   -0.68913E-04 11320   0.119E-01    0.650E-03
DAV:  25    -0.602507263993E+03   -0.32191E-04   -0.35863E-04 11200   0.106E-01
   1 F= -.60250726E+03 E0= -.60250726E+03  d E =-.450959E-73  mag=    96.0003
the core state eigenenergies are
   1-  1s   -513.3743

       N       E                     dE             d eps       ncg     rms          rms(c)
DAV:  13    -0.734839607667E+03   -0.19606E-03   -0.14085E-03 23260   0.471E-01    0.513E-02
DAV:  14    -0.734839643124E+03   -0.35458E-04   -0.41122E-04 15960   0.218E-01
   1 F= -.73483964E+03 E0= -.73483964E+03  d E =-.340604E-20  mag=    96.0000
```

VASP's list of core levels for the supercell without the hole has it at -513.3743 eV. So the hole adds (-734.840) − (-602.507) + (-513.374) + 0.488 = -645.218 eV to the level's depth.

A hole in Fe1's 2p shell, on a 3×3×3 mesh, with a net moment of 96 μB before it. The atom's own moment goes from 3.91 to 3.02 μB. The net moment is held, since making a hole flips no spin. The hole pulls an empty level down to the valence top or below it, and the gap, which is negative if an empty level of one spin lies under a filled one of the other, goes from 1.37 to -0.42 eV. Electrons flow into that level, and the charge may spread. The settings with the hole are below, and then the last cycles without it and with it.

```
ENCUT = 450
LREAL = Auto
NBANDS = 345
ISMEAR = 0
SIGMA = 0.1
ISPIN = 2
LDAU = True
LDAUL = -1 2 2 2
LDAUU = 0.0 2.8 2.8 2.4
METAGGA = R2SCAN
ICORELEVEL = 2
CLNT = 2
CLN = 2
CLL = 1
CLZ = 1
NELECT = 592.0
NUPDOWN = 96

       N       E                     dE             d eps       ncg     rms          rms(c)
DAV:  23    -0.602519950392E+03   -0.54704E-04   -0.56158E-04  8928   0.151E-01    0.946E-03
DAV:  24    -0.602519988809E+03   -0.38417E-04   -0.27913E-04  8656   0.955E-02
   1 F= -.60251999E+03 E0= -.60251999E+03  d E =-.203133E-22  mag=    96.0002
the core state eigenenergies are
  33-  1s  -7042.8674  2s   -827.1011  2p   -706.7467

       N       E                     dE             d eps       ncg     rms          rms(c)
DAV:  63    -0.104894346567E+04    0.31545E-03   -0.16369E-04  7216   0.194E-01    0.495E-01
DAV:  64    -0.104894348683E+04   -0.21160E-04   -0.21104E-04  8496   0.640E-02
   1 F= -.10489435E+04 E0= -.10489413E+04  d E =-.446408E-02  mag=    96.0000
```

VASP's list of core levels for the supercell without the hole has it at -706.7467 eV. So the hole adds (-1048.941) − (-602.520) + (-706.747) + 0.488 = -1152.680 eV to the level's depth.

A hole in Fe2's 2p shell, on a 3×3×3 mesh, with a net moment of 96 μB before it. The atom's own moment goes from 3.99 to 3.00 μB. The net moment is held, since making a hole flips no spin. The hole pulls an empty level down to the valence top or below it, and the gap, which is negative if an empty level of one spin lies under a filled one of the other, goes from 1.37 to -0.67 eV. Electrons flow into that level, and the charge may spread. The settings with the hole are below, and then the last cycles without it and with it.

```
ENCUT = 450
LREAL = Auto
NBANDS = 345
ISMEAR = 0
SIGMA = 0.1
ISPIN = 2
LDAU = True
LDAUL = -1 2 2 2
LDAUU = 0.0 2.8 2.8 2.4
METAGGA = R2SCAN
ICORELEVEL = 2
CLNT = 2
CLN = 2
CLL = 1
CLZ = 1
NELECT = 592.0
NUPDOWN = 96

       N       E                     dE             d eps       ncg     rms          rms(c)
DAV:  24    -0.602519893668E+03   -0.89450E-04   -0.89117E-04 11216   0.128E-01    0.735E-03
DAV:  25    -0.602519933420E+03   -0.39752E-04   -0.48352E-04 11008   0.122E-01
   1 F= -.60251993E+03 E0= -.60251993E+03  d E =-.545860E-11  mag=    96.0005
the core state eigenenergies are
  33-  1s  -7042.9238  2s   -827.1328  2p   -706.7793

       N       E                     dE             d eps       ncg     rms          rms(c)
DAV:  38    -0.104955195258E+04    0.58655E-04   -0.81788E-05 10050   0.693E-02    0.135E-01
DAV:  39    -0.104955195604E+04   -0.34558E-05   -0.25421E-05  7826   0.585E-02
   1 F= -.10495520E+04 E0= -.10495313E+04  d E =-.412230E-01  mag=    96.0000
```

VASP's list of core levels for the supercell without the hole has it at -706.7793 eV. So the hole adds (-1049.531) − (-602.520) + (-706.779) + 0.488 = -1153.302 eV to the level's depth.

A hole in Ni1's 2p shell, on a 3×3×3 mesh, with a net moment of 96 μB before it. The atom's own moment goes from 1.75 to 0.96 μB. The net moment is held, since making a hole flips no spin. The settings with the hole are below, and then the last cycles without it and with it.

```
ENCUT = 450
LREAL = Auto
NBANDS = 345
ISMEAR = 0
SIGMA = 0.1
ISPIN = 2
LDAU = True
LDAUL = -1 2 2 2
LDAUU = 0.0 2.8 2.4 2.4
METAGGA = R2SCAN
ICORELEVEL = 2
CLNT = 3
CLN = 2
CLL = 1
CLZ = 1
NELECT = 592.0
NUPDOWN = 96

       N       E                     dE             d eps       ncg     rms          rms(c)
DAV:  26    -0.602520701728E+03   -0.62049E-04   -0.47414E-04 10896   0.108E-01    0.760E-03
DAV:  27    -0.602520728309E+03   -0.26582E-04   -0.27066E-04 10672   0.931E-02
   1 F= -.60252073E+03 E0= -.60252073E+03  d E =-.102456E-13  mag=    95.9996
the core state eigenenergies are
  49-  1s  -8257.3013  2s   -987.0251  2p   -850.9869

       N       E                     dE             d eps       ncg     rms          rms(c)
DAV:  20    -0.117331413341E+04   -0.37440E-04   -0.61086E-04 15000   0.684E-01    0.806E-02
DAV:  21    -0.117331413737E+04   -0.39621E-05   -0.37892E-04 13992   0.261E-01
   1 F= -.11733141E+04 E0= -.11733138E+04  d E =-.635385E-03  mag=    96.0000
```

VASP's list of core levels for the supercell without the hole has it at -850.9869 eV. So the hole adds (-1173.314) − (-602.521) + (-850.987) + 0.488 = -1421.292 eV to the level's depth.

| Site | Depth (eV) | Hole taken from | What it adds (eV) | Sum (eV) |
| --- | --- | --- | --- | --- |
| O1 | 517.838 | O1 | -645.240 | -127.402 |
| O2 | 518.115 | O2 | -645.218 | -127.104 |
| Fe1 | 711.717 | Fe1 | -1152.680 | -440.963 |
| Fe2 | 711.752 | Fe2 | -1153.302 | -441.551 |
| Ni1 | 855.894 | Ni1 | -1421.292 | -565.397 |

### Cu2O, a competing phase

Within 0.02 Å its space group is Pn-3m, and its cell of 6 atoms has these vectors in Å, which fix x, y and z: a₁ = (4.2335, 0.0000, 0.0000); a₂ = (0.0000, 4.2335, 0.0000); a₃ = (0.0000, 0.0000, 4.2335). Each atom's number in VASP's tables for this cell (a supercell has its own), its site and its fractional coordinates are:

```
  1 O1    0.00000 0.00000 0.00000
  2 O1    0.50000 0.50000 0.50000
  3 Cu1   0.75000 0.75000 0.25000
  4 Cu1   0.25000 0.75000 0.75000
  5 Cu1   0.75000 0.25000 0.75000
  6 Cu1   0.25000 0.25000 0.25000
```

| Site | Atoms in the cell | Neighbours (within 1.2 times either atom's nearest, as they are or scaled by covalent radii, with no atom but hydrogen between; a cation among anions lists only those) |
| --- | --- | --- |
| O1 | 2 | 4 Cu at 1.83 Å |
| Cu1 | 4 | 2 O at 1.83 Å |

The ground state in r²SCAN, on a 6×6×6 mesh, where the highest filled level is at 3.7351 and the lowest empty one at 4.5436 eV. Its core levels, by atom, are:

```
       N       E                     dE             d eps       ncg     rms          rms(c)
DAV:  10    -0.584196762761E+02    0.99929E-06   -0.20944E-07  1184   0.406E-03
   1 F= -.58419676E+02 E0= -.58419676E+02  d E =-.176961E-31

the core state eigenenergies are
   1-  1s   -516.6768
   2-  1s   -516.6768
   3-  1s  -8905.7702  2s  -1076.1798  2p   -931.8305  3s   -116.2373  3p    -72.8571
   4-  1s  -8905.7702  2s  -1076.1798  2p   -931.8305  3s   -116.2373  3p    -72.8571
   5-  1s  -8905.7702  2s  -1076.1798  2p   -931.8305  3s   -116.2373  3p    -72.8571
   6-  1s  -8905.7702  2s  -1076.1798  2p   -931.8305  3s   -116.2373  3p    -72.8571
```

The ground state in LAK, on a 6×6×6 mesh, where the highest filled level is at 4.1448 and the lowest empty one at 5.1297 eV. Its core levels, by atom, are:

```
       N       E                     dE             d eps       ncg     rms          rms(c)
DAV:  11     0.323221254445E+02    0.11215E-05   -0.67992E-08  1184   0.280E-03
   1 F= 0.32322125E+02 E0= 0.32322125E+02  d E =-.737540E-28

the core state eigenenergies are
   1-  1s   -516.8631
   2-  1s   -516.8631
   3-  1s  -8916.6125  2s  -1081.0088  2p   -937.3730  3s   -118.4463  3p    -74.6945
   4-  1s  -8916.6125  2s  -1081.0088  2p   -937.3730  3s   -118.4463  3p    -74.6945
   5-  1s  -8916.6125  2s  -1081.0088  2p   -937.3730  3s   -118.4463  3p    -74.6945
   6-  1s  -8916.6125  2s  -1081.0088  2p   -937.3730  3s   -118.4463  3p    -74.6945
```

A level's depth is the highest filled level less its own energy:

| Site | Shell | Depth in r²SCAN (eV) | Depth in LAK (eV) |
| --- | --- | --- | --- |
| O1 | 1s | 520.412 | 521.008 |
| Cu1 | 2p | 935.566 | 941.518 |

Its holes are made in a supercell of 48 atoms, in which a hole's images lie at least 8.5 Å away. The electron leaves the cell, whose charge a uniform background cancels.

The charge's images are screened by the electrons' permittivity, which r²SCAN gives, for independent particles and at zero frequency, as:

```
  frequency dependent      REAL DIELECTRIC FUNCTION (independent particle, no local field effects) density-density
     E(ev)        X           Y           Z          XY          YZ          ZX
  --------------------------------------------------------------------------------------------------------------
    0.000000    8.352149    8.352149    8.352149   -0.000000   -0.000000   -0.000000
```

With it, Ewald's sum for a point charge in this supercell gives 0.293 eV, which the images have taken off the hole's energy and is added back.

A hole in O1's 1s shell, on a 3×3×3 mesh. The settings with the hole are below, and then the last cycles without it and with it.

```
ENCUT = 450
LREAL = Auto
NBANDS = 232
ISMEAR = 0
SIGMA = 0.03
METAGGA = R2SCAN
ICORELEVEL = 2
CLNT = 1
CLN = 1
CLL = 0
CLZ = 1
NELECT = 448.0

       N       E                     dE             d eps       ncg     rms          rms(c)
DAV:  11    -0.465574831507E+03    0.38940E-04   -0.90178E-04  6424   0.245E-01    0.310E-02
DAV:  12    -0.465574832184E+03   -0.67698E-06   -0.29403E-04  4592   0.160E-01
   1 F= -.46557483E+03 E0= -.46557483E+03  d E =-.188016E-19
the core state eigenenergies are
   1-  1s   -515.7066

       N       E                     dE             d eps       ncg     rms          rms(c)
DAV:  16    -0.595927717161E+03   -0.17977E-04   -0.60012E-04  5776   0.222E-01    0.333E-02
DAV:  17    -0.595927732154E+03   -0.14992E-04   -0.15118E-04  2904   0.161E-01
   1 F= -.59592773E+03 E0= -.59592773E+03  d E =-.446945E-13
```

VASP's list of core levels for the supercell without the hole has it at -515.7066 eV. So the hole adds (-595.928) − (-465.575) + (-515.707) + 0.293 = -645.767 eV to the level's depth.

A hole in Cu1's 2p shell, on a 3×3×3 mesh. The settings with the hole are below, and then the last cycles without it and with it.

```
ENCUT = 450
LREAL = Auto
NBANDS = 232
ISMEAR = 0
SIGMA = 0.03
METAGGA = R2SCAN
ICORELEVEL = 2
CLNT = 2
CLN = 2
CLL = 1
CLZ = 1
NELECT = 448.0

       N       E                     dE             d eps       ncg     rms          rms(c)
DAV:  10    -0.465651860467E+03   -0.87941E-04   -0.10706E-03  9680   0.316E-01    0.431E-02
DAV:  11    -0.465651883266E+03   -0.22798E-04   -0.27366E-04  5784   0.169E-01
   1 F= -.46565188E+03 E0= -.46565188E+03  d E =-.146870E-18
the core state eigenenergies are
  17-  1s  -8904.7318  2s  -1075.1422  2p   -930.7927  3s   -115.2017  3p    -71.8215

       N       E                     dE             d eps       ncg     rms          rms(c)
DAV:  14    -0.737324011611E+03   -0.22212E-03   -0.11964E-03  8352   0.150E-01    0.197E-01
DAV:  15    -0.737323992003E+03    0.19608E-04   -0.16900E-04  4200   0.127E-01
   1 F= -.73732399E+03 E0= -.73732399E+03  d E =-.700657E-23
```

VASP's list of core levels for the supercell without the hole has it at -930.7927 eV. So the hole adds (-737.324) − (-465.652) + (-930.793) + 0.293 = -1202.172 eV to the level's depth.

| Site | Depth (eV) | Hole taken from | What it adds (eV) | Sum (eV) |
| --- | --- | --- | --- | --- |
| O1 | 520.412 | O1 | -645.767 | -125.355 |
| Cu1 | 935.566 | Cu1 | -1202.172 | -266.606 |

### NiO, a competing phase

Within 0.02 Å its space group is Fm-3m, and its cell of 2 atoms has these vectors in Å, which fix x, y and z: a₁ = (0.0000, 2.0889, 2.0889); a₂ = (2.0889, 0.0000, 2.0889); a₃ = (2.0889, 2.0889, 0.0000). Each atom's number in VASP's tables for this cell (a supercell has its own), its site and its fractional coordinates are:

```
  1 O1    0.00000 0.00000 0.00000
  2 Ni1   0.50000 0.50000 0.50000
```

| Site | Atoms in the cell | Neighbours (within 1.2 times either atom's nearest, as they are or scaled by covalent radii, with no atom but hydrogen between; a cation among anions lists only those) |
| --- | --- | --- |
| O1 | 1 | 6 Ni at 2.09 Å |
| Ni1 | 1 | 6 O at 2.09 Å |

The ground state in r²SCAN+U, on a 10×10×10 mesh, where the highest filled level is at 6.8732 and the lowest empty one at 9.0735 eV. Its core levels, by atom, are:

```
       N       E                     dE             d eps       ncg     rms          rms(c)
DAV:  20    -0.202859681102E+02   -0.28126E-07   -0.73260E-08  2728   0.607E-03
   1 F= -.20285968E+02 E0= -.20285968E+02  d E =-.682703E-50  mag=     2.0000

the core state eigenenergies are
   1-  1s   -511.4726
   2-  1s  -8256.0289  2s   -985.6945  2p   -849.6636
```

The ground state in LAK+U, on a 10×10×10 mesh, where the highest filled level is at 7.1384 and the lowest empty one at 9.7674 eV. Its core levels, by atom, are:

```
       N       E                     dE             d eps       ncg     rms          rms(c)
DAV:  20     0.123197956304E+01    0.18557E-07   -0.81628E-08  3256   0.883E-03
   1 F= 0.12319796E+01 E0= 0.12319796E+01  d E =-.493227E-87  mag=     2.0000

the core state eigenenergies are
   1-  1s   -511.7348
   2-  1s  -8266.8787  2s   -990.7097  2p   -855.3543
```

A level's depth is the highest filled level less its own energy:

| Site | Shell | Depth in r²SCAN (eV) | Depth in LAK (eV) |
| --- | --- | --- | --- |
| O1 | 1s | 518.346 | 518.873 |
| Ni1 | 2p | 856.537 | 862.493 |

Its holes are made in a supercell of 54 atoms, in which a hole's images lie at least 8.9 Å away. The electron leaves the cell, whose charge a uniform background cancels.

The charge's images are screened by the electrons' permittivity, which r²SCAN gives, for independent particles and at zero frequency, as:

```
  frequency dependent      REAL DIELECTRIC FUNCTION (independent particle, no local field effects) density-density
     E(ev)        X           Y           Z          XY          YZ          ZX
  --------------------------------------------------------------------------------------------------------------
    0.000000    4.851625    4.851625    4.851625    0.000000    0.000000    0.000000
```

With it, Ewald's sum for a point charge in this supercell gives 0.543 eV, which the images have taken off the hole's energy and is added back.

A hole in O1's 1s shell, on a 4×3×3 mesh, with a net moment of 54 μB before it. The net moment is held, since making a hole flips no spin. The settings with the hole are below, and then the last cycles without it and with it.

```
ENCUT = 450
LREAL = Auto
NBANDS = 360
ISMEAR = 0
SIGMA = 0.03
ISPIN = 2
LDAU = True
LDAUL = -1 -1 2
LDAUU = 0.0 0.0 2.4
METAGGA = R2SCAN
ICORELEVEL = 2
CLNT = 1
CLN = 1
CLL = 0
CLZ = 1
NELECT = 648.0
NUPDOWN = 54

       N       E                     dE             d eps       ncg     rms          rms(c)
DAV:  19    -0.547210068956E+03    0.38332E-05   -0.94505E-04 35226   0.226E-01    0.202E-02
DAV:  20    -0.547210068287E+03    0.66822E-06   -0.43230E-05 16812   0.104E-01
   1 F= -.54721007E+03 E0= -.54721007E+03  d E =-.503055E-86  mag=    54.0000
the core state eigenenergies are
   1-  1s   -512.2176

       N       E                     dE             d eps       ncg     rms          rms(c)
DAV:  14    -0.680721578931E+03   -0.62325E-04   -0.92831E-04 23814   0.162E-01    0.493E-02
DAV:  15    -0.680721541044E+03    0.37887E-04   -0.17737E-04 17973   0.178E-01
   1 F= -.68072154E+03 E0= -.68072154E+03  d E =-.357189E-11  mag=    54.0000
```

VASP's list of core levels for the supercell without the hole has it at -512.2176 eV. So the hole adds (-680.722) − (-547.210) + (-512.218) + 0.543 = -645.186 eV to the level's depth.

A hole in Ni1's 2p shell, on a 4×3×3 mesh, with a net moment of 54 μB before it. The atom's own moment goes from 1.73 to 0.87 μB. The net moment is held, since making a hole flips no spin. The settings with the hole are below, and then the last cycles without it and with it.

```
ENCUT = 450
LREAL = Auto
NBANDS = 360
ISMEAR = 0
SIGMA = 0.1
ISPIN = 2
LDAU = True
LDAUL = -1 2 2
LDAUU = 0.0 2.4 2.4
METAGGA = R2SCAN
ICORELEVEL = 2
CLNT = 2
CLN = 2
CLL = 1
CLZ = 1
NELECT = 648.0
NUPDOWN = 54

       N       E                     dE             d eps       ncg     rms          rms(c)
DAV:  17    -0.547216742148E+03    0.13117E-03   -0.12281E-03 35200   0.395E-01    0.300E-02
DAV:  18    -0.547216735113E+03    0.70346E-05   -0.31643E-04 21776   0.183E-01
   1 F= -.54721674E+03 E0= -.54721674E+03  d E =-.834164E-13  mag=    53.9999
the core state eigenenergies are
  28-  1s  -8256.5855  2s   -986.2769  2p   -850.2417

       N       E                     dE             d eps       ncg     rms          rms(c)
DAV:  29    -0.111892547233E+04   -0.13856E-03   -0.15609E-03 36776   0.323E-01    0.536E-02
DAV:  30    -0.111892549327E+04   -0.20931E-04   -0.42854E-05 14632   0.111E-01
   1 F= -.11189255E+04 E0= -.11189251E+04  d E =-.745823E-03  mag=    54.0000
```

VASP's list of core levels for the supercell without the hole has it at -850.2417 eV. So the hole adds (-1118.925) − (-547.217) + (-850.242) + 0.543 = -1421.407 eV to the level's depth.

| Site | Depth (eV) | Hole taken from | What it adds (eV) | Sum (eV) |
| --- | --- | --- | --- | --- |
| O1 | 518.346 | O1 | -645.186 | -126.840 |
| Ni1 | 856.537 | Ni1 | -1421.407 | -564.870 |

### Shifts

The mean of Fe's sums in F1-4, weighted by atoms, is -442.404 eV. So Fe1's line lies at -442.207 − (-442.404) = +0.20 eV from it. The column without the hole is the same difference of the depths alone, and the error bar is how much that changes in LAK.

| Element | Reference | Mean of its sums (eV) |
| --- | --- | --- |
| Fe | F1-4 itself, for want of another | -442.404 |
| Ni | F1-4 itself, for want of another | -565.860 |
| Cu | F1-4 itself, for want of another | -267.329 |

| Line | Phase | Site | Atoms | Reference | Shift (eV) | That shell's level, without the hole (eV) | Own hole |
| --- | --- | --- | --- | --- | --- | --- | --- |
| Fe 2p | F1-4 | Fe1 | 2 | F1-4's own mean | +0.20 ± 0.01 | +0.20 | yes |
| Fe 2p | F1-4 | Fe2 | 2 | F1-4's own mean | +0.18 ± 0.01 | +0.18 | no |
| Fe 2p | F1-4 | Fe3 | 2 | F1-4's own mean | -0.19 ± 0.01 | -0.19 | no |
| Fe 2p | F1-4 | Fe4 | 1 | F1-4's own mean | -0.19 ± 0.01 | -0.19 | no |
| Fe 2p | F1-4 | Fe5 | 1 | F1-4's own mean | -0.19 ± 0.01 | -0.19 | no |
| Ni 2p | F1-4 | Ni1 | 2 | F1-4's own mean | +0.34 ± 0.03 | +0.25 | no |
| Ni 2p | F1-4 | Ni2 | 2 | F1-4's own mean | -0.18 ± 0.03 | -0.27 | no |
| Ni 2p | F1-4 | Ni3 | 2 | F1-4's own mean | -0.15 ± 0.03 | -0.24 | no |
| Ni 2p | F1-4 | Ni4 | 1 | F1-4's own mean | +0.18 ± 0.01 | +0.09 | yes |
| Ni 2p | F1-4 | Ni5 | 1 | F1-4's own mean | -0.20 ± 0.05 | +0.42 | yes |
| Cu 2p | F1-4 | Cu1 | 2 | F1-4's own mean | -0.01 ± <0.01 | -0.01 | no |
| Cu 2p | F1-4 | Cu2 | 2 | F1-4's own mean | +0.01 ± <0.01 | +0.01 | no |
| Cu 2p | F1-4 | Cu3 | 2 | F1-4's own mean | +0.01 ± <0.01 | +0.01 | no |
| Cu 2p | F1-4 | Cu4 | 2 | F1-4's own mean | -0.01 ± <0.01 | -0.01 | yes |

Where a hole closes the gap in one of two crystals that are compared, that crystal's correction for images is added to the ± of that line's shifts and spacings, and where it does in both, the difference between their corrections is.

The spacing of two elements' lines needs no valence top, and no correction for images while both holes stay compact, so its change from a competing phase is the surer mark. Its error bar is how much the same change, taken from the depths alone, differs in LAK.

| Lines | Phase | Competing phase | Difference of the mean sums (eV) | The same in the competing phase (eV) | Change (eV) |
| --- | --- | --- | --- | --- | --- |
| Ni 2p − Fe 2p | F1-4 | Fe2NiO4 | -123.457 | -124.141 | +0.68 ± 0.55 |
| Ni 2p − Fe 2p | F1-1 | Fe2NiO4 | -123.234 | -124.141 | +0.91 ± 0.56 |

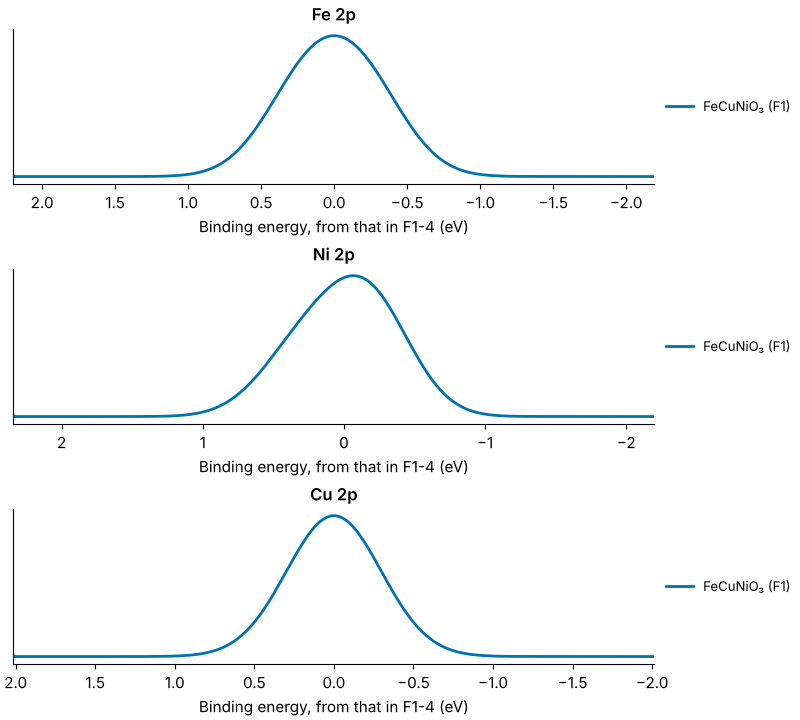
The core-level photoemission lines of FeCuNiO3 (F1), with a core hole, in r²SCAN+U. Each panel's zero is the crystal's own mean line. Lines are drawn 0.7 eV wide, without spin–orbit partners or satellites.

In a crystal with no correction for images nothing is added, so there ± leaves out the doubt from a hole that closes the gap, which can far exceed it.


Each is the whole time from the start to the converged result. Like runs can differ several times over from one machine to another.

```
```

## Valence photoemission of FeCuNiO3, polymorph F1

An X-ray ejects a valence electron from close to a nucleus, where its orbital is much as in the free atom. So the spectrum is the density of filled states, with each element's s, p, d and f parts weighted by that atomic shell's cross-section: I(E) = Σ (σ/s) × D(E), with s the share that is explained below. The weights fall at different rates as the photons harden, so two photon energies tell the orbitals apart.

The states are from r²SCAN+U, at a cutoff of 500 eV, on the structure that r²SCAN+rVV10 relaxed, and are repeated in LAK, a meta-GGA of another design, for an error bar. Their energies are Kohn–Sham levels, which put localised bands at too small a binding energy. Spin–orbit splitting, satellites, lifetimes and the angle of emission are left out. Spectra are broadened to 0.6 eV at half height.

A cross-section is for a whole electron, while D(E) counts only the part of each state that lies inside the atoms' spheres. So each cross-section is divided by the share of the free atom's orbital that lies inside the same sphere. That is rough where the share is small, as for a cation's empty outer shells.

Nothing bound by more than 34 eV is shown.

Orderings of polymorph F1: F1-4, C2, 48 atoms, standing for orderings with 65% of the polymorph's weight at 300 K; F1-1, P21/m, 24 atoms, standing for orderings with 25% of the polymorph's weight at 300 K.

Spins in F1-4 are parallel (ferromagnetic), as relaxed, which need not be the lowest order; in F1-1 are collinear and opposed, the lowest order found in this cell; in Fe2NiO4 are parallel (ferromagnetic), as relaxed, which need not be the lowest order; in NiO are parallel (ferromagnetic), as relaxed, which need not be the lowest order. The atoms of F1-1 stay where they were relaxed with parallel spins, and ± leaves out relaxing them again. U − J is 2.8 eV on Fe (set by HSE06's moment) and 2.4 eV on Ni (set by HSE06's moment), in r²SCAN and LAK alike. The orbitals' filling isn't controlled, so a shell that can be filled in several ways need not be in the lowest, or in the same one in every run.

For reference, Fe2NiO4, Cu2O and NiO are relaxed in the same way and put through the same calculation. They made up the lowest mixture of competing phases at 0 K in the learned potential of the structure search. DFT may favour another mixture, so a sample that split could hold other phases, with other spectra.

The cross-sections are calculated for free atoms in their ground configurations, in the Hartree–Fock–Slater model, without relativity. For each electron of a shell l they are σ = (4π²αω/3)[l R(l − 1)² + (l + 1) R(l + 1)²]/(2l + 1), with R the radial dipole integral to the continuum. Each orbital is given the cross-section of the element's outermost shell of that kind. Where the filled s or p shell beneath is in the valence too, states within 6 eV of that deep band's peak are given the deep shell's cross-section instead. A d or f part with no such shell in the valence is mostly the neighbours' tails, and gets no weight.

| Shell | Level in the free atom (eV) | Barns per electron at 1.5 keV | Barns per electron at 6 keV | Radius set for the sphere (Å) | Share inside it |
| --- | --- | --- | --- | --- | --- |
| O 2s | -29.2 | 934 | 18.3 | 0.85 | 0.85 |
| O 2p | -14.2 | 63.5 | 0.31 | 0.85 | 0.778 |
| Fe 4s | -7.4 | 330 | 16.4 | 1.32 | 0.387 |
| Fe 4p | -3.6 | 87.4 | 1.55 | 1.32 | 0.124 |
| Fe 3d | -13.1 | 379 | 1.48 | 1.32 | 0.974 |
| Ni 4s | -7.9 | 370 | 19.3 | 1.24 | 0.391 |
| Ni 4p | -3.7 | 98.6 | 1.93 | 1.24 | 0.119 |
| Ni 3d | -15.2 | 661 | 2.87 | 1.24 | 0.979 |
| Cu 4s | -6.9 | 288 | 15.4 | 1.32 | 0.382 |
| Cu 4p | -3.4 | 62.2 | 1.28 | 1.32 | 0.0978 |
| Cu 3d | -10.2 | 784 | 3.57 | 1.32 | 0.975 |

### FeCuNiO3, polymorph F1, ordering F1-4

In r²SCAN+U, on a 5×5×2 mesh, the highest filled level is at 5.9081 eV. The settings and the last cycles are below, and then, as a sample of VASP's projections, those of the highest filled band of spin up at the first k-point. The atoms are 24 O, 8 Fe, 8 Ni, 8 Cu, in that order.

```
ENCUT = 500
ISMEAR = 0
SIGMA = 0.03
ISPIN = 2
LDAU = True
LDAUL = -1 2 2 -1
LDAUU = 0.0 2.8 2.4 0.0
METAGGA = R2SCAN
LORBIT = 1
RWIGS = 0.85 1.32 1.24 1.32

       N       E                     dE             d eps       ncg     rms          rms(c)
DAV:  23    -0.500356364744E+03   -0.95288E-04   -0.91361E-04 50624   0.253E-01    0.445E-02
DAV:  24    -0.500356370705E+03   -0.59614E-05   -0.35073E-05 23560   0.205E-01
   1 F= -.50035637E+03 E0= -.50035637E+03  d E =-.669475E-11  mag=    55.9989

band   280 # energy    5.90669793 # occ.  1.00000000
ion      s     py     pz     px    dxy    dyz    dz2    dxz  x2-y2  fy3x2   fxyz   fyz2    fz3   fxz2   fzx2    fx3    tot
    1  0.000  0.000  0.000  0.000  0.000  0.000  0.000  0.000  0.000  0.000  0.000  0.000  0.000  0.000  0.000  0.000  0.001
    2  0.000  0.000  0.013  0.000  0.000  0.000  0.000  0.000  0.000  0.000  0.000  0.000  0.000  0.000  0.000  0.000  0.013
    3  0.000  0.000  0.000  0.000  0.000  0.000  0.000  0.000  0.000  0.000  0.000  0.000  0.000  0.000  0.000  0.000  0.000
    4  0.000  0.000  0.002  0.000  0.000  0.000  0.000  0.000  0.000  0.000  0.000  0.000  0.000  0.000  0.000  0.000  0.002
    5  0.000  0.000  0.020  0.000  0.000  0.000  0.000  0.000  0.000  0.000  0.000  0.000  0.000  0.000  0.000  0.000  0.020
    6  0.000  0.000  0.000  0.000  0.000  0.000  0.000  0.000  0.000  0.000  0.000  0.000  0.000  0.000  0.000  0.000  0.000
    7  0.000  0.000  0.000  0.000  0.000  0.000  0.000  0.000  0.000  0.000  0.000  0.000  0.000  0.000  0.000  0.000  0.001
    8  0.000  0.000  0.000  0.000  0.000  0.000  0.000  0.000  0.000  0.000  0.000  0.000  0.000  0.000  0.000  0.000  0.000
    9  0.000  0.000  0.013  0.000  0.000  0.000  0.000  0.000  0.000  0.000  0.000  0.000  0.000  0.000  0.000  0.000  0.013
   10  0.000  0.000  0.000  0.000  0.000  0.000  0.000  0.000  0.000  0.000  0.000  0.000  0.000  0.000  0.000  0.000  0.001
   11  0.000  0.000  0.000  0.000  0.000  0.000  0.000  0.000  0.000  0.000  0.000  0.000  0.000  0.000  0.000  0.000  0.000
   12  0.000  0.000  0.020  0.000  0.000  0.000  0.000  0.000  0.000  0.000  0.000  0.000  0.000  0.000  0.000  0.000  0.020
   13  0.000  0.000  0.002  0.000  0.000  0.000  0.000  0.000  0.000  0.000  0.000  0.000  0.000  0.000  0.000  0.000  0.002
   14  0.000  0.000  0.002  0.000  0.000  0.000  0.000  0.000  0.000  0.000  0.000  0.000  0.000  0.000  0.000  0.000  0.002
   15  0.000  0.000  0.002  0.000  0.000  0.000  0.000  0.000  0.000  0.000  0.000  0.000  0.000  0.000  0.000  0.000  0.002
   16  0.000  0.000  0.002  0.000  0.000  0.000  0.000  0.000  0.000  0.000  0.000  0.000  0.000  0.000  0.000  0.000  0.002
   17  0.000  0.000  0.004  0.000  0.000  0.000  0.000  0.000  0.000  0.000  0.000  0.000  0.000  0.000  0.000  0.000  0.004
   18  0.000  0.000  0.004  0.000  0.000  0.000  0.000  0.000  0.000  0.000  0.000  0.000  0.000  0.000  0.000  0.000  0.004
   19  0.000  0.000  0.002  0.000  0.000  0.000  0.000  0.000  0.000  0.000  0.000  0.000  0.000  0.000  0.000  0.000  0.002
   20  0.000  0.000  0.007  0.000  0.000  0.000  0.000  0.000  0.000  0.000  0.000  0.000  0.000  0.000  0.000  0.000  0.007
   21  0.000  0.000  0.007  0.000  0.000  0.000  0.000  0.000  0.000  0.000  0.000  0.000  0.000  0.000  0.000  0.000  0.007
   22  0.000  0.000  0.000  0.000  0.000  0.000  0.000  0.000  0.000  0.000  0.000  0.000  0.000  0.000  0.000  0.000  0.001
   23  0.000  0.000  0.007  0.000  0.000  0.000  0.000  0.000  0.000  0.000  0.000  0.000  0.000  0.000  0.000  0.000  0.008
   24  0.000  0.000  0.008  0.000  0.000  0.000  0.000  0.000  0.000  0.000  0.000  0.000  0.000  0.000  0.000  0.000  0.008
   25  0.000  0.000  0.000  0.000  0.000  0.000  0.000  0.000  0.000  0.000  0.000  0.000  0.000  0.000  0.000  0.000  0.001
   26  0.000  0.000  0.000  0.000  0.000  0.000  0.000  0.000  0.000  0.000  0.000  0.000  0.000  0.000  0.000  0.000  0.001
   27  0.000  0.000  0.000  0.000  0.001  0.000  0.000  0.000  0.002  0.000  0.000  0.000  0.000  0.000  0.000  0.000  0.004
   28  0.000  0.000  0.000  0.000  0.000  0.000  0.000  0.000  0.000  0.000  0.000  0.000  0.000  0.000  0.000  0.000  0.001
   29  0.000  0.000  0.000  0.000  0.000  0.001  0.000  0.000  0.004  0.000  0.000  0.000  0.000  0.000  0.000  0.000  0.005
   30  0.000  0.000  0.000  0.000  0.000  0.000  0.000  0.000  0.000  0.000  0.000  0.000  0.000  0.000  0.000  0.000  0.001
   31  0.000  0.000  0.000  0.000  0.000  0.000  0.001  0.000  0.001  0.000  0.000  0.000  0.000  0.000  0.000  0.000  0.002
   32  0.000  0.000  0.000  0.000  0.001  0.000  0.000  0.000  0.002  0.000  0.000  0.000  0.000  0.000  0.000  0.000  0.004
   33  0.000  0.000  0.000  0.000  0.000  0.000  0.000  0.000  0.000  0.000  0.000  0.000  0.000  0.000  0.000  0.000  0.001
   34  0.000  0.000  0.000  0.000  0.000  0.000  0.000  0.000  0.002  0.000  0.000  0.000  0.000  0.000  0.000  0.000  0.002
   35  0.000  0.000  0.000  0.000  0.000  0.000  0.000  0.000  0.000  0.000  0.000  0.000  0.000  0.000  0.000  0.000  0.001
   36  0.000  0.000  0.000  0.000  0.000  0.000  0.000  0.000  0.002  0.000  0.000  0.000  0.000  0.000  0.000  0.000  0.002
   37  0.000  0.000  0.000  0.000  0.000  0.000  0.000  0.000  0.000  0.000  0.000  0.000  0.000  0.000  0.000  0.000  0.001
   38  0.000  0.000  0.000  0.000  0.000  0.000  0.000  0.000  0.001  0.000  0.000  0.000  0.000  0.000  0.000  0.000  0.002
   39  0.000  0.000  0.000  0.000  0.000  0.000  0.000  0.000  0.002  0.000  0.000  0.000  0.000  0.000  0.000  0.000  0.002
   40  0.000  0.000  0.000  0.000  0.000  0.000  0.000  0.000  0.000  0.000  0.000  0.000  0.000  0.000  0.000  0.000  0.000
   41  0.026  0.000  0.000  0.000  0.001  0.000  0.172  0.000  0.004  0.000  0.000  0.000  0.000  0.000  0.000  0.000  0.203
   42  0.000  0.000  0.000  0.000  0.001  0.000  0.001  0.000  0.022  0.000  0.000  0.000  0.000  0.000  0.000  0.000  0.024
   43  0.000  0.000  0.000  0.000  0.001  0.000  0.001  0.000  0.022  0.000  0.000  0.000  0.000  0.000  0.000  0.000  0.024
   44  0.026  0.000  0.000  0.000  0.001  0.000  0.176  0.000  0.004  0.000  0.000  0.000  0.000  0.000  0.000  0.000  0.207
   45  0.004  0.000  0.000  0.000  0.006  0.000  0.027  0.000  0.013  0.000  0.000  0.000  0.000  0.000  0.000  0.000  0.050
   46  0.004  0.000  0.000  0.000  0.006  0.000  0.026  0.000  0.014  0.000  0.000  0.000  0.000  0.000  0.000  0.000  0.050
   47  0.012  0.000  0.000  0.000  0.007  0.000  0.079  0.000  0.009  0.000  0.000  0.000  0.000  0.000  0.000  0.000  0.107
   48  0.012  0.000  0.000  0.000  0.007  0.000  0.082  0.000  0.009  0.000  0.000  0.000  0.000  0.000  0.000  0.000  0.110
tot    0.086  0.006  0.114  0.002  0.032  0.006  0.567  0.001  0.114  0.000  0.000  0.000  0.000  0.000  0.000  0.000  0.927
```

In LAK+U, on a 5×5×2 mesh, the highest filled level is at 6.3358 eV. The settings and the last cycles are below, and then, as a sample of VASP's projections, those of the highest filled band of spin up at the first k-point. The atoms are 24 O, 8 Fe, 8 Ni, 8 Cu, in that order.

```
ENCUT = 500
ISMEAR = 0
SIGMA = 0.03
ISPIN = 2
LDAU = True
LDAUL = -1 2 2 -1
LDAUU = 0.0 2.8 2.4 0.0
METAGGA = LAK
LORBIT = 1
RWIGS = 0.85 1.32 1.24 1.32

       N       E                     dE             d eps       ncg     rms          rms(c)
DAV:  23     0.272064401684E+01    0.74715E-04   -0.16331E-03 55416   0.372E-01    0.581E-02
DAV:  24     0.272065069902E+01    0.66822E-05   -0.20773E-04 35784   0.279E-01
   1 F= 0.27206507E+01 E0= 0.27206507E+01  d E =-.104566E-18  mag=    55.9969

band   280 # energy    6.33329869 # occ.  1.00000000
ion      s     py     pz     px    dxy    dyz    dz2    dxz  x2-y2  fy3x2   fxyz   fyz2    fz3   fxz2   fzx2    fx3    tot
    1  0.000  0.000  0.000  0.000  0.000  0.000  0.000  0.000  0.000  0.000  0.000  0.000  0.000  0.000  0.000  0.000  0.000
    2  0.000  0.000  0.012  0.000  0.000  0.000  0.000  0.000  0.000  0.000  0.000  0.000  0.000  0.000  0.000  0.000  0.012
    3  0.000  0.000  0.000  0.000  0.000  0.000  0.000  0.000  0.000  0.000  0.000  0.000  0.000  0.000  0.000  0.000  0.000
    4  0.000  0.000  0.001  0.000  0.000  0.000  0.000  0.000  0.000  0.000  0.000  0.000  0.000  0.000  0.000  0.000  0.001
    5  0.000  0.000  0.018  0.000  0.000  0.000  0.000  0.000  0.000  0.000  0.000  0.000  0.000  0.000  0.000  0.000  0.018
    6  0.000  0.000  0.000  0.000  0.000  0.000  0.000  0.000  0.000  0.000  0.000  0.000  0.000  0.000  0.000  0.000  0.000
    7  0.000  0.000  0.000  0.000  0.000  0.000  0.000  0.000  0.000  0.000  0.000  0.000  0.000  0.000  0.000  0.000  0.001
    8  0.000  0.000  0.000  0.000  0.000  0.000  0.000  0.000  0.000  0.000  0.000  0.000  0.000  0.000  0.000  0.000  0.000
    9  0.000  0.000  0.013  0.000  0.000  0.000  0.000  0.000  0.000  0.000  0.000  0.000  0.000  0.000  0.000  0.000  0.013
   10  0.000  0.000  0.000  0.000  0.000  0.000  0.000  0.000  0.000  0.000  0.000  0.000  0.000  0.000  0.000  0.000  0.001
   11  0.000  0.000  0.000  0.000  0.000  0.000  0.000  0.000  0.000  0.000  0.000  0.000  0.000  0.000  0.000  0.000  0.000
   12  0.000  0.000  0.018  0.000  0.000  0.000  0.000  0.000  0.000  0.000  0.000  0.000  0.000  0.000  0.000  0.000  0.019
   13  0.000  0.000  0.001  0.000  0.000  0.000  0.000  0.000  0.000  0.000  0.000  0.000  0.000  0.000  0.000  0.000  0.001
   14  0.000  0.000  0.001  0.000  0.000  0.000  0.000  0.000  0.000  0.000  0.000  0.000  0.000  0.000  0.000  0.000  0.001
   15  0.000  0.000  0.001  0.000  0.000  0.000  0.000  0.000  0.000  0.000  0.000  0.000  0.000  0.000  0.000  0.000  0.001
   16  0.000  0.000  0.001  0.000  0.000  0.000  0.000  0.000  0.000  0.000  0.000  0.000  0.000  0.000  0.000  0.000  0.001
   17  0.000  0.000  0.003  0.000  0.000  0.000  0.000  0.000  0.000  0.000  0.000  0.000  0.000  0.000  0.000  0.000  0.003
   18  0.000  0.000  0.003  0.000  0.000  0.000  0.000  0.000  0.000  0.000  0.000  0.000  0.000  0.000  0.000  0.000  0.003
   19  0.000  0.000  0.001  0.000  0.000  0.000  0.000  0.000  0.000  0.000  0.000  0.000  0.000  0.000  0.000  0.000  0.001
   20  0.000  0.000  0.006  0.000  0.000  0.000  0.000  0.000  0.000  0.000  0.000  0.000  0.000  0.000  0.000  0.000  0.006
   21  0.000  0.000  0.007  0.000  0.000  0.000  0.000  0.000  0.000  0.000  0.000  0.000  0.000  0.000  0.000  0.000  0.007
   22  0.000  0.000  0.000  0.000  0.000  0.000  0.000  0.000  0.000  0.000  0.000  0.000  0.000  0.000  0.000  0.000  0.000
   23  0.000  0.000  0.006  0.000  0.000  0.000  0.000  0.000  0.000  0.000  0.000  0.000  0.000  0.000  0.000  0.000  0.006
   24  0.000  0.000  0.007  0.000  0.000  0.000  0.000  0.000  0.000  0.000  0.000  0.000  0.000  0.000  0.000  0.000  0.007
   25  0.000  0.000  0.000  0.000  0.000  0.000  0.000  0.000  0.000  0.000  0.000  0.000  0.000  0.000  0.000  0.000  0.001
   26  0.000  0.000  0.000  0.000  0.000  0.000  0.000  0.000  0.000  0.000  0.000  0.000  0.000  0.000  0.000  0.000  0.001
   27  0.000  0.000  0.000  0.000  0.001  0.000  0.000  0.000  0.001  0.000  0.000  0.000  0.000  0.000  0.000  0.000  0.003
   28  0.000  0.000  0.000  0.000  0.000  0.000  0.000  0.000  0.000  0.000  0.000  0.000  0.000  0.000  0.000  0.000  0.001
   29  0.000  0.000  0.000  0.000  0.000  0.001  0.000  0.000  0.003  0.000  0.000  0.000  0.000  0.000  0.000  0.000  0.004
   30  0.000  0.000  0.000  0.000  0.000  0.000  0.000  0.000  0.000  0.000  0.000  0.000  0.000  0.000  0.000  0.000  0.001
   31  0.000  0.000  0.000  0.000  0.000  0.000  0.001  0.000  0.000  0.000  0.000  0.000  0.000  0.000  0.000  0.000  0.002
   32  0.000  0.000  0.000  0.000  0.001  0.000  0.000  0.000  0.001  0.000  0.000  0.000  0.000  0.000  0.000  0.000  0.003
   33  0.000  0.000  0.000  0.000  0.000  0.000  0.000  0.000  0.000  0.000  0.000  0.000  0.000  0.000  0.000  0.000  0.000
   34  0.000  0.000  0.000  0.000  0.000  0.000  0.000  0.000  0.001  0.000  0.000  0.000  0.000  0.000  0.000  0.000  0.002
   35  0.000  0.000  0.000  0.000  0.000  0.000  0.000  0.000  0.000  0.000  0.000  0.000  0.000  0.000  0.000  0.000  0.000
   36  0.000  0.000  0.000  0.000  0.000  0.000  0.000  0.000  0.001  0.000  0.000  0.000  0.000  0.000  0.000  0.000  0.002
   37  0.000  0.000  0.000  0.000  0.000  0.000  0.000  0.000  0.000  0.000  0.000  0.000  0.000  0.000  0.000  0.000  0.001
   38  0.000  0.000  0.000  0.000  0.000  0.000  0.000  0.000  0.001  0.000  0.000  0.000  0.000  0.000  0.000  0.000  0.002
   39  0.000  0.000  0.000  0.000  0.000  0.000  0.000  0.000  0.002  0.000  0.000  0.000  0.000  0.000  0.000  0.000  0.002
   40  0.000  0.000  0.000  0.000  0.000  0.000  0.000  0.000  0.000  0.000  0.000  0.000  0.000  0.000  0.000  0.000  0.000
   41  0.027  0.000  0.000  0.000  0.001  0.000  0.185  0.000  0.003  0.000  0.000  0.000  0.000  0.000  0.000  0.000  0.215
   42  0.000  0.000  0.000  0.000  0.001  0.000  0.000  0.000  0.022  0.000  0.000  0.000  0.000  0.000  0.000  0.000  0.023
   43  0.000  0.000  0.000  0.000  0.000  0.000  0.000  0.000  0.021  0.000  0.000  0.000  0.000  0.000  0.000  0.000  0.022
   44  0.028  0.000  0.000  0.000  0.001  0.000  0.196  0.000  0.003  0.000  0.000  0.000  0.000  0.000  0.000  0.000  0.229
   45  0.004  0.000  0.000  0.000  0.007  0.000  0.024  0.000  0.012  0.000  0.000  0.000  0.000  0.000  0.000  0.000  0.046
   46  0.003  0.000  0.000  0.000  0.007  0.000  0.022  0.000  0.013  0.000  0.000  0.000  0.000  0.000  0.000  0.000  0.046
   47  0.011  0.000  0.000  0.000  0.008  0.000  0.076  0.000  0.008  0.000  0.000  0.000  0.000  0.000  0.000  0.000  0.103
   48  0.012  0.000  0.000  0.000  0.008  0.000  0.086  0.000  0.008  0.000  0.000  0.000  0.000  0.000  0.000  0.000  0.115
tot    0.086  0.004  0.100  0.002  0.037  0.004  0.593  0.001  0.102  0.000  0.000  0.000  0.000  0.000  0.000  0.000  0.929
```

The filled states of r²SCAN+U, per eV and atom, summed from VASP's projections with a Gaussian of standard deviation 0.15 eV, and the two spectra in barns per eV and atom, are below. Rows with next to no filled states are left out.

| Binding energy (eV) | O s | O p | Fe s | Fe p | Fe d | Fe f | Ni s | Ni p | Ni d | Cu s | Cu p | Cu d | At 1.5 keV | At 6 keV |
| --- | --- | --- | --- | --- | --- | --- | --- | --- | --- | --- | --- | --- | --- | --- |
| -0.4 | 0.000 | 0.000 | 0.000 | 0.000 | 0.000 | 0.000 | 0.000 | 0.000 | 0.000 | 0.000 | 0.000 | 0.001 | 11.7 | 0.104 |
| -0.2 | 0.000 | 0.003 | 0.000 | 0.000 | 0.001 | 0.000 | 0.000 | 0.000 | 0.000 | 0.002 | 0.000 | 0.018 | 45.5 | 0.397 |
| 0.0 | 0.000 | 0.015 | 0.000 | 0.000 | 0.006 | 0.000 | 0.000 | 0.000 | 0.002 | 0.012 | 0.000 | 0.114 | 107 | 0.911 |
| 0.2 | 0.001 | 0.032 | 0.000 | 0.001 | 0.014 | 0.000 | 0.000 | 0.000 | 0.004 | 0.020 | 0.001 | 0.214 | 170 | 1.36 |
| 0.4 | 0.001 | 0.059 | 0.000 | 0.001 | 0.017 | 0.000 | 0.000 | 0.001 | 0.009 | 0.014 | 0.002 | 0.211 | 217 | 1.58 |
| 0.6 | 0.001 | 0.091 | 0.000 | 0.002 | 0.019 | 0.001 | 0.000 | 0.001 | 0.016 | 0.011 | 0.002 | 0.254 | 284 | 1.83 |
| 0.8 | 0.001 | 0.106 | 0.001 | 0.004 | 0.021 | 0.001 | 0.001 | 0.001 | 0.024 | 0.011 | 0.003 | 0.390 | 419 | 2.41 |
| 1.0 | 0.001 | 0.116 | 0.002 | 0.005 | 0.031 | 0.001 | 0.001 | 0.002 | 0.031 | 0.006 | 0.002 | 0.669 | 626 | 3.37 |
| 1.2 | 0.001 | 0.139 | 0.004 | 0.006 | 0.044 | 0.001 | 0.002 | 0.002 | 0.042 | 0.007 | 0.003 | 1.121 | 799 | 4.2 |
| 1.4 | 0.001 | 0.125 | 0.004 | 0.004 | 0.032 | 0.001 | 0.001 | 0.002 | 0.047 | 0.009 | 0.005 | 1.004 | 802 | 4.21 |
| 1.6 | 0.001 | 0.117 | 0.002 | 0.002 | 0.023 | 0.000 | 0.001 | 0.001 | 0.056 | 0.008 | 0.004 | 0.685 | 687 | 3.64 |
| 1.8 | 0.001 | 0.121 | 0.001 | 0.002 | 0.023 | 0.001 | 0.000 | 0.002 | 0.086 | 0.009 | 0.004 | 0.581 | 605 | 3.28 |
| 2.0 | 0.001 | 0.143 | 0.001 | 0.003 | 0.024 | 0.001 | 0.001 | 0.003 | 0.257 | 0.011 | 0.004 | 0.438 | 604 | 3.39 |
| 2.2 | 0.002 | 0.186 | 0.002 | 0.003 | 0.029 | 0.001 | 0.003 | 0.004 | 0.475 | 0.017 | 0.005 | 0.396 | 628 | 3.65 |
| 2.4 | 0.002 | 0.199 | 0.002 | 0.004 | 0.036 | 0.002 | 0.003 | 0.005 | 0.472 | 0.016 | 0.007 | 0.327 | 597 | 3.55 |
| 2.6 | 0.003 | 0.208 | 0.001 | 0.004 | 0.047 | 0.002 | 0.002 | 0.005 | 0.412 | 0.011 | 0.009 | 0.188 | 509 | 3.07 |
| 2.8 | 0.003 | 0.211 | 0.001 | 0.004 | 0.053 | 0.002 | 0.002 | 0.005 | 0.342 | 0.008 | 0.009 | 0.117 | 432 | 2.65 |
| 3.0 | 0.004 | 0.221 | 0.001 | 0.005 | 0.048 | 0.003 | 0.003 | 0.006 | 0.379 | 0.008 | 0.008 | 0.092 | 399 | 2.5 |
| 3.2 | 0.004 | 0.209 | 0.002 | 0.006 | 0.041 | 0.003 | 0.004 | 0.006 | 0.416 | 0.009 | 0.006 | 0.077 | 376 | 2.42 |
| 3.4 | 0.004 | 0.181 | 0.002 | 0.006 | 0.033 | 0.003 | 0.004 | 0.004 | 0.339 | 0.008 | 0.005 | 0.061 | 337 | 2.21 |
| 3.6 | 0.003 | 0.203 | 0.001 | 0.008 | 0.030 | 0.004 | 0.003 | 0.004 | 0.265 | 0.005 | 0.007 | 0.053 | 301 | 2 |
| 3.8 | 0.003 | 0.259 | 0.001 | 0.010 | 0.036 | 0.004 | 0.003 | 0.006 | 0.266 | 0.003 | 0.011 | 0.049 | 294 | 1.97 |
| 4.0 | 0.004 | 0.335 | 0.002 | 0.014 | 0.046 | 0.005 | 0.003 | 0.008 | 0.289 | 0.003 | 0.014 | 0.048 | 302 | 2.07 |
| 4.2 | 0.004 | 0.388 | 0.002 | 0.017 | 0.055 | 0.005 | 0.003 | 0.009 | 0.260 | 0.003 | 0.016 | 0.049 | 304 | 2.15 |
| 4.4 | 0.004 | 0.420 | 0.003 | 0.018 | 0.075 | 0.005 | 0.003 | 0.009 | 0.225 | 0.004 | 0.016 | 0.048 | 292 | 2.16 |
| 4.6 | 0.004 | 0.423 | 0.004 | 0.017 | 0.097 | 0.004 | 0.003 | 0.009 | 0.193 | 0.004 | 0.013 | 0.046 | 269 | 2.09 |
| 4.8 | 0.003 | 0.366 | 0.005 | 0.015 | 0.094 | 0.004 | 0.004 | 0.008 | 0.135 | 0.004 | 0.011 | 0.042 | 236 | 1.98 |
| 5.0 | 0.003 | 0.306 | 0.006 | 0.013 | 0.082 | 0.003 | 0.005 | 0.008 | 0.105 | 0.005 | 0.010 | 0.038 | 206 | 1.91 |
| 5.2 | 0.003 | 0.265 | 0.008 | 0.011 | 0.080 | 0.002 | 0.005 | 0.008 | 0.093 | 0.006 | 0.009 | 0.035 | 189 | 1.94 |
| 5.4 | 0.004 | 0.245 | 0.011 | 0.010 | 0.081 | 0.002 | 0.006 | 0.007 | 0.087 | 0.006 | 0.008 | 0.034 | 185 | 2.07 |
| 5.6 | 0.004 | 0.239 | 0.014 | 0.010 | 0.088 | 0.002 | 0.006 | 0.007 | 0.086 | 0.008 | 0.008 | 0.035 | 190 | 2.23 |
| 5.8 | 0.004 | 0.248 | 0.015 | 0.011 | 0.108 | 0.002 | 0.006 | 0.008 | 0.099 | 0.009 | 0.009 | 0.034 | 199 | 2.34 |
| 6.0 | 0.004 | 0.234 | 0.013 | 0.013 | 0.106 | 0.001 | 0.006 | 0.008 | 0.108 | 0.008 | 0.008 | 0.028 | 203 | 2.37 |
| 6.2 | 0.003 | 0.238 | 0.010 | 0.016 | 0.084 | 0.001 | 0.007 | 0.009 | 0.116 | 0.009 | 0.008 | 0.027 | 204 | 2.37 |
| 6.4 | 0.003 | 0.249 | 0.012 | 0.017 | 0.071 | 0.001 | 0.008 | 0.009 | 0.126 | 0.011 | 0.007 | 0.030 | 205 | 2.4 |
| 6.6 | 0.003 | 0.208 | 0.012 | 0.012 | 0.073 | 0.001 | 0.008 | 0.008 | 0.124 | 0.009 | 0.005 | 0.023 | 211 | 2.44 |
| 6.8 | 0.003 | 0.211 | 0.012 | 0.009 | 0.122 | 0.001 | 0.011 | 0.009 | 0.150 | 0.009 | 0.003 | 0.019 | 228 | 2.56 |
| 7.0 | 0.003 | 0.222 | 0.013 | 0.008 | 0.206 | 0.001 | 0.013 | 0.010 | 0.156 | 0.010 | 0.003 | 0.019 | 237 | 2.59 |
| 7.2 | 0.002 | 0.169 | 0.011 | 0.007 | 0.238 | 0.001 | 0.012 | 0.007 | 0.101 | 0.008 | 0.002 | 0.014 | 214 | 2.32 |
| 7.4 | 0.002 | 0.119 | 0.009 | 0.006 | 0.172 | 0.000 | 0.009 | 0.004 | 0.061 | 0.005 | 0.002 | 0.009 | 175 | 1.89 |
| 7.6 | 0.002 | 0.096 | 0.008 | 0.004 | 0.180 | 0.000 | 0.007 | 0.002 | 0.041 | 0.004 | 0.002 | 0.008 | 150 | 1.55 |
| 7.8 | 0.002 | 0.086 | 0.006 | 0.003 | 0.231 | 0.000 | 0.005 | 0.002 | 0.026 | 0.004 | 0.002 | 0.007 | 151 | 1.36 |
| 8.0 | 0.002 | 0.087 | 0.005 | 0.003 | 0.307 | 0.000 | 0.004 | 0.002 | 0.021 | 0.003 | 0.002 | 0.006 | 168 | 1.3 |
| 8.2 | 0.002 | 0.112 | 0.004 | 0.004 | 0.416 | 0.000 | 0.003 | 0.003 | 0.019 | 0.003 | 0.002 | 0.006 | 186 | 1.31 |
| 8.4 | 0.002 | 0.112 | 0.004 | 0.004 | 0.392 | 0.000 | 0.004 | 0.003 | 0.015 | 0.003 | 0.003 | 0.006 | 185 | 1.33 |
| 8.6 | 0.001 | 0.108 | 0.005 | 0.003 | 0.344 | 0.000 | 0.005 | 0.002 | 0.012 | 0.004 | 0.002 | 0.006 | 158 | 1.26 |
| 8.8 | 0.001 | 0.075 | 0.005 | 0.002 | 0.210 | 0.000 | 0.005 | 0.001 | 0.007 | 0.004 | 0.002 | 0.005 | 111 | 1 |
| 9.0 | 0.000 | 0.032 | 0.003 | 0.000 | 0.078 | 0.000 | 0.003 | 0.000 | 0.003 | 0.002 | 0.001 | 0.003 | 59.4 | 0.61 |
| 9.2 | 0.000 | 0.008 | 0.001 | 0.000 | 0.017 | 0.000 | 0.001 | 0.000 | 0.001 | 0.001 | 0.000 | 0.001 | 23.3 | 0.267 |
| 9.4 | 0.000 | 0.001 | 0.000 | 0.000 | 0.002 | 0.000 | 0.000 | 0.000 | 0.000 | 0.000 | 0.000 | 0.000 | 6.4 | 0.0801 |
| 18.8 | 0.001 | 0.000 | 0.000 | 0.000 | 0.000 | 0.000 | 0.000 | 0.000 | 0.000 | 0.000 | 0.000 | 0.000 | 27.5 | 0.535 |
| 19.0 | 0.032 | 0.000 | 0.000 | 0.001 | 0.001 | 0.000 | 0.000 | 0.000 | 0.001 | 0.000 | 0.001 | 0.000 | 110 | 2.14 |
| 19.2 | 0.219 | 0.000 | 0.001 | 0.004 | 0.005 | 0.001 | 0.000 | 0.002 | 0.003 | 0.001 | 0.005 | 0.002 | 264 | 5.15 |
| 19.4 | 0.443 | 0.000 | 0.001 | 0.008 | 0.011 | 0.002 | 0.001 | 0.004 | 0.005 | 0.004 | 0.008 | 0.006 | 413 | 8.08 |
| 19.6 | 0.399 | 0.000 | 0.002 | 0.008 | 0.008 | 0.002 | 0.002 | 0.004 | 0.004 | 0.005 | 0.005 | 0.006 | 494 | 9.68 |
| 19.8 | 0.446 | 0.000 | 0.003 | 0.009 | 0.009 | 0.002 | 0.003 | 0.005 | 0.005 | 0.004 | 0.007 | 0.005 | 555 | 10.9 |
| 20.0 | 0.595 | 0.000 | 0.004 | 0.012 | 0.014 | 0.003 | 0.003 | 0.006 | 0.007 | 0.006 | 0.009 | 0.007 | 599 | 11.8 |
| 20.2 | 0.501 | 0.000 | 0.006 | 0.010 | 0.013 | 0.002 | 0.003 | 0.005 | 0.004 | 0.006 | 0.006 | 0.007 | 555 | 11 |
| 20.4 | 0.365 | 0.000 | 0.007 | 0.007 | 0.008 | 0.001 | 0.004 | 0.004 | 0.003 | 0.004 | 0.004 | 0.005 | 438 | 8.79 |
| 20.6 | 0.251 | 0.000 | 0.007 | 0.005 | 0.004 | 0.001 | 0.004 | 0.002 | 0.001 | 0.003 | 0.003 | 0.004 | 308 | 6.27 |
| 20.8 | 0.142 | 0.000 | 0.006 | 0.002 | 0.001 | 0.000 | 0.003 | 0.001 | 0.000 | 0.002 | 0.001 | 0.002 | 199 | 4.13 |
| 21.0 | 0.093 | 0.000 | 0.005 | 0.001 | 0.000 | 0.000 | 0.002 | 0.001 | 0.000 | 0.001 | 0.001 | 0.001 | 122 | 2.58 |
| 21.2 | 0.052 | 0.000 | 0.003 | 0.000 | 0.000 | 0.000 | 0.002 | 0.000 | 0.000 | 0.001 | 0.000 | 0.001 | 69.9 | 1.5 |
| 21.4 | 0.020 | 0.000 | 0.001 | 0.000 | 0.000 | 0.000 | 0.001 | 0.000 | 0.000 | 0.000 | 0.000 | 0.000 | 33.8 | 0.735 |
| 21.6 | 0.004 | 0.000 | 0.000 | 0.000 | 0.000 | 0.000 | 0.000 | 0.000 | 0.000 | 0.000 | 0.000 | 0.000 | 12.4 | 0.272 |

The peaks at 1.5 keV are below. A peak's place in LAK is the energy that has the same share of the electrons above it.

| Phase | Binding energy (eV) | In LAK (eV) | Height (b/eV per atom) | Made of |
| --- | --- | --- | --- | --- |
| F1-4 | 1.3 ± 0.1 | 1.4 | 824 | Cu d 91% |
| F1-4 | 7.0 ± 0.2 | 7.2 | 237 | Ni d 38%, Fe d 30% |
| F1-4 | 20.0 ± 0.7 | 20.7 | 599 | O s 93% |

### FeCuNiO3, polymorph F1, ordering F1-1

In r²SCAN+U, on a 9×5×2 mesh, the highest filled level is at 5.8778 eV. The settings and the last cycles are below, and then, as a sample of VASP's projections, those of the highest filled band of spin up at the first k-point. The atoms are 12 O, 4 Fe, 4 Ni, 4 Cu, in that order.

```
ENCUT = 500
ISMEAR = 0
SIGMA = 0.03
ISPIN = 2
LDAU = True
LDAUL = -1 2 2 -1
LDAUU = 0.0 2.8 2.4 0.0
METAGGA = R2SCAN
LORBIT = 1
RWIGS = 0.85 1.32 1.24 1.32

       N       E                     dE             d eps       ncg     rms          rms(c)
DAV:  22    -0.250660402088E+03   -0.15773E-04   -0.41028E-04 28128   0.295E-01    0.618E-02
DAV:  23    -0.250660386712E+03    0.15376E-04   -0.50388E-05 14616   0.286E-01
   1 F= -.25066039E+03 E0= -.25066039E+03  d E =-.511778E-12  mag=    10.0004

band   131 # energy    5.87585793 # occ.  1.00000000
ion      s     py     pz     px    dxy    dyz    dz2    dxz  x2-y2  fy3x2   fxyz   fyz2    fz3   fxz2   fzx2    fx3    tot
    1  0.000  0.000  0.001  0.000  0.000  0.000  0.000  0.000  0.000  0.000  0.000  0.000  0.000  0.000  0.000  0.000  0.001
    2  0.000  0.000  0.009  0.001  0.000  0.000  0.000  0.000  0.000  0.000  0.000  0.000  0.000  0.000  0.000  0.000  0.010
    3  0.000  0.000  0.008  0.001  0.000  0.000  0.000  0.000  0.000  0.000  0.000  0.000  0.000  0.000  0.000  0.000  0.009
    4  0.000  0.000  0.000  0.001  0.000  0.000  0.000  0.000  0.000  0.000  0.000  0.000  0.000  0.000  0.000  0.000  0.001
    5  0.000  0.000  0.019  0.000  0.000  0.000  0.000  0.000  0.000  0.000  0.000  0.000  0.000  0.000  0.000  0.000  0.019
    6  0.000  0.000  0.014  0.000  0.000  0.000  0.000  0.000  0.000  0.000  0.000  0.000  0.000  0.000  0.000  0.000  0.014
    7  0.000  0.000  0.000  0.000  0.000  0.000  0.000  0.000  0.000  0.000  0.000  0.000  0.000  0.000  0.000  0.000  0.001
    8  0.000  0.000  0.001  0.000  0.000  0.000  0.000  0.000  0.000  0.000  0.000  0.000  0.000  0.000  0.000  0.000  0.001
    9  0.000  0.000  0.010  0.002  0.000  0.000  0.000  0.000  0.000  0.000  0.000  0.000  0.000  0.000  0.000  0.000  0.012
   10  0.000  0.000  0.004  0.004  0.000  0.000  0.000  0.000  0.000  0.000  0.000  0.000  0.000  0.000  0.000  0.000  0.009
   11  0.000  0.000  0.017  0.002  0.000  0.000  0.000  0.000  0.000  0.000  0.000  0.000  0.000  0.000  0.000  0.000  0.019
   12  0.000  0.000  0.017  0.004  0.000  0.000  0.000  0.000  0.000  0.000  0.000  0.000  0.000  0.000  0.000  0.000  0.021
   13  0.000  0.000  0.000  0.001  0.000  0.000  0.000  0.000  0.002  0.000  0.000  0.000  0.000  0.000  0.000  0.000  0.004
   14  0.000  0.000  0.000  0.000  0.000  0.000  0.006  0.004  0.006  0.000  0.000  0.000  0.000  0.000  0.000  0.000  0.016
   15  0.000  0.000  0.000  0.000  0.000  0.000  0.001  0.002  0.008  0.000  0.000  0.000  0.000  0.000  0.000  0.000  0.012
   16  0.000  0.000  0.000  0.000  0.000  0.000  0.001  0.001  0.003  0.000  0.000  0.000  0.000  0.000  0.000  0.000  0.005
   17  0.000  0.000  0.000  0.000  0.000  0.000  0.000  0.000  0.000  0.000  0.000  0.000  0.000  0.000  0.000  0.000  0.000
   18  0.000  0.000  0.000  0.000  0.000  0.000  0.001  0.002  0.000  0.000  0.000  0.000  0.000  0.000  0.000  0.000  0.003
   19  0.000  0.000  0.000  0.001  0.000  0.000  0.001  0.000  0.004  0.000  0.000  0.000  0.000  0.000  0.000  0.000  0.006
   20  0.000  0.000  0.000  0.000  0.000  0.000  0.000  0.001  0.001  0.000  0.000  0.000  0.000  0.000  0.000  0.000  0.002
   21  0.021  0.000  0.000  0.000  0.000  0.000  0.154  0.000  0.033  0.000  0.000  0.000  0.000  0.000  0.000  0.000  0.209
   22  0.019  0.000  0.000  0.000  0.000  0.000  0.119  0.001  0.027  0.000  0.000  0.000  0.000  0.000  0.000  0.000  0.166
   23  0.023  0.000  0.000  0.000  0.000  0.000  0.154  0.003  0.032  0.000  0.000  0.000  0.000  0.000  0.000  0.000  0.212
   24  0.014  0.000  0.000  0.000  0.000  0.000  0.125  0.009  0.028  0.000  0.000  0.000  0.000  0.000  0.000  0.000  0.176
tot    0.079  0.000  0.099  0.017  0.000  0.000  0.565  0.022  0.144  0.000  0.000  0.000  0.000  0.001  0.000  0.000  0.928
```

In LAK+U, on a 9×5×2 mesh, the highest filled level is at 6.3235 eV. The settings and the last cycles are below, and then, as a sample of VASP's projections, those of the highest filled band of spin up at the first k-point. The atoms are 12 O, 4 Fe, 4 Ni, 4 Cu, in that order.

```
ENCUT = 500
ISMEAR = 0
SIGMA = 0.03
ISPIN = 2
LDAU = True
LDAUL = -1 2 2 -1
LDAUU = 0.0 2.8 2.4 0.0
METAGGA = LAK
LORBIT = 1
RWIGS = 0.85 1.32 1.24 1.32

       N       E                     dE             d eps       ncg     rms          rms(c)
DAV:  25     0.844276251737E+00    0.37268E-04   -0.27684E-04 25192   0.250E-01    0.165E-02
DAV:  26     0.844274770549E+00   -0.14812E-05   -0.14063E-04 20184   0.184E-01
   1 F= 0.84427477E+00 E0= 0.84427477E+00  d E =-.486223E-46  mag=    10.0001

band   131 # energy    6.31614422 # occ.  1.00000000
ion      s     py     pz     px    dxy    dyz    dz2    dxz  x2-y2  fy3x2   fxyz   fyz2    fz3   fxz2   fzx2    fx3    tot
    1  0.000  0.000  0.000  0.000  0.000  0.000  0.000  0.000  0.000  0.000  0.000  0.000  0.000  0.000  0.000  0.000  0.001
    2  0.000  0.000  0.008  0.001  0.000  0.000  0.000  0.000  0.000  0.000  0.000  0.000  0.000  0.000  0.000  0.000  0.009
    3  0.000  0.000  0.008  0.001  0.000  0.000  0.000  0.000  0.000  0.000  0.000  0.000  0.000  0.000  0.000  0.000  0.009
    4  0.000  0.000  0.000  0.001  0.000  0.000  0.000  0.000  0.000  0.000  0.000  0.000  0.000  0.000  0.000  0.000  0.001
    5  0.000  0.000  0.016  0.000  0.000  0.000  0.000  0.000  0.000  0.000  0.000  0.000  0.000  0.000  0.000  0.000  0.016
    6  0.000  0.000  0.013  0.000  0.000  0.000  0.000  0.000  0.000  0.000  0.000  0.000  0.000  0.000  0.000  0.000  0.013
    7  0.000  0.000  0.000  0.000  0.000  0.000  0.000  0.000  0.000  0.000  0.000  0.000  0.000  0.000  0.000  0.000  0.001
    8  0.000  0.000  0.000  0.000  0.000  0.000  0.000  0.000  0.000  0.000  0.000  0.000  0.000  0.000  0.000  0.000  0.001
    9  0.000  0.000  0.009  0.001  0.000  0.000  0.000  0.000  0.000  0.000  0.000  0.000  0.000  0.000  0.000  0.000  0.010
   10  0.000  0.000  0.004  0.003  0.000  0.000  0.000  0.000  0.000  0.000  0.000  0.000  0.000  0.000  0.000  0.000  0.008
   11  0.000  0.000  0.014  0.001  0.000  0.000  0.000  0.000  0.000  0.000  0.000  0.000  0.000  0.000  0.000  0.000  0.016
   12  0.000  0.000  0.015  0.002  0.000  0.000  0.000  0.000  0.000  0.000  0.000  0.000  0.000  0.000  0.000  0.000  0.018
   13  0.000  0.000  0.000  0.001  0.000  0.000  0.000  0.000  0.001  0.000  0.000  0.000  0.000  0.000  0.000  0.000  0.003
   14  0.000  0.000  0.000  0.000  0.000  0.000  0.007  0.004  0.007  0.000  0.000  0.000  0.000  0.000  0.000  0.000  0.018
   15  0.000  0.000  0.000  0.000  0.000  0.000  0.001  0.001  0.006  0.000  0.000  0.000  0.000  0.000  0.000  0.000  0.008
   16  0.000  0.000  0.000  0.000  0.000  0.000  0.001  0.001  0.003  0.000  0.000  0.000  0.000  0.000  0.000  0.000  0.005
   17  0.000  0.000  0.000  0.000  0.000  0.000  0.000  0.000  0.000  0.000  0.000  0.000  0.000  0.000  0.000  0.000  0.000
   18  0.000  0.000  0.000  0.000  0.000  0.000  0.001  0.002  0.000  0.000  0.000  0.000  0.000  0.000  0.000  0.000  0.003
   19  0.000  0.000  0.000  0.001  0.000  0.000  0.001  0.000  0.003  0.000  0.000  0.000  0.000  0.000  0.000  0.000  0.005
   20  0.000  0.000  0.000  0.000  0.000  0.000  0.000  0.001  0.001  0.000  0.000  0.000  0.000  0.000  0.000  0.000  0.002
   21  0.021  0.000  0.000  0.000  0.000  0.000  0.155  0.000  0.031  0.000  0.000  0.000  0.000  0.000  0.000  0.000  0.206
   22  0.020  0.000  0.000  0.000  0.000  0.000  0.133  0.000  0.028  0.000  0.000  0.000  0.000  0.000  0.000  0.000  0.182
   23  0.022  0.000  0.000  0.000  0.000  0.000  0.155  0.001  0.030  0.000  0.000  0.000  0.000  0.000  0.000  0.000  0.209
   24  0.015  0.000  0.000  0.000  0.000  0.000  0.139  0.006  0.028  0.000  0.000  0.000  0.000  0.000  0.000  0.000  0.189
tot    0.080  0.000  0.088  0.013  0.000  0.000  0.592  0.017  0.139  0.000  0.000  0.000  0.000  0.001  0.000  0.000  0.930
```

The filled states of r²SCAN+U, per eV and atom, summed from VASP's projections with a Gaussian of standard deviation 0.15 eV, and the two spectra in barns per eV and atom, are below. Rows with next to no filled states are left out.

| Binding energy (eV) | O s | O p | Fe s | Fe p | Fe d | Fe f | Ni s | Ni p | Ni d | Cu s | Cu p | Cu d | At 1.5 keV | At 6 keV |
| --- | --- | --- | --- | --- | --- | --- | --- | --- | --- | --- | --- | --- | --- | --- |
| -0.4 | 0.000 | 0.000 | 0.000 | 0.000 | 0.000 | 0.000 | 0.000 | 0.000 | 0.000 | 0.000 | 0.000 | 0.001 | 12.5 | 0.11 |
| -0.2 | 0.000 | 0.003 | 0.000 | 0.000 | 0.001 | 0.000 | 0.000 | 0.000 | 0.000 | 0.002 | 0.000 | 0.021 | 45.8 | 0.403 |
| 0.0 | 0.000 | 0.015 | 0.000 | 0.000 | 0.006 | 0.000 | 0.000 | 0.000 | 0.002 | 0.012 | 0.000 | 0.116 | 104 | 0.895 |
| 0.2 | 0.001 | 0.025 | 0.000 | 0.001 | 0.011 | 0.000 | 0.000 | 0.000 | 0.003 | 0.019 | 0.001 | 0.194 | 161 | 1.33 |
| 0.4 | 0.001 | 0.042 | 0.000 | 0.001 | 0.015 | 0.000 | 0.000 | 0.000 | 0.005 | 0.016 | 0.002 | 0.203 | 213 | 1.58 |
| 0.6 | 0.001 | 0.082 | 0.000 | 0.002 | 0.024 | 0.001 | 0.000 | 0.001 | 0.012 | 0.011 | 0.002 | 0.270 | 295 | 1.88 |
| 0.8 | 0.001 | 0.115 | 0.001 | 0.004 | 0.032 | 0.001 | 0.001 | 0.002 | 0.024 | 0.008 | 0.002 | 0.428 | 441 | 2.51 |
| 1.0 | 0.002 | 0.124 | 0.002 | 0.006 | 0.036 | 0.002 | 0.001 | 0.002 | 0.030 | 0.008 | 0.002 | 0.722 | 633 | 3.42 |
| 1.2 | 0.001 | 0.108 | 0.004 | 0.007 | 0.032 | 0.001 | 0.002 | 0.002 | 0.025 | 0.008 | 0.003 | 1.058 | 770 | 4.09 |
| 1.4 | 0.001 | 0.073 | 0.004 | 0.004 | 0.021 | 0.001 | 0.001 | 0.001 | 0.019 | 0.007 | 0.004 | 0.967 | 758 | 4.01 |
| 1.6 | 0.000 | 0.064 | 0.002 | 0.002 | 0.015 | 0.001 | 0.001 | 0.001 | 0.029 | 0.009 | 0.004 | 0.674 | 663 | 3.53 |
| 1.8 | 0.001 | 0.118 | 0.001 | 0.002 | 0.022 | 0.001 | 0.001 | 0.002 | 0.105 | 0.009 | 0.004 | 0.577 | 619 | 3.36 |
| 2.0 | 0.003 | 0.208 | 0.001 | 0.004 | 0.033 | 0.002 | 0.001 | 0.004 | 0.319 | 0.010 | 0.005 | 0.464 | 653 | 3.66 |
| 2.2 | 0.004 | 0.255 | 0.002 | 0.005 | 0.041 | 0.002 | 0.003 | 0.005 | 0.504 | 0.017 | 0.007 | 0.436 | 686 | 3.98 |
| 2.4 | 0.004 | 0.239 | 0.002 | 0.005 | 0.044 | 0.002 | 0.003 | 0.005 | 0.507 | 0.017 | 0.007 | 0.342 | 644 | 3.83 |
| 2.6 | 0.004 | 0.220 | 0.002 | 0.004 | 0.051 | 0.002 | 0.003 | 0.005 | 0.459 | 0.010 | 0.007 | 0.167 | 547 | 3.31 |
| 2.8 | 0.005 | 0.233 | 0.001 | 0.004 | 0.065 | 0.002 | 0.003 | 0.005 | 0.423 | 0.008 | 0.009 | 0.104 | 472 | 2.89 |
| 3.0 | 0.005 | 0.231 | 0.001 | 0.004 | 0.067 | 0.003 | 0.003 | 0.005 | 0.430 | 0.009 | 0.009 | 0.089 | 436 | 2.69 |
| 3.2 | 0.004 | 0.200 | 0.002 | 0.004 | 0.054 | 0.003 | 0.003 | 0.004 | 0.436 | 0.008 | 0.007 | 0.074 | 413 | 2.54 |
| 3.4 | 0.003 | 0.195 | 0.001 | 0.006 | 0.045 | 0.003 | 0.002 | 0.004 | 0.420 | 0.007 | 0.007 | 0.063 | 381 | 2.34 |
| 3.6 | 0.003 | 0.202 | 0.001 | 0.007 | 0.034 | 0.004 | 0.003 | 0.004 | 0.370 | 0.005 | 0.007 | 0.050 | 333 | 2.06 |
| 3.8 | 0.002 | 0.215 | 0.001 | 0.009 | 0.028 | 0.004 | 0.002 | 0.004 | 0.272 | 0.003 | 0.008 | 0.044 | 274 | 1.76 |
| 4.0 | 0.002 | 0.245 | 0.001 | 0.011 | 0.033 | 0.004 | 0.002 | 0.004 | 0.156 | 0.003 | 0.012 | 0.040 | 225 | 1.58 |
| 4.2 | 0.002 | 0.327 | 0.002 | 0.015 | 0.047 | 0.005 | 0.002 | 0.007 | 0.121 | 0.002 | 0.016 | 0.041 | 208 | 1.61 |
| 4.4 | 0.002 | 0.413 | 0.003 | 0.018 | 0.070 | 0.006 | 0.003 | 0.011 | 0.117 | 0.003 | 0.017 | 0.048 | 215 | 1.77 |
| 4.6 | 0.003 | 0.416 | 0.004 | 0.017 | 0.088 | 0.005 | 0.004 | 0.010 | 0.111 | 0.004 | 0.015 | 0.050 | 222 | 1.92 |
| 4.8 | 0.003 | 0.382 | 0.005 | 0.016 | 0.089 | 0.004 | 0.005 | 0.010 | 0.114 | 0.005 | 0.013 | 0.048 | 220 | 2.03 |
| 5.0 | 0.003 | 0.348 | 0.007 | 0.015 | 0.086 | 0.004 | 0.006 | 0.009 | 0.104 | 0.007 | 0.010 | 0.047 | 211 | 2.09 |
| 5.2 | 0.003 | 0.301 | 0.009 | 0.013 | 0.084 | 0.003 | 0.006 | 0.008 | 0.086 | 0.007 | 0.009 | 0.043 | 195 | 2.09 |
| 5.4 | 0.003 | 0.251 | 0.011 | 0.011 | 0.086 | 0.002 | 0.005 | 0.007 | 0.074 | 0.007 | 0.008 | 0.035 | 181 | 2.06 |
| 5.6 | 0.003 | 0.227 | 0.012 | 0.010 | 0.086 | 0.002 | 0.005 | 0.007 | 0.077 | 0.007 | 0.008 | 0.029 | 178 | 2.09 |
| 5.8 | 0.004 | 0.231 | 0.014 | 0.011 | 0.090 | 0.002 | 0.006 | 0.007 | 0.092 | 0.007 | 0.008 | 0.028 | 187 | 2.17 |
| 6.0 | 0.004 | 0.236 | 0.012 | 0.013 | 0.086 | 0.001 | 0.006 | 0.007 | 0.120 | 0.007 | 0.008 | 0.026 | 207 | 2.29 |
| 6.2 | 0.004 | 0.259 | 0.010 | 0.015 | 0.078 | 0.001 | 0.007 | 0.008 | 0.170 | 0.009 | 0.007 | 0.028 | 233 | 2.47 |
| 6.4 | 0.004 | 0.270 | 0.012 | 0.015 | 0.076 | 0.001 | 0.008 | 0.009 | 0.203 | 0.011 | 0.006 | 0.030 | 251 | 2.63 |
| 6.6 | 0.003 | 0.260 | 0.013 | 0.013 | 0.085 | 0.001 | 0.008 | 0.010 | 0.202 | 0.010 | 0.005 | 0.026 | 252 | 2.67 |
| 6.8 | 0.003 | 0.229 | 0.013 | 0.011 | 0.122 | 0.001 | 0.010 | 0.010 | 0.157 | 0.009 | 0.004 | 0.021 | 238 | 2.6 |
| 7.0 | 0.003 | 0.188 | 0.012 | 0.008 | 0.198 | 0.001 | 0.012 | 0.008 | 0.104 | 0.007 | 0.003 | 0.015 | 219 | 2.44 |
| 7.2 | 0.003 | 0.153 | 0.012 | 0.006 | 0.243 | 0.001 | 0.012 | 0.006 | 0.069 | 0.006 | 0.003 | 0.011 | 198 | 2.22 |
| 7.4 | 0.003 | 0.130 | 0.011 | 0.005 | 0.210 | 0.000 | 0.010 | 0.005 | 0.052 | 0.005 | 0.002 | 0.009 | 177 | 1.95 |
| 7.6 | 0.003 | 0.107 | 0.008 | 0.004 | 0.237 | 0.000 | 0.007 | 0.003 | 0.030 | 0.005 | 0.003 | 0.009 | 165 | 1.68 |
| 7.8 | 0.003 | 0.094 | 0.006 | 0.003 | 0.294 | 0.000 | 0.005 | 0.003 | 0.016 | 0.005 | 0.002 | 0.009 | 167 | 1.49 |
| 8.0 | 0.003 | 0.100 | 0.004 | 0.003 | 0.338 | 0.000 | 0.005 | 0.003 | 0.013 | 0.004 | 0.002 | 0.008 | 177 | 1.43 |
| 8.2 | 0.002 | 0.117 | 0.004 | 0.004 | 0.403 | 0.000 | 0.006 | 0.003 | 0.010 | 0.003 | 0.002 | 0.006 | 186 | 1.44 |
| 8.4 | 0.001 | 0.121 | 0.004 | 0.004 | 0.397 | 0.000 | 0.007 | 0.003 | 0.009 | 0.004 | 0.002 | 0.006 | 175 | 1.4 |
| 8.6 | 0.001 | 0.096 | 0.005 | 0.003 | 0.283 | 0.000 | 0.006 | 0.002 | 0.006 | 0.005 | 0.002 | 0.006 | 137 | 1.19 |
| 8.8 | 0.001 | 0.051 | 0.004 | 0.001 | 0.138 | 0.000 | 0.003 | 0.000 | 0.003 | 0.004 | 0.001 | 0.004 | 83 | 0.794 |
| 9.0 | 0.000 | 0.015 | 0.002 | 0.000 | 0.038 | 0.000 | 0.001 | 0.000 | 0.001 | 0.002 | 0.000 | 0.002 | 37.2 | 0.39 |
| 9.2 | 0.000 | 0.002 | 0.000 | 0.000 | 0.005 | 0.000 | 0.000 | 0.000 | 0.000 | 0.000 | 0.000 | 0.000 | 11.8 | 0.134 |
| 19.0 | 0.007 | 0.000 | 0.000 | 0.000 | 0.000 | 0.000 | 0.000 | 0.000 | 0.000 | 0.000 | 0.000 | 0.000 | 53.6 | 1.04 |
| 19.2 | 0.090 | 0.000 | 0.000 | 0.002 | 0.003 | 0.001 | 0.000 | 0.000 | 0.000 | 0.001 | 0.003 | 0.001 | 172 | 3.35 |
| 19.4 | 0.307 | 0.000 | 0.001 | 0.007 | 0.009 | 0.002 | 0.000 | 0.002 | 0.003 | 0.003 | 0.008 | 0.004 | 370 | 7.21 |
| 19.6 | 0.541 | 0.000 | 0.002 | 0.010 | 0.011 | 0.002 | 0.001 | 0.006 | 0.009 | 0.005 | 0.009 | 0.007 | 576 | 11.3 |
| 19.8 | 0.669 | 0.000 | 0.003 | 0.011 | 0.013 | 0.003 | 0.003 | 0.009 | 0.010 | 0.006 | 0.008 | 0.007 | 696 | 13.6 |
| 20.0 | 0.630 | 0.000 | 0.004 | 0.012 | 0.015 | 0.003 | 0.004 | 0.007 | 0.006 | 0.006 | 0.008 | 0.008 | 687 | 13.5 |
| 20.2 | 0.515 | 0.000 | 0.005 | 0.011 | 0.013 | 0.003 | 0.004 | 0.005 | 0.003 | 0.006 | 0.006 | 0.008 | 574 | 11.4 |
| 20.4 | 0.330 | 0.000 | 0.007 | 0.007 | 0.006 | 0.002 | 0.004 | 0.003 | 0.001 | 0.004 | 0.004 | 0.005 | 417 | 8.4 |
| 20.6 | 0.204 | 0.000 | 0.008 | 0.004 | 0.002 | 0.001 | 0.003 | 0.002 | 0.001 | 0.002 | 0.002 | 0.003 | 276 | 5.67 |
| 20.8 | 0.134 | 0.000 | 0.007 | 0.002 | 0.001 | 0.000 | 0.003 | 0.001 | 0.000 | 0.002 | 0.001 | 0.002 | 177 | 3.72 |
| 21.0 | 0.085 | 0.000 | 0.005 | 0.001 | 0.000 | 0.000 | 0.003 | 0.001 | 0.000 | 0.001 | 0.001 | 0.001 | 109 | 2.34 |
| 21.2 | 0.043 | 0.000 | 0.003 | 0.000 | 0.000 | 0.000 | 0.002 | 0.000 | 0.000 | 0.000 | 0.000 | 0.001 | 59.3 | 1.29 |
| 21.4 | 0.010 | 0.000 | 0.001 | 0.000 | 0.000 | 0.000 | 0.000 | 0.000 | 0.000 | 0.000 | 0.000 | 0.000 | 24.6 | 0.538 |
| 21.6 | 0.001 | 0.000 | 0.000 | 0.000 | 0.000 | 0.000 | 0.000 | 0.000 | 0.000 | 0.000 | 0.000 | 0.000 | 6.88 | 0.151 |

The peaks at 1.5 keV are below. A peak's place in LAK is the energy that has the same share of the electrons above it.

| Phase | Binding energy (eV) | In LAK (eV) | Height (b/eV per atom) | Made of |
| --- | --- | --- | --- | --- |
| F1-1 | 1.3 ± 0.1 | 1.4 | 783 | Cu d 93% |
| F1-1 | 2.2 ± 0.2 | 2.4 | 686 | Cu d 48%, Ni d 42% |
| F1-1 | 6.5 ± 0.2 | 6.7 | 254 | Ni d 50%, Fe d 14% |
| F1-1 | 19.9 ± 0.7 | 20.6 | 707 | O s 94% |

### Fe2NiO4, a competing phase

In r²SCAN+U, on a 7×6×6 mesh, the highest filled level is at 5.4802 eV. The settings and the last cycles are below, and then, as a sample of VASP's projections, those of the highest filled band of spin up at the first k-point. The atoms are 8 O, 4 Fe, 2 Ni, in that order.

```
ENCUT = 500
ISMEAR = 0
SIGMA = 0.03
ISPIN = 2
LDAU = True
LDAUL = -1 2 2
LDAUU = 0.0 2.8 2.4
METAGGA = R2SCAN
LORBIT = 1
RWIGS = 0.85 1.32 1.24

       N       E                     dE             d eps       ncg     rms          rms(c)
DAV:  18    -0.150858876678E+03   -0.28533E-04   -0.99680E-05 37024   0.342E-01    0.256E-02
DAV:  19    -0.150858875863E+03    0.81458E-06   -0.11695E-05 22864   0.130E-01
   1 F= -.15085888E+03 E0= -.15085888E+03  d E =-.198644E-93  mag=    24.0002

band    86 # energy    5.48020611 # occ.  1.00000000
ion      s     py     pz     px    dxy    dyz    dz2    dxz  x2-y2  fy3x2   fxyz   fyz2    fz3   fxz2   fzx2    fx3    tot
    1  0.000  0.000  0.000  0.125  0.000  0.000  0.000  0.000  0.000  0.000  0.000  0.000  0.000  0.000  0.000  0.000  0.125
    2  0.000  0.010  0.000  0.000  0.000  0.000  0.000  0.000  0.000  0.000  0.000  0.000  0.000  0.000  0.000  0.000  0.010
    3  0.000  0.000  0.000  0.125  0.000  0.000  0.000  0.000  0.000  0.000  0.000  0.000  0.000  0.000  0.000  0.000  0.125
    4  0.000  0.010  0.000  0.000  0.000  0.000  0.000  0.000  0.000  0.000  0.000  0.000  0.000  0.000  0.000  0.000  0.010
    5  0.000  0.010  0.000  0.000  0.000  0.000  0.000  0.000  0.000  0.000  0.000  0.000  0.000  0.000  0.000  0.000  0.010
    6  0.000  0.000  0.000  0.125  0.000  0.000  0.000  0.000  0.000  0.000  0.000  0.000  0.000  0.000  0.000  0.000  0.125
    7  0.000  0.010  0.000  0.000  0.000  0.000  0.000  0.000  0.000  0.000  0.000  0.000  0.000  0.000  0.000  0.000  0.010
    8  0.000  0.000  0.000  0.125  0.000  0.000  0.000  0.000  0.000  0.000  0.000  0.000  0.000  0.000  0.000  0.000  0.125
    9  0.000  0.000  0.000  0.000  0.015  0.000  0.000  0.000  0.000  0.000  0.001  0.000  0.000  0.000  0.000  0.000  0.016
   10  0.000  0.000  0.000  0.000  0.015  0.000  0.000  0.000  0.000  0.000  0.001  0.000  0.000  0.000  0.000  0.000  0.016
   11  0.000  0.000  0.000  0.000  0.005  0.000  0.000  0.007  0.000  0.000  0.000  0.000  0.000  0.000  0.000  0.000  0.012
   12  0.000  0.000  0.000  0.000  0.005  0.000  0.000  0.007  0.000  0.000  0.000  0.000  0.000  0.000  0.000  0.000  0.012
   13  0.000  0.000  0.000  0.000  0.126  0.005  0.000  0.000  0.000  0.000  0.000  0.000  0.000  0.000  0.000  0.000  0.131
   14  0.000  0.000  0.000  0.000  0.126  0.005  0.000  0.000  0.000  0.000  0.000  0.000  0.000  0.000  0.000  0.000  0.131
tot    0.000  0.040  0.000  0.501  0.293  0.011  0.000  0.014  0.000  0.000  0.002  0.000  0.000  0.000  0.000  0.000  0.860
```

In LAK+U, on a 7×6×6 mesh, the highest filled level is at 5.7243 eV. The settings and the last cycles are below, and then, as a sample of VASP's projections, those of the highest filled band of spin up at the first k-point. The atoms are 8 O, 4 Fe, 2 Ni, in that order.

```
ENCUT = 500
ISMEAR = 0
SIGMA = 0.03
ISPIN = 2
LDAU = True
LDAUL = -1 2 2
LDAUU = 0.0 2.8 2.4
METAGGA = LAK
LORBIT = 1
RWIGS = 0.85 1.32 1.24

       N       E                     dE             d eps       ncg     rms          rms(c)
DAV:  22    -0.333132318437E+02    0.32400E-04   -0.74313E-06 22496   0.101E-01    0.104E-02
DAV:  23    -0.333132458436E+02   -0.14000E-04   -0.49677E-06 22480   0.636E-02
   1 F= -.33313246E+02 E0= -.33313246E+02  d E =-.109629E-99  mag=    24.0000

band    86 # energy    5.72434847 # occ.  1.00000000
ion      s     py     pz     px    dxy    dyz    dz2    dxz  x2-y2  fy3x2   fxyz   fyz2    fz3   fxz2   fzx2    fx3    tot
    1  0.000  0.000  0.000  0.128  0.000  0.000  0.000  0.000  0.000  0.000  0.000  0.000  0.000  0.000  0.000  0.000  0.128
    2  0.000  0.006  0.000  0.000  0.000  0.000  0.000  0.000  0.000  0.000  0.000  0.000  0.000  0.000  0.000  0.000  0.006
    3  0.000  0.000  0.000  0.127  0.000  0.000  0.000  0.000  0.000  0.000  0.000  0.000  0.000  0.000  0.000  0.000  0.128
    4  0.000  0.006  0.000  0.000  0.000  0.000  0.000  0.000  0.000  0.000  0.000  0.000  0.000  0.000  0.000  0.000  0.006
    5  0.000  0.006  0.000  0.000  0.000  0.000  0.000  0.000  0.000  0.000  0.000  0.000  0.000  0.000  0.000  0.000  0.006
    6  0.000  0.000  0.000  0.127  0.000  0.000  0.000  0.000  0.000  0.000  0.000  0.000  0.000  0.000  0.000  0.000  0.128
    7  0.000  0.006  0.000  0.000  0.000  0.000  0.000  0.000  0.000  0.000  0.000  0.000  0.000  0.000  0.000  0.000  0.006
    8  0.000  0.000  0.000  0.128  0.000  0.000  0.000  0.000  0.000  0.000  0.000  0.000  0.000  0.000  0.000  0.000  0.128
    9  0.000  0.000  0.000  0.000  0.013  0.000  0.000  0.000  0.000  0.000  0.001  0.000  0.000  0.000  0.000  0.000  0.014
   10  0.000  0.000  0.000  0.000  0.013  0.000  0.000  0.000  0.000  0.000  0.001  0.000  0.000  0.000  0.000  0.000  0.014
   11  0.000  0.000  0.000  0.000  0.003  0.000  0.000  0.006  0.000  0.000  0.000  0.000  0.000  0.000  0.000  0.000  0.009
   12  0.000  0.000  0.000  0.000  0.003  0.000  0.000  0.006  0.000  0.000  0.000  0.000  0.000  0.000  0.000  0.000  0.009
   13  0.000  0.000  0.000  0.000  0.135  0.004  0.000  0.000  0.000  0.000  0.000  0.000  0.000  0.000  0.000  0.000  0.139
   14  0.000  0.000  0.000  0.000  0.136  0.004  0.000  0.000  0.000  0.000  0.000  0.000  0.000  0.000  0.000  0.000  0.139
tot    0.000  0.024  0.000  0.510  0.303  0.007  0.000  0.013  0.000  0.000  0.002  0.000  0.000  0.000  0.000  0.000  0.859
```

The filled states of r²SCAN+U, per eV and atom, summed from VASP's projections with a Gaussian of standard deviation 0.15 eV, and the two spectra in barns per eV and atom, are below. Rows with next to no filled states are left out.

| Binding energy (eV) | O s | O p | Fe s | Fe p | Fe d | Fe f | Ni s | Ni p | Ni d | At 1.5 keV | At 6 keV |
| --- | --- | --- | --- | --- | --- | --- | --- | --- | --- | --- | --- |
| -0.2 | 0.000 | 0.009 | 0.000 | 0.000 | 0.001 | 0.000 | 0.000 | 0.000 | 0.004 | 15.3 | 0.0741 |
| 0.0 | 0.000 | 0.073 | 0.000 | 0.001 | 0.010 | 0.001 | 0.000 | 0.000 | 0.035 | 41.1 | 0.204 |
| 0.2 | 0.001 | 0.175 | 0.000 | 0.002 | 0.027 | 0.002 | 0.000 | 0.000 | 0.083 | 74.4 | 0.381 |
| 0.4 | 0.001 | 0.195 | 0.000 | 0.004 | 0.038 | 0.002 | 0.000 | 0.001 | 0.091 | 112 | 0.593 |
| 0.6 | 0.002 | 0.226 | 0.001 | 0.007 | 0.061 | 0.003 | 0.000 | 0.001 | 0.126 | 178 | 0.947 |
| 0.8 | 0.003 | 0.283 | 0.002 | 0.011 | 0.086 | 0.004 | 0.001 | 0.002 | 0.315 | 281 | 1.49 |
| 1.0 | 0.004 | 0.282 | 0.003 | 0.013 | 0.092 | 0.004 | 0.001 | 0.003 | 0.505 | 378 | 2 |
| 1.2 | 0.003 | 0.269 | 0.005 | 0.014 | 0.092 | 0.004 | 0.001 | 0.003 | 0.597 | 402 | 2.15 |
| 1.4 | 0.003 | 0.253 | 0.004 | 0.012 | 0.074 | 0.005 | 0.001 | 0.004 | 0.416 | 332 | 1.84 |
| 1.6 | 0.002 | 0.225 | 0.002 | 0.011 | 0.049 | 0.004 | 0.001 | 0.005 | 0.179 | 240 | 1.43 |
| 1.8 | 0.002 | 0.251 | 0.003 | 0.013 | 0.042 | 0.004 | 0.001 | 0.006 | 0.165 | 209 | 1.37 |
| 2.0 | 0.003 | 0.317 | 0.005 | 0.017 | 0.047 | 0.006 | 0.002 | 0.008 | 0.249 | 238 | 1.63 |
| 2.2 | 0.003 | 0.362 | 0.007 | 0.020 | 0.055 | 0.007 | 0.003 | 0.009 | 0.323 | 270 | 1.88 |
| 2.4 | 0.003 | 0.355 | 0.008 | 0.018 | 0.060 | 0.006 | 0.004 | 0.008 | 0.296 | 269 | 1.91 |
| 2.6 | 0.003 | 0.358 | 0.006 | 0.016 | 0.068 | 0.006 | 0.004 | 0.008 | 0.224 | 245 | 1.79 |
| 2.8 | 0.003 | 0.397 | 0.006 | 0.017 | 0.081 | 0.007 | 0.003 | 0.010 | 0.177 | 224 | 1.72 |
| 3.0 | 0.004 | 0.430 | 0.006 | 0.022 | 0.100 | 0.007 | 0.003 | 0.012 | 0.150 | 213 | 1.75 |
| 3.2 | 0.004 | 0.406 | 0.008 | 0.026 | 0.108 | 0.007 | 0.004 | 0.012 | 0.135 | 206 | 1.81 |
| 3.4 | 0.004 | 0.366 | 0.009 | 0.028 | 0.110 | 0.006 | 0.004 | 0.011 | 0.113 | 199 | 1.87 |
| 3.6 | 0.004 | 0.375 | 0.011 | 0.031 | 0.122 | 0.006 | 0.004 | 0.010 | 0.098 | 198 | 1.96 |
| 3.8 | 0.005 | 0.413 | 0.013 | 0.034 | 0.148 | 0.007 | 0.005 | 0.010 | 0.090 | 201 | 2.07 |
| 4.0 | 0.005 | 0.396 | 0.013 | 0.031 | 0.163 | 0.006 | 0.006 | 0.008 | 0.088 | 200 | 2.12 |
| 4.2 | 0.005 | 0.324 | 0.012 | 0.024 | 0.145 | 0.004 | 0.008 | 0.007 | 0.090 | 193 | 2.1 |
| 4.4 | 0.006 | 0.262 | 0.013 | 0.019 | 0.123 | 0.003 | 0.010 | 0.006 | 0.102 | 189 | 2.1 |
| 4.6 | 0.006 | 0.244 | 0.013 | 0.019 | 0.117 | 0.003 | 0.009 | 0.006 | 0.115 | 193 | 2.16 |
| 4.8 | 0.005 | 0.265 | 0.016 | 0.022 | 0.122 | 0.003 | 0.008 | 0.007 | 0.126 | 204 | 2.34 |
| 5.0 | 0.005 | 0.272 | 0.023 | 0.020 | 0.123 | 0.003 | 0.010 | 0.007 | 0.141 | 214 | 2.61 |
| 5.2 | 0.004 | 0.260 | 0.030 | 0.015 | 0.112 | 0.003 | 0.013 | 0.004 | 0.152 | 215 | 2.83 |
| 5.4 | 0.003 | 0.238 | 0.033 | 0.015 | 0.107 | 0.003 | 0.012 | 0.003 | 0.136 | 202 | 2.9 |
| 5.6 | 0.003 | 0.231 | 0.037 | 0.019 | 0.101 | 0.003 | 0.010 | 0.004 | 0.092 | 174 | 2.73 |
| 5.8 | 0.003 | 0.191 | 0.032 | 0.018 | 0.075 | 0.002 | 0.007 | 0.005 | 0.053 | 137 | 2.24 |
| 6.0 | 0.002 | 0.099 | 0.016 | 0.009 | 0.066 | 0.001 | 0.004 | 0.002 | 0.029 | 115 | 1.62 |
| 6.2 | 0.003 | 0.060 | 0.010 | 0.005 | 0.169 | 0.001 | 0.002 | 0.001 | 0.018 | 137 | 1.29 |
| 6.4 | 0.004 | 0.054 | 0.008 | 0.004 | 0.451 | 0.001 | 0.002 | 0.001 | 0.018 | 197 | 1.31 |
| 6.6 | 0.003 | 0.057 | 0.007 | 0.003 | 0.644 | 0.001 | 0.001 | 0.001 | 0.019 | 249 | 1.41 |
| 6.8 | 0.003 | 0.065 | 0.005 | 0.003 | 0.625 | 0.001 | 0.001 | 0.001 | 0.020 | 264 | 1.4 |
| 7.0 | 0.002 | 0.080 | 0.004 | 0.004 | 0.587 | 0.001 | 0.001 | 0.002 | 0.021 | 252 | 1.32 |
| 7.2 | 0.002 | 0.086 | 0.004 | 0.005 | 0.491 | 0.001 | 0.001 | 0.002 | 0.019 | 229 | 1.25 |
| 7.4 | 0.001 | 0.092 | 0.006 | 0.005 | 0.431 | 0.001 | 0.002 | 0.002 | 0.012 | 216 | 1.28 |
| 7.6 | 0.001 | 0.116 | 0.008 | 0.006 | 0.477 | 0.001 | 0.004 | 0.002 | 0.008 | 221 | 1.39 |
| 7.8 | 0.001 | 0.147 | 0.008 | 0.007 | 0.573 | 0.001 | 0.004 | 0.002 | 0.008 | 219 | 1.39 |
| 8.0 | 0.001 | 0.119 | 0.006 | 0.006 | 0.443 | 0.001 | 0.003 | 0.002 | 0.006 | 179 | 1.16 |
| 8.2 | 0.000 | 0.058 | 0.004 | 0.003 | 0.191 | 0.000 | 0.002 | 0.001 | 0.003 | 113 | 0.795 |
| 8.4 | 0.000 | 0.034 | 0.005 | 0.002 | 0.095 | 0.000 | 0.001 | 0.001 | 0.002 | 58.7 | 0.481 |
| 8.6 | 0.000 | 0.013 | 0.002 | 0.001 | 0.036 | 0.000 | 0.000 | 0.000 | 0.001 | 26.1 | 0.245 |
| 8.8 | 0.000 | 0.001 | 0.000 | 0.000 | 0.004 | 0.000 | 0.000 | 0.000 | 0.000 | 8.72 | 0.0884 |
| 17.6 | 0.002 | 0.000 | 0.000 | 0.000 | 0.000 | 0.000 | 0.000 | 0.000 | 0.000 | 38.5 | 0.747 |
| 17.8 | 0.051 | 0.000 | 0.000 | 0.002 | 0.002 | 0.000 | 0.000 | 0.000 | 0.001 | 142 | 2.76 |
| 18.0 | 0.291 | 0.000 | 0.002 | 0.009 | 0.010 | 0.002 | 0.000 | 0.003 | 0.004 | 316 | 6.16 |
| 18.2 | 0.498 | 0.000 | 0.005 | 0.015 | 0.018 | 0.004 | 0.001 | 0.005 | 0.005 | 454 | 8.87 |
| 18.4 | 0.421 | 0.000 | 0.005 | 0.013 | 0.015 | 0.004 | 0.002 | 0.004 | 0.003 | 480 | 9.43 |
| 18.6 | 0.344 | 0.000 | 0.006 | 0.012 | 0.010 | 0.003 | 0.002 | 0.003 | 0.002 | 477 | 9.41 |
| 18.8 | 0.434 | 0.000 | 0.007 | 0.014 | 0.014 | 0.004 | 0.002 | 0.004 | 0.004 | 534 | 10.5 |
| 19.0 | 0.597 | 0.000 | 0.010 | 0.017 | 0.024 | 0.004 | 0.003 | 0.006 | 0.006 | 599 | 11.8 |
| 19.2 | 0.526 | 0.000 | 0.012 | 0.015 | 0.022 | 0.004 | 0.004 | 0.004 | 0.004 | 574 | 11.4 |
| 19.4 | 0.418 | 0.000 | 0.011 | 0.013 | 0.015 | 0.004 | 0.004 | 0.002 | 0.002 | 453 | 9.08 |
| 19.6 | 0.212 | 0.000 | 0.008 | 0.006 | 0.005 | 0.002 | 0.003 | 0.001 | 0.001 | 296 | 6.03 |
| 19.8 | 0.116 | 0.000 | 0.006 | 0.003 | 0.002 | 0.001 | 0.002 | 0.001 | 0.000 | 179 | 3.7 |
| 20.0 | 0.097 | 0.000 | 0.007 | 0.002 | 0.002 | 0.001 | 0.002 | 0.000 | 0.000 | 113 | 2.39 |
| 20.2 | 0.054 | 0.000 | 0.004 | 0.001 | 0.001 | 0.000 | 0.001 | 0.000 | 0.000 | 67.4 | 1.45 |
| 20.4 | 0.015 | 0.000 | 0.001 | 0.000 | 0.000 | 0.000 | 0.000 | 0.000 | 0.000 | 30.8 | 0.668 |
| 20.6 | 0.001 | 0.000 | 0.000 | 0.000 | 0.000 | 0.000 | 0.000 | 0.000 | 0.000 | 9.51 | 0.208 |

The peaks at 1.5 keV are below. A peak's place in LAK is the energy that has the same share of the electrons above it.

| Phase | Binding energy (eV) | In LAK (eV) | Height (b/eV per atom) | Made of |
| --- | --- | --- | --- | --- |
| Fe2NiO4 | 1.1 ± <0.1 | 1.1 | 402 | Ni d 81% |
| Fe2NiO4 | 2.3 ± 0.1 | 2.4 | 274 | Ni d 70%, O p 10% |
| Fe2NiO4 | 5.1 ± <0.1 | 5.1 | 216 | Ni d 44%, Fe d 21%, Fe s 10% |
| Fe2NiO4 | 6.8 ± 0.2 | 7.0 | 264 | Fe d 88% |
| Fe2NiO4 | 19.1 ± 0.5 | 19.6 | 601 | O s 94% |

### Cu2O, a competing phase

In r²SCAN, on a 7×7×7 mesh, the highest filled level is at 3.7344 eV. The settings and the last cycles are below, and then, as a sample of VASP's projections, those of the highest filled band at the first k-point. The atoms are 2 O, 4 Cu, in that order.

```
ENCUT = 500
ISMEAR = 0
SIGMA = 0.03
METAGGA = R2SCAN
LORBIT = 1
RWIGS = 0.85 1.32

       N       E                     dE             d eps       ncg     rms          rms(c)
DAV:   8    -0.584201168292E+02   -0.10592E-04   -0.41040E-05  1888   0.115E-01    0.907E-03
DAV:   9    -0.584201185926E+02   -0.17633E-05   -0.10341E-05  1416   0.395E-02
   1 F= -.58420119E+02 E0= -.58420119E+02  d E =-.913435E-22

band    28 # energy    3.73437249 # occ.  2.00000000
ion      s     py     pz     px    dxy    dyz    dz2    dxz  x2-y2  fy3x2   fxyz   fyz2    fz3   fxz2   fzx2    fx3    tot
    1  0.000  0.060  0.000  0.002  0.000  0.000  0.000  0.000  0.000  0.000  0.000  0.000  0.000  0.000  0.000  0.000  0.062
    2  0.000  0.060  0.000  0.002  0.000  0.000  0.000  0.000  0.000  0.000  0.000  0.000  0.000  0.000  0.000  0.000  0.062
    3  0.017  0.000  0.000  0.000  0.017  0.015  0.012  0.040  0.073  0.000  0.000  0.000  0.000  0.000  0.000  0.000  0.174
    4  0.034  0.000  0.000  0.000  0.035  0.039  0.024  0.065  0.037  0.000  0.000  0.000  0.000  0.000  0.000  0.000  0.234
    5  0.034  0.000  0.000  0.000  0.035  0.039  0.024  0.065  0.037  0.000  0.000  0.000  0.000  0.000  0.000  0.000  0.234
    6  0.017  0.000  0.000  0.000  0.017  0.015  0.012  0.040  0.073  0.000  0.000  0.000  0.000  0.000  0.000  0.000  0.174
tot    0.101  0.120  0.000  0.004  0.105  0.108  0.073  0.210  0.219  0.000  0.000  0.000  0.000  0.000  0.000  0.000  0.940
```

In LAK, on a 7×7×7 mesh, the highest filled level is at 4.1441 eV. The settings and the last cycles are below, and then, as a sample of VASP's projections, those of the highest filled band at the first k-point. The atoms are 2 O, 4 Cu, in that order.

```
ENCUT = 500
ISMEAR = 0
SIGMA = 0.03
METAGGA = LAK
LORBIT = 1
RWIGS = 0.85 1.32

       N       E                     dE             d eps       ncg     rms          rms(c)
DAV:   9     0.323217378646E+02    0.64191E-05   -0.78126E-06  1248   0.453E-02    0.808E-03
DAV:  10     0.323217393803E+02    0.15157E-05   -0.19103E-06  1224   0.246E-02
   1 F= 0.32321739E+02 E0= 0.32321739E+02  d E =-.528321E-17

band    28 # energy    4.14410398 # occ.  2.00000000
ion      s     py     pz     px    dxy    dyz    dz2    dxz  x2-y2  fy3x2   fxyz   fyz2    fz3   fxz2   fzx2    fx3    tot
    1  0.000  0.028  0.000  0.031  0.000  0.000  0.000  0.000  0.000  0.000  0.000  0.000  0.000  0.000  0.000  0.000  0.059
    2  0.000  0.028  0.000  0.031  0.000  0.000  0.000  0.000  0.000  0.000  0.000  0.000  0.000  0.000  0.000  0.000  0.059
    3  0.041  0.000  0.000  0.000  0.046  0.065  0.028  0.063  0.021  0.000  0.000  0.000  0.000  0.000  0.000  0.000  0.264
    4  0.010  0.000  0.000  0.000  0.011  0.018  0.007  0.016  0.083  0.000  0.000  0.000  0.000  0.000  0.000  0.000  0.146
    5  0.010  0.000  0.000  0.000  0.011  0.018  0.007  0.016  0.083  0.000  0.000  0.000  0.000  0.000  0.000  0.000  0.146
    6  0.041  0.000  0.000  0.000  0.046  0.065  0.028  0.063  0.021  0.000  0.000  0.000  0.000  0.000  0.000  0.000  0.264
tot    0.103  0.055  0.000  0.063  0.115  0.166  0.069  0.160  0.208  0.000  0.000  0.000  0.000  0.000  0.000  0.000  0.938
```

The filled states of r²SCAN, per eV and atom, summed from VASP's projections with a Gaussian of standard deviation 0.15 eV, and the two spectra in barns per eV and atom, are below. Rows with next to no filled states are left out.

| Binding energy (eV) | O s | O p | O d | Cu s | Cu p | Cu d | Cu f | At 1.5 keV | At 6 keV |
| --- | --- | --- | --- | --- | --- | --- | --- | --- | --- |
| -0.4 | 0.000 | 0.000 | 0.000 | 0.000 | 0.000 | 0.001 | 0.000 | 9.51 | 0.0954 |
| -0.2 | 0.000 | 0.002 | 0.000 | 0.002 | 0.000 | 0.013 | 0.000 | 43.1 | 0.43 |
| 0.0 | 0.000 | 0.015 | 0.000 | 0.012 | 0.000 | 0.089 | 0.000 | 135 | 1.34 |
| 0.2 | 0.000 | 0.045 | 0.000 | 0.036 | 0.002 | 0.277 | 0.001 | 311 | 3.06 |
| 0.4 | 0.001 | 0.091 | 0.000 | 0.080 | 0.007 | 0.628 | 0.004 | 525 | 5.12 |
| 0.6 | 0.002 | 0.112 | 0.000 | 0.112 | 0.012 | 0.896 | 0.005 | 632 | 6.08 |
| 0.8 | 0.002 | 0.066 | 0.000 | 0.069 | 0.011 | 0.610 | 0.003 | 569 | 5.25 |
| 1.0 | 0.001 | 0.040 | 0.000 | 0.031 | 0.010 | 0.361 | 0.002 | 515 | 4.19 |
| 1.2 | 0.001 | 0.086 | 0.001 | 0.032 | 0.023 | 0.653 | 0.005 | 670 | 4.5 |
| 1.4 | 0.001 | 0.126 | 0.001 | 0.028 | 0.034 | 1.095 | 0.007 | 1080 | 6.21 |
| 1.6 | 0.002 | 0.104 | 0.002 | 0.021 | 0.031 | 1.840 | 0.006 | 1750 | 9.07 |
| 1.8 | 0.002 | 0.072 | 0.003 | 0.015 | 0.025 | 3.442 | 0.005 | 2530 | 12.4 |
| 2.0 | 0.002 | 0.039 | 0.004 | 0.012 | 0.018 | 4.194 | 0.003 | 2990 | 14.3 |
| 2.2 | 0.001 | 0.020 | 0.005 | 0.010 | 0.020 | 3.654 | 0.003 | 2970 | 14.2 |
| 2.4 | 0.001 | 0.023 | 0.005 | 0.013 | 0.026 | 3.522 | 0.003 | 2640 | 12.8 |
| 2.6 | 0.001 | 0.025 | 0.005 | 0.016 | 0.025 | 2.631 | 0.003 | 2090 | 10.4 |
| 2.8 | 0.000 | 0.018 | 0.003 | 0.019 | 0.020 | 1.526 | 0.002 | 1510 | 8.02 |
| 3.0 | 0.000 | 0.012 | 0.003 | 0.038 | 0.021 | 1.334 | 0.001 | 1100 | 6.59 |
| 3.2 | 0.000 | 0.009 | 0.002 | 0.055 | 0.018 | 0.952 | 0.000 | 793 | 5.49 |
| 3.4 | 0.001 | 0.006 | 0.001 | 0.049 | 0.011 | 0.479 | 0.000 | 506 | 4.15 |
| 3.6 | 0.001 | 0.006 | 0.000 | 0.041 | 0.008 | 0.259 | 0.000 | 294 | 2.91 |
| 3.8 | 0.001 | 0.006 | 0.000 | 0.029 | 0.005 | 0.141 | 0.000 | 171 | 2 |
| 4.0 | 0.001 | 0.006 | 0.000 | 0.023 | 0.003 | 0.090 | 0.000 | 107 | 1.43 |
| 4.2 | 0.001 | 0.007 | 0.000 | 0.019 | 0.003 | 0.069 | 0.000 | 71.9 | 1.04 |
| 4.4 | 0.001 | 0.006 | 0.000 | 0.012 | 0.002 | 0.036 | 0.000 | 46.1 | 0.711 |
| 4.6 | 0.000 | 0.005 | 0.000 | 0.008 | 0.001 | 0.021 | 0.000 | 26.2 | 0.428 |
| 4.8 | 0.000 | 0.002 | 0.000 | 0.002 | 0.001 | 0.006 | 0.000 | 13.3 | 0.224 |
| 5.0 | 0.000 | 0.006 | 0.000 | 0.001 | 0.001 | 0.002 | 0.000 | 10 | 0.15 |
| 5.2 | 0.000 | 0.034 | 0.000 | 0.000 | 0.008 | 0.004 | 0.002 | 20.2 | 0.252 |
| 5.4 | 0.000 | 0.091 | 0.000 | 0.001 | 0.022 | 0.015 | 0.006 | 50.2 | 0.578 |
| 5.6 | 0.000 | 0.186 | 0.000 | 0.003 | 0.045 | 0.046 | 0.011 | 111 | 1.23 |
| 5.8 | 0.000 | 0.415 | 0.000 | 0.005 | 0.104 | 0.121 | 0.021 | 200 | 2.17 |
| 6.0 | 0.001 | 0.676 | 0.000 | 0.008 | 0.176 | 0.203 | 0.032 | 264 | 2.89 |
| 6.2 | 0.001 | 0.541 | 0.000 | 0.011 | 0.136 | 0.178 | 0.025 | 257 | 2.9 |
| 6.4 | 0.002 | 0.303 | 0.000 | 0.019 | 0.063 | 0.117 | 0.013 | 207 | 2.52 |
| 6.6 | 0.002 | 0.257 | 0.000 | 0.028 | 0.043 | 0.112 | 0.010 | 176 | 2.39 |
| 6.8 | 0.002 | 0.241 | 0.000 | 0.035 | 0.033 | 0.112 | 0.008 | 180 | 2.7 |
| 7.0 | 0.002 | 0.289 | 0.000 | 0.054 | 0.029 | 0.146 | 0.008 | 218 | 3.52 |
| 7.2 | 0.002 | 0.364 | 0.000 | 0.081 | 0.024 | 0.199 | 0.008 | 287 | 4.91 |
| 7.4 | 0.001 | 0.536 | 0.001 | 0.137 | 0.029 | 0.297 | 0.009 | 348 | 6.23 |
| 7.6 | 0.001 | 0.562 | 0.001 | 0.156 | 0.030 | 0.304 | 0.008 | 323 | 5.97 |
| 7.8 | 0.000 | 0.227 | 0.000 | 0.066 | 0.013 | 0.119 | 0.003 | 200 | 3.78 |
| 8.0 | 0.000 | 0.022 | 0.000 | 0.007 | 0.001 | 0.011 | 0.000 | 75.7 | 1.46 |
| 8.2 | 0.000 | 0.000 | 0.000 | 0.000 | 0.000 | 0.000 | 0.000 | 16.8 | 0.327 |
| 20.4 | 0.002 | 0.000 | 0.000 | 0.000 | 0.000 | 0.000 | 0.000 | 47 | 0.931 |
| 20.6 | 0.051 | 0.000 | 0.000 | 0.001 | 0.007 | 0.001 | 0.002 | 191 | 3.81 |
| 20.8 | 0.355 | 0.000 | 0.000 | 0.010 | 0.044 | 0.013 | 0.013 | 475 | 9.47 |
| 21.0 | 0.766 | 0.000 | 0.000 | 0.034 | 0.077 | 0.044 | 0.023 | 745 | 14.9 |
| 21.2 | 0.777 | 0.000 | 0.000 | 0.054 | 0.050 | 0.069 | 0.015 | 761 | 15.3 |
| 21.4 | 0.386 | 0.000 | 0.000 | 0.034 | 0.016 | 0.042 | 0.005 | 508 | 10.3 |
| 21.6 | 0.066 | 0.000 | 0.000 | 0.007 | 0.002 | 0.008 | 0.001 | 217 | 4.39 |
| 21.8 | 0.003 | 0.000 | 0.000 | 0.000 | 0.000 | 0.000 | 0.000 | 57.1 | 1.16 |

The peaks at 1.5 keV are below. A peak's place in LAK is the energy that has the same share of the electrons above it.

| Phase | Binding energy (eV) | In LAK (eV) | Height (b/eV per atom) | Made of |
| --- | --- | --- | --- | --- |
| Cu2O | 2.1 ± <0.1 | 2.1 | 3030 | Cu d 99% |
| Cu2O | 7.5 ± <0.1 | 7.5 | 351 | Cu d 58%, Cu s 26%, O p 11% |
| Cu2O | 21.1 ± 0.6 | 21.7 | 793 | O s 88% |

### NiO, a competing phase

In r²SCAN+U, on a 11×11×11 mesh, the highest filled level is at 6.8389 eV. The settings and the last cycles are below, and then, as a sample of VASP's projections, those of the highest filled band of spin up at the first k-point. The atoms are 1 O, 1 Ni, in that order.

```
ENCUT = 500
ISMEAR = 0
SIGMA = 0.03
ISPIN = 2
LDAU = True
LDAUL = -1 2
LDAUU = 0.0 2.4
METAGGA = R2SCAN
LORBIT = 1
RWIGS = 0.85 1.24

       N       E                     dE             d eps       ncg     rms          rms(c)
DAV:  16    -0.202866062577E+02    0.23321E-05   -0.72767E-06  7904   0.867E-02    0.473E-03
DAV:  17    -0.202866075777E+02   -0.13200E-05   -0.80004E-07  3560   0.423E-02
   1 F= -.20286608E+02 E0= -.20286608E+02  d E =-.275851E-29  mag=     2.0000

band    13 # energy    4.59988004 # occ.  1.00000000
ion      s     py     pz     px    dxy    dyz    dz2    dxz  x2-y2  fy3x2   fxyz   fyz2    fz3   fxz2   fzx2    fx3    tot
    1  0.000  0.122  0.487  0.121  0.000  0.000  0.000  0.000  0.000  0.000  0.000  0.000  0.000  0.000  0.000  0.000  0.731
    2  0.000  0.005  0.019  0.005  0.000  0.000  0.000  0.000  0.000  0.003  0.000  0.002  0.019  0.002  0.000  0.003  0.057
tot    0.000  0.127  0.506  0.126  0.000  0.000  0.000  0.000  0.000  0.003  0.000  0.002  0.019  0.002  0.000  0.003  0.787
```

In LAK+U, on a 11×11×11 mesh, the highest filled level is at 7.1035 eV. The settings and the last cycles are below, and then, as a sample of VASP's projections, those of the highest filled band of spin up at the first k-point. The atoms are 1 O, 1 Ni, in that order.

```
ENCUT = 500
ISMEAR = 0
SIGMA = 0.03
ISPIN = 2
LDAU = True
LDAUL = -1 2
LDAUU = 0.0 2.4
METAGGA = LAK
LORBIT = 1
RWIGS = 0.85 1.24

       N       E                     dE             d eps       ncg     rms          rms(c)
DAV:  19     0.123137999331E+01   -0.10782E-04   -0.50714E-07  4080   0.201E-02    0.115E-03
DAV:  20     0.123138177352E+01    0.17802E-05   -0.27903E-07  3248   0.179E-02
   1 F= 0.12313818E+01 E0= 0.12313818E+01  d E =-.250625E-31  mag=     2.0000

band    13 # energy    4.85078342 # occ.  1.00000000
ion      s     py     pz     px    dxy    dyz    dz2    dxz  x2-y2  fy3x2   fxyz   fyz2    fz3   fxz2   fzx2    fx3    tot
    1  0.000  0.365  0.000  0.365  0.000  0.000  0.000  0.000  0.000  0.000  0.000  0.000  0.000  0.000  0.000  0.000  0.729
    2  0.000  0.014  0.000  0.014  0.000  0.000  0.000  0.000  0.000  0.009  0.000  0.005  0.000  0.005  0.000  0.009  0.056
tot    0.000  0.379  0.000  0.379  0.000  0.000  0.000  0.000  0.000  0.009  0.000  0.005  0.000  0.005  0.000  0.009  0.786
```

The filled states of r²SCAN+U, per eV and atom, summed from VASP's projections with a Gaussian of standard deviation 0.15 eV, and the two spectra in barns per eV and atom, are below. Rows with next to no filled states are left out.

| Binding energy (eV) | O s | O p | Ni s | Ni p | Ni d | Ni f | At 1.5 keV | At 6 keV |
| --- | --- | --- | --- | --- | --- | --- | --- | --- |
| -0.4 | 0.000 | 0.001 | 0.000 | 0.000 | 0.000 | 0.000 | 3.99 | 0.0182 |
| -0.2 | 0.000 | 0.011 | 0.000 | 0.000 | 0.008 | 0.000 | 15.4 | 0.0718 |
| 0.0 | 0.000 | 0.056 | 0.000 | 0.000 | 0.041 | 0.000 | 39 | 0.188 |
| 0.2 | 0.000 | 0.127 | 0.000 | 0.002 | 0.094 | 0.001 | 68.6 | 0.342 |
| 0.4 | 0.001 | 0.172 | 0.000 | 0.004 | 0.129 | 0.001 | 88.5 | 0.459 |
| 0.6 | 0.001 | 0.141 | 0.001 | 0.004 | 0.104 | 0.001 | 100 | 0.548 |
| 0.8 | 0.001 | 0.139 | 0.001 | 0.005 | 0.110 | 0.002 | 144 | 0.823 |
| 1.0 | 0.003 | 0.207 | 0.002 | 0.011 | 0.240 | 0.003 | 279 | 1.6 |
| 1.2 | 0.003 | 0.334 | 0.008 | 0.019 | 0.642 | 0.006 | 525 | 2.97 |
| 1.4 | 0.003 | 0.405 | 0.018 | 0.021 | 1.214 | 0.008 | 791 | 4.37 |
| 1.6 | 0.004 | 0.360 | 0.017 | 0.019 | 1.486 | 0.007 | 922 | 4.99 |
| 1.8 | 0.004 | 0.340 | 0.011 | 0.021 | 1.245 | 0.007 | 876 | 4.72 |
| 2.0 | 0.004 | 0.286 | 0.009 | 0.019 | 0.941 | 0.006 | 784 | 4.36 |
| 2.2 | 0.005 | 0.229 | 0.019 | 0.014 | 0.974 | 0.005 | 775 | 4.58 |
| 2.4 | 0.010 | 0.262 | 0.035 | 0.015 | 1.299 | 0.005 | 780 | 4.79 |
| 2.6 | 0.007 | 0.177 | 0.021 | 0.012 | 0.919 | 0.004 | 684 | 4.09 |
| 2.8 | 0.003 | 0.095 | 0.005 | 0.008 | 0.631 | 0.002 | 580 | 3.14 |
| 3.0 | 0.002 | 0.100 | 0.001 | 0.007 | 0.833 | 0.003 | 585 | 2.87 |
| 3.2 | 0.001 | 0.162 | 0.001 | 0.012 | 0.949 | 0.004 | 652 | 3.16 |
| 3.4 | 0.003 | 0.301 | 0.003 | 0.019 | 0.975 | 0.006 | 714 | 3.61 |
| 3.6 | 0.009 | 0.439 | 0.009 | 0.024 | 1.098 | 0.007 | 730 | 3.9 |
| 3.8 | 0.013 | 0.402 | 0.011 | 0.020 | 0.976 | 0.005 | 628 | 3.53 |
| 4.0 | 0.007 | 0.243 | 0.008 | 0.014 | 0.489 | 0.003 | 425 | 2.49 |
| 4.2 | 0.002 | 0.151 | 0.004 | 0.012 | 0.204 | 0.002 | 249 | 1.54 |
| 4.4 | 0.001 | 0.129 | 0.002 | 0.013 | 0.171 | 0.001 | 177 | 1.17 |
| 4.6 | 0.002 | 0.154 | 0.004 | 0.019 | 0.207 | 0.002 | 179 | 1.25 |
| 4.8 | 0.002 | 0.181 | 0.007 | 0.024 | 0.259 | 0.002 | 196 | 1.42 |
| 5.0 | 0.002 | 0.150 | 0.006 | 0.020 | 0.231 | 0.002 | 203 | 1.51 |
| 5.2 | 0.002 | 0.164 | 0.008 | 0.022 | 0.240 | 0.002 | 213 | 1.64 |
| 5.4 | 0.003 | 0.182 | 0.010 | 0.023 | 0.286 | 0.002 | 234 | 1.91 |
| 5.6 | 0.004 | 0.201 | 0.015 | 0.025 | 0.262 | 0.002 | 272 | 2.4 |
| 5.8 | 0.004 | 0.322 | 0.023 | 0.046 | 0.376 | 0.003 | 335 | 3.11 |
| 6.0 | 0.005 | 0.386 | 0.033 | 0.051 | 0.449 | 0.003 | 396 | 3.69 |
| 6.2 | 0.004 | 0.373 | 0.033 | 0.037 | 0.542 | 0.002 | 413 | 3.86 |
| 6.4 | 0.003 | 0.326 | 0.038 | 0.027 | 0.471 | 0.002 | 360 | 3.6 |
| 6.6 | 0.002 | 0.208 | 0.035 | 0.019 | 0.223 | 0.001 | 266 | 3.16 |
| 6.8 | 0.002 | 0.184 | 0.040 | 0.015 | 0.156 | 0.001 | 198 | 2.94 |
| 7.0 | 0.002 | 0.200 | 0.050 | 0.013 | 0.161 | 0.001 | 159 | 2.75 |
| 7.2 | 0.001 | 0.123 | 0.036 | 0.006 | 0.091 | 0.001 | 115 | 2.2 |
| 7.4 | 0.001 | 0.068 | 0.023 | 0.002 | 0.042 | 0.000 | 68.4 | 1.44 |
| 7.6 | 0.000 | 0.031 | 0.012 | 0.001 | 0.018 | 0.000 | 34.6 | 0.8 |
| 7.8 | 0.000 | 0.012 | 0.005 | 0.000 | 0.007 | 0.000 | 15 | 0.372 |
| 8.0 | 0.000 | 0.003 | 0.001 | 0.000 | 0.001 | 0.000 | 5.28 | 0.136 |
| 18.2 | 0.018 | 0.000 | 0.000 | 0.000 | 0.001 | 0.000 | 101 | 1.96 |
| 18.4 | 0.200 | 0.000 | 0.001 | 0.005 | 0.008 | 0.001 | 272 | 5.27 |
| 18.6 | 0.513 | 0.000 | 0.003 | 0.015 | 0.017 | 0.003 | 455 | 8.86 |
| 18.8 | 0.461 | 0.000 | 0.005 | 0.015 | 0.012 | 0.003 | 564 | 11 |
| 19.0 | 0.528 | 0.000 | 0.007 | 0.016 | 0.017 | 0.003 | 640 | 12.6 |
| 19.2 | 0.726 | 0.000 | 0.010 | 0.022 | 0.024 | 0.004 | 661 | 13 |
| 19.4 | 0.473 | 0.000 | 0.012 | 0.015 | 0.012 | 0.003 | 542 | 10.8 |
| 19.6 | 0.258 | 0.000 | 0.012 | 0.008 | 0.003 | 0.001 | 358 | 7.29 |
| 19.8 | 0.162 | 0.000 | 0.011 | 0.004 | 0.001 | 0.001 | 220 | 4.58 |
| 20.0 | 0.104 | 0.000 | 0.008 | 0.002 | 0.000 | 0.000 | 135 | 2.89 |
| 20.2 | 0.059 | 0.000 | 0.006 | 0.001 | 0.000 | 0.000 | 80 | 1.74 |
| 20.4 | 0.029 | 0.000 | 0.003 | 0.000 | 0.000 | 0.000 | 42 | 0.922 |
| 20.6 | 0.009 | 0.000 | 0.001 | 0.000 | 0.000 | 0.000 | 17.8 | 0.394 |
| 20.8 | 0.001 | 0.000 | 0.000 | 0.000 | 0.000 | 0.000 | 5.45 | 0.122 |

The peaks at 1.5 keV are below. A peak's place in LAK is the energy that has the same share of the electrons above it.

| Phase | Binding energy (eV) | In LAK (eV) | Height (b/eV per atom) | Made of |
| --- | --- | --- | --- | --- |
| NiO | 1.6 ± <0.1 | 1.6 | 922 | Ni d 93% |
| NiO | 3.5 ± 0.1 | 3.6 | 732 | Ni d 92% |
| NiO | 6.2 ± <0.1 | 6.2 | 413 | Ni d 77% |
| NiO | 19.1 ± 0.5 | 19.6 | 665 | O s 95% |

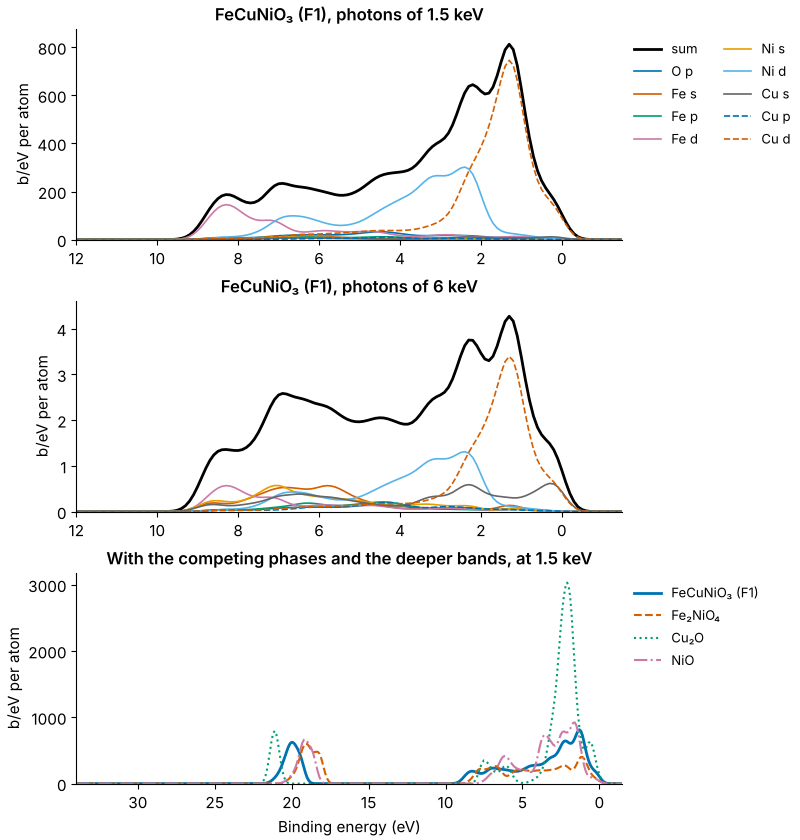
The valence photoemission of FeCuNiO3 (F1) in r²SCAN+U without spin–orbit coupling, by orbital at two photon energies, and beside its competing phases. Each crystal's energies are counted from its own valence top, or Fermi level if it has no gap, and lines are drawn 0.6 eV wide. The first two panels are scaled to the upper band, so a deeper peak may run off them.


Each is the whole time from the start to the converged result. Like runs can differ several times over from one machine to another.

```
```

## Surface energies, cleavage and equilibrium shape of FeCuNiO₃, polymorph F1

### Set-up

The slabs are cut from F1-4, the ordering of polymorph F1 that stands for the most weight at 300 K, 65%. All the spins start parallel. No other order or filling of the orbitals was tried in the slabs. U is 2.8 eV on Fe and 2.4 eV on Ni, as calculated for this crystal. The crystal's cell and atoms were relaxed without U, and are kept. Miller indices refer to the conventional C2 cell with a = 10.370, b = 5.968 and c = 16.340 Å, α = 90.0°, β = 96.1° and γ = 90.0°.

A face's energy γ is what it costs to make a unit of its area, found from a slab with two faces: γ = (E_slab − N e_crystal)/2A, where the slab has N atoms and A is the area of one side. It sets which faces a crystal shows, where it cleaves, and how much small particles or thin films pay for their surface.

The many faces and cuts are ranked first in PET-OMat, an open machine-learned potential trained on PBE and PBE+U, with the D3 dispersion correction added. D3 alone treats Fe as Cu and Ni as Cu. The faces tried are the lattice's densest planes and those whose planes of atoms lie furthest apart. Each is cut between every two planes of atoms, through a plane whose atoms can be shared between the two sides, and along the path that breaks the weakest bonds, which needn't be flat. Every slab has the crystal's own composition. The lowest cuts are relaxed with their middle held, first in their own symmetry and then after a random shake of 0.1 Å.

### The ranking in PET-OMat

| Face | Spacing of lattice planes (Å) | Widest empty space between planes of atoms (Å) | Faces of its kind, with their opposites |
| --- | --- | --- | --- |
| (001) | 16.25 | 1.81 | 2 |
| (110) | 5.17 | 0.39 | 4 |
| (100) | 5.16 | 0.37 | 2 |
| (2 0 −1) | 5.07 | 0.37 | 2 |
| (1 1 −1) | 5.00 | 0.56 | 4 |
| (111) | 4.85 | 0.60 | 4 |
| (201) | 4.77 | 0.41 | 2 |
| (1 0 −1) | 4.58 | 0.28 | 2 |
| (1 1 −2) | 4.47 | 0.41 | 4 |
| (112) | 4.26 | 0.46 | 4 |
| (010) | 2.98 | 1.45 | 2 |
| (6 2 −1) | 1.50 | 1.45 | 4 |
| (229) | 1.44 | 1.15 | 4 |
| (2 0 −5) | 2.89 | 1.14 | 2 |

(6 2 −1) and (229) gave no usable slab, being too large or rejected as below.

For the cuts that were relaxed the program returned the following, with energies in J/m². Each relaxation has at most 90 steps, and a shake is kept only if it gains over 0.02 J/m² and 4%. A result is rejected if an atom moves over 3 Å, atoms come too close, the slab swells by 2.4 Å or its surface energy falls below −0.03 J/m², which may also drop a real reconstruction. Broken bonds are counted for one surface cell, whose area is given. A bond's cutoff is put in the widest gap among that pair's distances in the crystal, between 1.15 and 1.4 times the shortest, which gives 2.32 Å for Cu–O, 2.46 Å for Fe–O and 2.54 Å for Ni–O.

| Face | Atoms | Area (Å²) | Like sides | Broken bonds | Largest move (Å) | As cut | Relaxed | Shaken |
| --- | --- | --- | --- | --- | --- | --- | --- | --- |
| (201) | 96 | 105.4 | no | 8 Ni–O, 8 Fe–O | 0.15 | 1.271 | 1.157 | 1.157 |
| (201) | 96 | 105.4 | no | 8 Ni–O, 8 Fe–O | 0.15 | 1.272 | 1.158 | 1.158 |
| (1 1 −2) | 144 | 112.5 | no | 8 Fe–O, 2 Cu–O, 8 Ni–O | 0.72 | 1.470 | 1.277 | 1.277 |
| (1 1 −2) | 144 | 112.5 | no | 2 Cu–O, 8 Fe–O, 8 Ni–O | 0.69 | 1.477 | 1.288 | 1.288 |
| (1 1 −1) | 192 | 201.1 | no | 20 Ni–O, 16 Fe–O | 0.30 | 1.606 | 1.330 | 1.330 |
| (1 1 −1) | 96 | 100.6 | no | 10 Ni–O, 8 Fe–O | 0.30 | 1.606 | 1.330 | 1.330 |
| (1 1 −2) | 144 | 112.5 | no | 11 Fe–O, 11 Ni–O | 0.88 | 1.700 | 1.396 | 1.396 |
| (201) | 192 | 210.8 | no | 18 Ni–O, 16 Fe–O, 2 Cu–O | 0.58 | 1.595 | 1.411 | 1.411 |
| (201) | 96 | 105.4 | no | 9 Ni–O, 8 Fe–O, 1 Cu–O | 0.58 | 1.595 | 1.411 | 1.411 |
| (1 1 −1) | 96 | 100.6 | no | 6 Fe–O, 12 Ni–O | 0.39 | 1.754 | 1.501 | 1.501 |
| (010) | 192 | 168.5 | no | 18 Ni–O, 16 Fe–O | 0.48 | 1.923 | 1.585 | 1.585 |
| (010) | 192 | 168.5 | no | 16 Ni–O, 16 Fe–O | 0.34 | 1.841 | 1.595 | 1.595 |
| (010) | 192 | 168.5 | no | 16 Ni–O, 16 Fe–O | 0.34 | 1.848 | 1.599 | 1.599 |
| (100) | 96 | 97.5 | yes | 10 Fe–O, 10 Ni–O | 0.47 | 1.990 | 1.625 | 1.625 |
| (100) | 96 | 97.5 | yes | 10 Ni–O, 10 Fe–O | 0.48 | 1.992 | 1.626 | 1.626 |
| (100) | 96 | 97.5 | no | 10 Ni–O, 10 Fe–O | 0.48 | 2.002 | 1.639 | 1.639 |
| (100) | 96 | 97.5 | no | 10 Ni–O, 10 Fe–O | 0.49 | 2.002 | 1.640 | 1.640 |
| (100) | 96 | 97.5 | yes | 10 Ni–O, 10 Fe–O | 0.48 | 2.007 | 1.652 | 1.652 |
| (110) | 96 | 97.3 | no | 16 Ni–O, 6 Fe–O | 0.39 | 2.210 | 1.845 | 1.845 |
| (100) | 96 | 97.5 | no | 10 Fe–O, 10 Ni–O | 0.27 | 2.299 | 1.901 | 1.901 |
| (100) | 96 | 97.5 | no | 10 Fe–O, 10 Ni–O | 0.26 | 2.300 | 1.902 | 1.902 |
| (110) | 96 | 97.3 | no | 15 Ni–O, 7 Fe–O | 1.90 | 2.477 | 1.991 | 1.991 |
| (2 0 −5) | 192 | 174.0 | no | 16 Fe–O, 16 Ni–O, 8 Cu–O | 1.69 | 2.622 | 2.078 | 2.078 |
| (2 0 −5) | 192 | 174.0 | no | 16 Fe–O, 16 Ni–O, 8 Cu–O | 1.41 | 2.623 | 2.078 | 2.085 |
| (110) | 192 | 194.7 | no | 18 Fe–O, 26 Ni–O | 0.36 | 2.536 | 2.106 | 2.106 |
| (110) | 96 | 97.3 | no | 9 Fe–O, 13 Ni–O | 0.36 | 2.536 | 2.106 | 2.106 |
| (110) | 192 | 194.7 | no | 18 Fe–O, 26 Ni–O | 0.40 | 2.537 | 2.106 | 2.106 |
| (2 0 −1) | 96 | 99.2 | no | 14 Ni–O, 10 Fe–O | 0.51 | 2.420 | 2.107 | 2.107 |
| (112) | 144 | 118.1 | no | 18 Ni–O, 12 Fe–O | 0.38 | 2.544 | 2.169 | 2.169 |
| (111) | 96 | 103.7 | no | 17 Ni–O, 9 Fe–O | 0.51 | 2.505 | 2.177 | 2.177 |
| (2 0 −1) | 96 | 99.2 | no | 12 Fe–O, 12 Ni–O | 1.88 | 2.806 | 2.210 | 2.210 |
| (2 0 −1) | 96 | 99.2 | no | 12 Ni–O, 12 Fe–O | 1.92 | 2.811 | 2.226 | 2.226 |
| (2 0 −1) | 96 | 99.2 | no | 12 Ni–O, 12 Fe–O | 1.92 | 2.811 | 2.226 | 2.226 |
| (111) | 96 | 103.7 | no | 18 Ni–O, 8 Fe–O | 0.39 | 2.448 | 2.235 | 2.235 |
| (112) | 144 | 118.1 | no | 18 Ni–O, 14 Fe–O | 0.81 | 2.653 | 2.244 | 2.244 |
| (1 0 −1) | 96 | 109.9 | no | 12 Fe–O, 16 Ni–O | 0.46 | 2.503 | 2.246 | 2.246 |
| (1 0 −1) | 96 | 109.9 | no | 14 Ni–O, 14 Fe–O | 0.52 | 2.701 | 2.267 | 2.267 |
| (112) | 144 | 118.1 | no | 19 Ni–O, 13 Fe–O | 0.80 | 2.663 | 2.277 | 2.220 |
| (110) | 96 | 97.3 | no | 9 Fe–O, 13 Ni–O | 0.27 | 2.688 | 2.279 | 2.279 |
| (112) | 144 | 118.1 | no | 18 Ni–O, 12 Fe–O | 0.34 | 2.740 | 2.310 | 2.310 |
| (111) | 96 | 103.7 | no | 17 Ni–O, 9 Fe–O | 0.50 | 2.649 | 2.334 | 2.334 |
| (111) | 96 | 103.7 | no | 15 Ni–O, 7 Fe–O, 4 Cu–O | 0.72 | 2.997 | 2.394 | 2.394 |
| (001) | 48 | 30.9 | no | 4 Cu–O | 0.52 | 2.683 | 2.403 | 2.403 |
| (1 0 −1) | 96 | 109.9 | no | 14 Ni–O, 14 Fe–O | 0.38 | 2.861 | 2.403 | 2.403 |
| (111) | 96 | 103.7 | no | 15 Ni–O, 7 Fe–O, 4 Cu–O | 0.72 | 2.999 | 2.404 | 2.404 |
| (2 0 −1) | 96 | 99.2 | no | 12 Ni–O, 12 Fe–O | 1.28 | 2.918 | 2.416 | 2.416 |
| (001) | 48 | 30.9 | no | 4 Cu–O | 0.49 | 2.713 | 2.427 | 2.421 |
| (111) | 96 | 103.7 | no | 8 Fe–O, 3 Cu–O, 15 Ni–O | 1.24 | 3.063 | 2.535 | 2.535 |
| (001) | 48 | 30.9 | no | 4 Cu–O | 0.48 | 2.805 | 2.565 | 2.566 |
| (001) | 48 | 30.9 | no | 4 Cu–O | 0.50 | 2.831 | 2.579 | 2.579 |
| (1 0 −1) | 96 | 109.9 | no | 13 Fe–O, 1 Cu–O, 14 Ni–O | 1.51 | 3.078 | 2.581 | 2.581 |
| (1 0 −1) | 96 | 109.9 | no | 13 Fe–O, 1 Cu–O, 14 Ni–O | 1.51 | 3.077 | 2.581 | 2.581 |
| (1 0 −1) | 96 | 109.9 | yes | 12 Fe–O, 12 Ni–O, 4 Cu–O | 0.74 | 3.199 | 2.660 | 2.660 |
| (001) | 48 | 30.9 | no | 6 Ni–O, 6 Fe–O | 0.23 | 4.167 | 3.677 | 3.677 |

A face's best cut is its lowest, though a tie within 5% goes to one with like sides, and then to the one with fewest atoms.

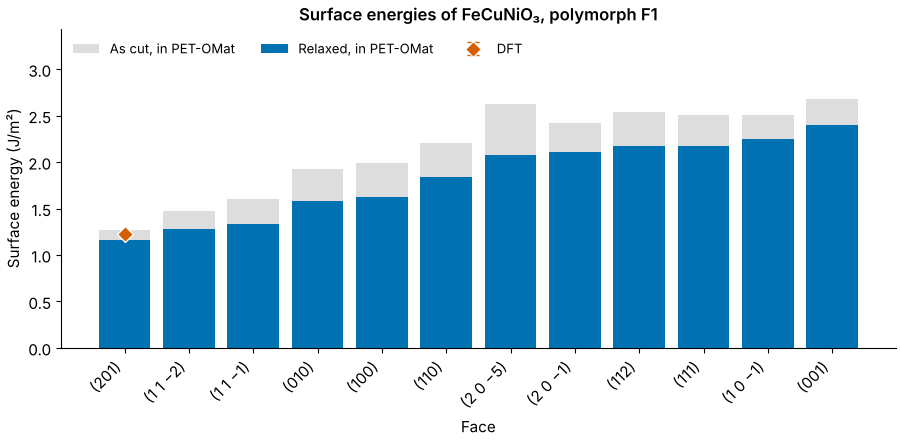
The energy of each face's best cut, before and after relaxing in PET-OMat, and in DFT for the faces that were run there, with their numerical errors where those are larger than the markers.

### The equilibrium shape

By Wulff's construction, the shape of least surface energy for its volume has each face at a distance from the centre in proportion to its γ. A face whose plane lies outside the others' doesn't appear. Where a slab's sides differ, both get their mean energy.

| Face | γ (J/m²) | Share of the area |
| --- | --- | --- |
| (201) | 1.157 | 34% |
| (1 1 −2) | 1.277 | 50% |
| (1 1 −1) | 1.330 | 15% |
| (010) | 1.585 | under 1% |
| (100) | 1.625 | none |
| (110) | 1.845 | none |
| (2 0 −5) | 2.078 | under 1% |
| (2 0 −1) | 2.107 | none |
| (112) | 2.169 | none |
| (111) | 2.177 | none |
| (1 0 −1) | 2.246 | none |
| (001) | 2.403 | under 1% |

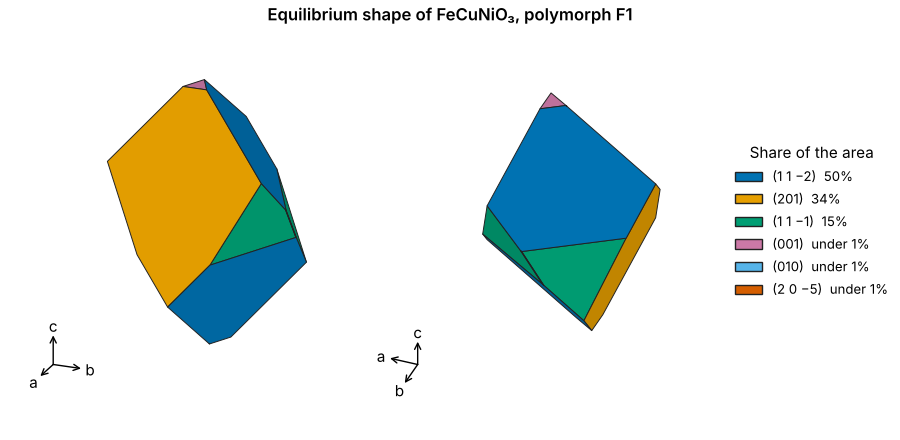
The equilibrium shape by Wulff's construction from PET-OMat's surface energies, seen from two directions. Faces that symmetry makes equal share a colour with their opposites, and the arrows are the cell's edges. It lacks (6 2 −1), (229), which gave no usable slab.

The mean over the area is Σ share × γ = 1.250 J/m², and the faces' spread about it is 8% of that. With the distances in units of γ, the shape has an area of 36.67 and a volume of 15.28, so its shape factor A/V^(2/3) is 5.96, against (36π)^(1/3) = 4.84 for a sphere. The crystal has 10.48 Å³ an atom, so a particle whose volume is that of a cube of side L has a surface energy per atom of 78.03 meV/Å² × 5.96 × 10.48 Å³/L, which is 97 meV for 5 nm, 24 meV for 20 nm and 5 meV for 100 nm.

### Slabs in DFT

The face (201) is calculated in r²SCAN+rVV10+U, in VASP with a 600 eV cutoff. Each run starts from PET-OMat's slab. After each DFT point, the next geometry is the least of PET-OMat's energy with its slope corrected to DFT's forces, within 0.2 Å.

#### The (201) face

The slab has 96 atoms in 2 repeats of the crystal, and as cut is 9.3 Å thick between its outermost atoms, with 14.1 Å of vacuum. Its surface cell is 5.968 by 17.907 Å at 80.4°, with an area of 105.38 Å², and its k-mesh is 4×2×1. The cut breaks 8 Ni–O bonds and 8 Fe–O bonds in each surface cell. For speed the projectors are applied in real space, here and in the crystal's run. Its two sides differ, so a dipole correction is applied, and the energy is the mean of the two. The 44 atoms nearest the middle are held.

The crystal itself is calculated first, in a cell with the same surface vectors and a 4×2×5 mesh, so that errors of the mesh cancel. VASP printed:

```
  FREE ENERGIE OF THE ION-ELECTRON SYSTEM (eV)
  ---------------------------------------------------
  free  energy   TOTEN  =      -486.48025432 eV

  energy  without entropy=     -486.48025432  energy(sigma->0) =     -486.48025432

 POSITION                                       TOTAL-FORCE (eV/Angst)
 -----------------------------------------------------------------------------------
      1.51760      5.37961      1.87107         0.086602     -0.054911     -0.073189
      5.98001      3.65460      0.20308         0.101298      0.124289     -0.012585
      5.95479      9.96401      2.88713        -0.083878     -0.144684     -0.112658
      1.46353      8.22873      1.20374        -0.093048      0.062354     -0.022944
      5.96204     15.92737      3.55581         0.002605     -0.195405     -0.074166
      0.00468     13.30991      4.32307         0.001090      0.186164      0.081797
      3.00291      4.36050      4.24896         0.071935     -0.044093     -0.077776
      2.97054      3.64246      0.21007        -0.084708      0.143698      0.114029
      2.99576      9.95417      2.89441         0.103671     -0.123740      0.012600
      3.00254      7.21874      3.61914         0.072489      0.045121      0.076342
      2.98859     15.92091      3.55289        -0.000908     -0.183758     -0.082513
      2.97782     13.30517      4.32130         0.004496      0.193822      0.070789
     -0.01524      4.36958      4.28649        -0.087072     -0.072571      0.023175
      4.46782      2.62564      2.59734        -0.085637      0.147159      0.112928
      7.45114     10.98034      0.50027        -0.084181     -0.147702     -0.115521
     -0.01527      7.20910      3.58163        -0.086101      0.074095     -0.026104
      7.45955     16.93334      1.16369         0.009756     -0.181193     -0.078942
      1.49047     14.32576      1.94175         0.013067      0.183934      0.079303
      4.44777      5.37889      1.89316        -0.092150     -0.060947      0.019684
      1.50603      2.64390      2.58724         0.099802      0.120801     -0.013189
      4.48931     10.96516      0.51050         0.102793     -0.120219      0.013484
      4.50153      8.22856      1.22549         0.087020      0.053192      0.072210
      4.47513     16.94391      1.17556        -0.010032     -0.190772     -0.088703
      4.47557     14.31756      1.93077        -0.010384      0.191412      0.085360
     -1.50437      2.80892      4.54830         0.014462     -0.150486     -0.063116
      5.96118      9.78075      0.93422        -0.003484      0.155215      0.063218
      1.49155     14.62666      3.94425        -0.000636     -0.010944      0.002606
      2.97863      3.82678      2.16323        -0.004162     -0.153154     -0.068837
      5.96665     15.63010      1.55277        -0.013296      0.001569      0.002809
      4.46288      8.77004      3.32085         0.010868      0.153914      0.063528
      2.98478     15.62926      1.55222         0.009139      0.000749      0.005388
      4.47605     14.60584      3.93320        -0.003981      0.009101      0.001720
      5.96533      6.79228      1.55008        -0.003268     -0.017555      0.022030
      1.49489      8.70496      3.30009        -0.021551      0.062399      0.020380
      2.98110      6.81594      1.54633         0.000318      0.017552     -0.021446
      0.00395      3.88708      2.18263        -0.019800     -0.061549     -0.006276
      4.48425      5.78943      3.93384         0.048281     -0.001714      0.002864
      1.49527      2.87378      4.56822        -0.024441     -0.065750     -0.013179
      2.98791      9.72022      0.91421        -0.017279      0.060758      0.014184
      1.47850      5.78923      3.93349        -0.033407     -0.004736     -0.001068
      2.97129     -0.05422      4.27383         0.008246      0.032436      0.009430
      0.01454     11.63617      3.61541        -0.002132     -0.007758     -0.008540
      0.01468     -0.06055      4.25612        -0.002022      0.003058      0.006782
      2.96890     11.63228      3.59907         0.009641     -0.030940     -0.011674
      4.48960      0.95109      1.87044        -0.004631      0.006082      0.003496
      1.50272     12.65188      1.23263        -0.002181     -0.008024     -0.007555
      1.48378      0.96276      1.89210         0.009256      0.033137      0.007267
      4.46648     12.64434      1.21057         0.007534     -0.029405     -0.007419
 -----------------------------------------------------------------------------------
    total drift:                                0.002857     -0.045453      0.011887
```

Its 48 atoms have −486.4803 eV, or −10.13501 eV each, and its largest force is 0.211 eV/Å. Those leftover forces are taken off the slab's, and the work that they do is added back to its energy, so that only the face moves the atoms.

The slab's point 1:

```
       N       E                     dE             d eps       ncg     rms          rms(c)
DAV:   1    -0.956815678401E+03   -0.95682E+03   -0.36924E-05 11265   0.165E-01    0.144E-01
DAV:   2    -0.956815831489E+03   -0.15309E-03   -0.48376E-04 15855   0.359E-01    0.266E-01
DAV:   3    -0.956815754276E+03    0.77212E-04   -0.32926E-04 15915   0.216E-01    0.784E-02
DAV:   4    -0.956815857385E+03   -0.10311E-03   -0.78497E-05 13515   0.120E-01    0.945E-02
DAV:   5    -0.956815922318E+03   -0.64933E-04   -0.12771E-04 12975   0.141E-01    0.103E-01
DAV:   6    -0.956815976509E+03   -0.54190E-04   -0.17139E-04 14445   0.115E-01    0.671E-02
DAV:   7    -0.956816027784E+03   -0.51275E-04   -0.10251E-04 13110   0.832E-02    0.108E-01
DAV:   8    -0.956816062594E+03   -0.34810E-04   -0.17934E-04 13245   0.114E-01    0.871E-02
DAV:   9    -0.956816152026E+03   -0.89432E-04   -0.18101E-04 13545   0.116E-01    0.894E-02
DAV:  10    -0.956816212053E+03   -0.60027E-04   -0.16029E-04 13665   0.804E-02    0.701E-02
DAV:  11    -0.956816309006E+03   -0.96952E-04   -0.11716E-04 13605   0.788E-02    0.610E-02
DAV:  12    -0.956816683191E+03   -0.37419E-03   -0.54020E-04 17115   0.219E-01    0.103E-01
DAV:  13    -0.956816794805E+03   -0.11161E-03   -0.51016E-04 19860   0.112E-01    0.320E-02
DAV:  14    -0.956816892813E+03   -0.98008E-04   -0.13746E-04 15060   0.100E-01    0.320E-02
DAV:  15    -0.956817148154E+03   -0.25534E-03   -0.53364E-04 18120   0.199E-01    0.244E-02
DAV:  16    -0.956817305429E+03   -0.15728E-03   -0.51010E-04 17655   0.179E-01    0.407E-02
DAV:  17    -0.956817321504E+03   -0.16075E-04   -0.27120E-04 16815   0.698E-02
   1 F= -.95681732E+03 E0= -.95680851E+03  d E =-.176284E-01  mag=   109.9316

  FREE ENERGIE OF THE ION-ELECTRON SYSTEM (eV)
  ---------------------------------------------------
  free  energy   TOTEN  =      -956.81732150 eV

  energy  without entropy=     -956.79969313  energy(sigma->0) =     -956.80850732

 dipolmoment           0.000000      0.000000      0.002969 electrons x Angstroem

 POSITION                                       TOTAL-FORCE (eV/Angst)
 -----------------------------------------------------------------------------------
      5.96988      9.93679      7.12379        -0.085090     -0.278656      0.035131
      3.02753      9.92136      7.10608         0.160676     -0.304863      0.110260
      2.98868     15.91480      7.73469        -0.011872     -0.379540     -0.029914
      5.96389     15.91865      7.73843         0.008718     -0.394663     -0.003457
      5.93649      7.20117      7.78008        -0.103043      0.065538     -0.050362
      3.00280      7.21708      7.84793         0.081368     -0.012254      0.083702
      2.95420      4.40856      8.44536         0.172334     -0.209415     -0.230463
      5.98532      4.40179      8.43416        -0.391660     -0.447606     -0.107250
      2.97769     13.33509      8.40744         0.023169      0.316658      0.088704
      5.97275     13.34318      8.40648         0.000042      0.304340      0.100374
      2.96208      1.64042      9.07236         0.417328      0.525520     -0.223031
      5.99008      1.62673      9.11877        -0.139051      0.243196     -0.085194
      4.46991      8.94955      9.50331        -0.049727     -0.140084     -0.145442
      7.47245      8.93724      9.49377         0.092404     -0.125461     -0.075845
      4.47605     14.90439     10.11787         0.012743     -0.309132      0.066633
      7.46011     14.91496     10.12973        -0.009099     -0.307104      0.032357
      4.44851      6.19979     10.15791        -0.034378      0.008160      0.007385
      1.51803      6.19961     10.17966         0.022777      0.092108      0.191890
      4.50258      3.35067     10.82524         0.123153     -0.197950      0.062436
      1.46427      3.34995     10.84733        -0.082609     -0.212705     -0.161881
      7.46055     12.28861     10.88494        -0.007792      0.353112      0.102775
      4.47545     12.29681     10.89592         0.013607      0.352970      0.098529
      4.49101      0.61496     11.54141         0.082902      0.014990     -0.222040
      1.48432      0.59670     11.55151        -0.076670      0.124549     -0.130825
      2.97129      7.93506     11.84130        -0.056000     -0.119171      0.109629
      5.98074      7.92522     11.84858         0.075976     -0.023086      0.235243
      5.97356     13.89196     12.50706        -0.001659     -0.351324     -0.097128
      2.97854     13.89842     12.50998         0.007227     -0.355455     -0.080759
      2.96971      5.18015     12.53580        -0.126294      0.236021      0.225450
      5.98752      5.18979     12.57331         0.166190      0.198182     -0.092053
      5.98788      2.33155     13.20313         0.107360     -0.016012     -0.105309
      2.96973      2.34063     13.24066        -0.140489     -0.086974     -0.106736
      5.96279     11.27623     13.27547         0.007158      0.295478     -0.070415
      2.98966     11.28096     13.27725        -0.000686      0.336006     -0.030215
      2.99150     17.25240     13.89611         0.090316      0.103688      0.078513
      5.95807     17.24300     13.88916        -0.037137      0.139776      0.147953
      1.52604      6.91014     14.26745        -0.197774     -0.283214      0.105311
      4.45559      6.89270     14.32233         0.460447     -0.553215      0.224954
      7.45918     12.83911     14.98869         0.020646     -0.308938     -0.107589
      4.47947     12.85491     15.00194        -0.010313     -0.311835     -0.114083
      1.50093      4.13737     14.96604        -0.420703      0.459640      0.110611
      4.46012      4.11941     14.93794         0.218050      0.274386      0.207993
      1.50086      1.32409     15.53544         0.085152      0.006805     -0.082346
      4.45249      1.32673     15.61803        -0.116093     -0.066509      0.032461
      4.47509     10.26762     15.65492        -0.018597      0.419036      0.030236
      7.46332     10.26780     15.66869         0.002953      0.407565      0.014298
      4.52276     16.27572     16.29078         0.175623      0.295879     -0.110123
      7.46748     16.24460     16.26389        -0.077498      0.303341     -0.029553
      4.51209      8.80270      7.53037         0.011634      0.308079      0.170939
      4.47742     14.74562      8.14447         0.008348      0.129602      0.216841
      7.46163     14.76406      8.15286        -0.034877      0.115538      0.223956
      4.46161      2.92369      8.64228        -0.014774     -0.115825      0.850597
      2.97768      7.75180      9.88839         0.010193     -0.094289     -0.433459
      5.96976     13.60031     10.50639         0.002096     -0.153042     -0.505241
      2.98315     13.60116     10.50694        -0.026230     -0.154854     -0.489748
      5.96361      1.79784     11.11740        -0.278546      0.160270     -0.650582
      1.47938      6.74110     12.27502        -0.228257     -0.181824      0.591745
      7.46103     12.57690     12.88737         0.009063      0.157442      0.485575
      4.47652     12.59771     12.89842        -0.005101      0.139862      0.513143
      1.48061      0.77997     13.50247         0.087498      0.100903      0.469103
      5.96390      5.61394     14.75462        -0.066262      0.073659     -0.889998
      2.98488     11.43545     15.25393         0.032204     -0.110557     -0.232077
      5.96919     11.42620     15.24933        -0.034414     -0.121560     -0.219827
      6.01335     17.38384     15.86254        -0.002716     -0.291037     -0.194351
      1.50589      8.72883      7.49684        -0.046208      0.150559      0.235722
      1.47853      5.81300      8.10993         0.000836      0.251629      0.262110
      4.47210      5.79984      8.12518         0.069164      0.313136      0.272001
      1.50177      2.94884      8.77199        -0.059156     -0.066722      0.281083
      5.97289      7.69127      9.86838        -0.037138     -0.104193     -0.258479
      5.96608      4.78700     10.50050        -0.129766      0.032710     -0.050086
      2.98183      4.76333     10.50425         0.110048     -0.024039     -0.182134
      2.98892      1.85813     11.13680         0.104186      0.090161     -0.464631
      4.47986      6.67602     12.25426         0.109443     -0.080598      0.496385
      4.46347      3.76028     12.88766         0.100994     -0.030229      0.018429
      1.50075      3.76049     12.88801        -0.055371      0.014546      0.213059
      4.48024      0.84483     13.52239        -0.058768      0.101419      0.248856
      2.99888      5.58261     14.61650        -0.053422      0.048596     -0.302995
      2.98488      2.73388     15.27845         0.006203     -0.252613     -0.274020
      5.95300      2.71817     15.26333         0.015894     -0.313601     -0.196977
      3.00083     17.46211     15.89433        -0.047057     -0.142384     -0.236096
      2.99829     11.56797      7.87662        -0.003608     -0.118603     -0.093452
      5.97576     11.57699      7.88833         0.008453     -0.066339     -0.073283
      3.01984     17.55106      8.53465         0.029690      0.034716     -0.040346
      5.92976     17.56637      8.51663        -0.002338     -0.064117     -0.062339
      7.45146     10.61539     10.16474         0.001724     -0.028397     -0.039188
      4.48769     10.62293     10.18680        -0.000478      0.094640      0.023149
      4.48797     16.57897     10.82461        -0.006814      0.180926      0.034491
      7.45062     16.59063     10.84627         0.013758      0.210029      0.047214
      5.95387      9.60333     12.55324         0.015097     -0.227442     -0.058293
      2.99952      9.60722     12.56958        -0.010235     -0.162950     -0.027146
      5.98153     15.56732     13.21029         0.004804     -0.067539     -0.007839
      2.96966     15.57366     13.22800        -0.002940      0.007301      0.028569
      4.43762      8.62324     14.87385        -0.002621      0.049681      0.070243
      1.54009      8.63921     14.85644         0.021313     -0.029972      0.051231
      7.46534     14.60548     15.50081        -0.001220      0.074151      0.081104
      4.50104     14.62580     15.52668         0.001585      0.081396      0.086226
 -----------------------------------------------------------------------------------
    total drift:                               -0.012111     -0.024972     -0.021310

 magnetization (x)

# of ion       s       p       d       f       tot
--------------------------------------------------
    1        0.013   0.180   0.002   0.000   0.195
    2        0.012   0.173   0.002   0.000   0.187
    3        0.015   0.252   0.003   0.000   0.270
    4        0.016   0.256   0.002   0.000   0.274
    5        0.020   0.164   0.002   0.000   0.187
    6        0.022   0.197   0.003   0.000   0.221
    7        0.021   0.158   0.003   0.000   0.182
    8        0.021   0.159   0.003   0.000   0.183
    9        0.019   0.213   0.002   0.000   0.233
   10        0.019   0.212   0.002   0.000   0.233
   11        0.016   0.143   0.002   0.000   0.160
   12        0.018   0.190   0.002   0.000   0.210
   13        0.022   0.254   0.003   0.000   0.279
   14        0.020   0.225   0.002   0.000   0.247
   15        0.022   0.273   0.003   0.000   0.298
   16        0.022   0.275   0.003   0.000   0.299
   17        0.027   0.225   0.003   0.000   0.255
   18        0.029   0.246   0.004   0.000   0.278
   19        0.027   0.224   0.003   0.000   0.255
   20        0.027   0.220   0.003   0.000   0.250
   21        0.021   0.259   0.002   0.000   0.283
   22        0.021   0.258   0.002   0.000   0.281
   23        0.018   0.211   0.002   0.000   0.231
   24        0.020   0.233   0.003   0.000   0.256
   25        0.020   0.233   0.003   0.000   0.256
   26        0.018   0.212   0.002   0.000   0.233
   27        0.021   0.257   0.002   0.000   0.281
   28        0.021   0.259   0.002   0.000   0.283
   29        0.027   0.218   0.003   0.000   0.248
   30        0.027   0.226   0.003   0.000   0.256
   31        0.029   0.246   0.004   0.000   0.279
   32        0.027   0.223   0.003   0.000   0.254
   33        0.022   0.275   0.003   0.000   0.299
   34        0.022   0.273   0.003   0.000   0.298
   35        0.020   0.226   0.002   0.000   0.248
   36        0.022   0.253   0.003   0.000   0.277
   37        0.018   0.193   0.002   0.000   0.212
   38        0.016   0.142   0.002   0.000   0.160
   39        0.019   0.212   0.002   0.000   0.233
   40        0.019   0.214   0.002   0.000   0.234
   41        0.021   0.159   0.003   0.000   0.182
   42        0.021   0.159   0.003   0.000   0.183
   43        0.022   0.195   0.003   0.000   0.220
   44        0.020   0.166   0.002   0.000   0.189
   45        0.015   0.255   0.003   0.000   0.273
   46        0.015   0.253   0.003   0.000   0.271
   47        0.012   0.175   0.002   0.000   0.188
   48        0.013   0.185   0.002   0.000   0.200
   49        0.022   0.041   4.094   0.001   4.157
   50        0.022   0.033   4.124   0.001   4.179
   51        0.022   0.033   4.123   0.001   4.179
   52        0.023   0.025   3.803   0.000   3.851
   53        0.016   0.023   4.183   0.001   4.223
   54        0.018   0.014   4.185   0.000   4.217
   55        0.018   0.014   4.186   0.000   4.218
   56        0.017   0.024   4.186   0.000   4.228
   57        0.017   0.025   4.182   0.000   4.225
   58        0.018   0.014   4.185   0.000   4.217
   59        0.018   0.014   4.185   0.000   4.217
   60        0.016   0.024   4.181   0.001   4.222
   61        0.023   0.025   3.805   0.000   3.854
   62        0.022   0.033   4.124   0.001   4.179
   63        0.022   0.033   4.124   0.001   4.179
   64        0.022   0.042   4.094   0.001   4.158
   65        0.010   0.016   1.691   0.000   1.718
   66        0.013   0.013   1.733   0.000   1.759
   67        0.012   0.014   1.722   0.000   1.748
   68        0.013   0.012   1.716   0.000   1.742
   69        0.006   0.007   1.730   0.000   1.744
   70        0.007   0.007   1.741   0.000   1.755
   71        0.007   0.008   1.740   0.000   1.755
   72        0.007   0.009   1.739   0.000   1.755
   73        0.007   0.009   1.740   0.000   1.756
   74        0.007   0.008   1.741   0.000   1.756
   75        0.007   0.007   1.739   0.000   1.754
   76        0.006   0.007   1.731   0.000   1.744
   77        0.013   0.012   1.717   0.000   1.742
   78        0.012   0.014   1.721   0.000   1.748
   79        0.013   0.013   1.733   0.000   1.759
   80        0.010   0.016   1.691   0.000   1.718
   81        0.004   0.009  -0.065   0.001  -0.051
   82        0.004   0.009  -0.063   0.001  -0.049
   83        0.019   0.007   0.120   0.001   0.146
   84        0.014   0.007   0.104   0.001   0.126
   85        0.012   0.009   0.055   0.001   0.076
   86        0.014   0.008   0.050   0.001   0.073
   87        0.015   0.008   0.059   0.001   0.082
   88        0.012   0.007   0.069   0.001   0.089
   89        0.012   0.007   0.071   0.001   0.091
   90        0.015   0.008   0.061   0.001   0.084
   91        0.014   0.008   0.047   0.001   0.070
   92        0.012   0.009   0.051   0.001   0.072
   93        0.014   0.007   0.106   0.001   0.128
   94        0.019   0.007   0.122   0.001   0.149
   95        0.004   0.009  -0.063   0.001  -0.049
   96        0.004   0.009  -0.063   0.001  -0.050
--------------------------------------------------
tot          1.628  11.121  94.169   0.027 106.945
```

For each point the relaxation's driver returned the following. Its force is the largest on a free atom, after the crystal's are taken off.

| Point | Energy (eV) | Work added back (eV) | Largest force (eV/Å) | Surface energy (J/m²) | Expected further fall (J/m²) | Electronic cycles |
| --- | --- | --- | --- | --- | --- | --- |
| 1 | −956.8085 | −0.0552 | 0.959 | 1.2236 | 0.0476 | 17 |

At the lowest point, γ = (E_slab + W − N e_crystal)/2A = (−956.8085 + (−0.0552) − 96 × (−10.13501))/(2 × 105.38) = 0.07637 eV/Å², or 1.224 J/m². PET-OMat gave 1.157. The largest force on a held atom is 0.73 eV/Å. No step was taken in DFT, so this is its energy at PET-OMat's geometry, and a step is expected to gain 0.0476 J/m².

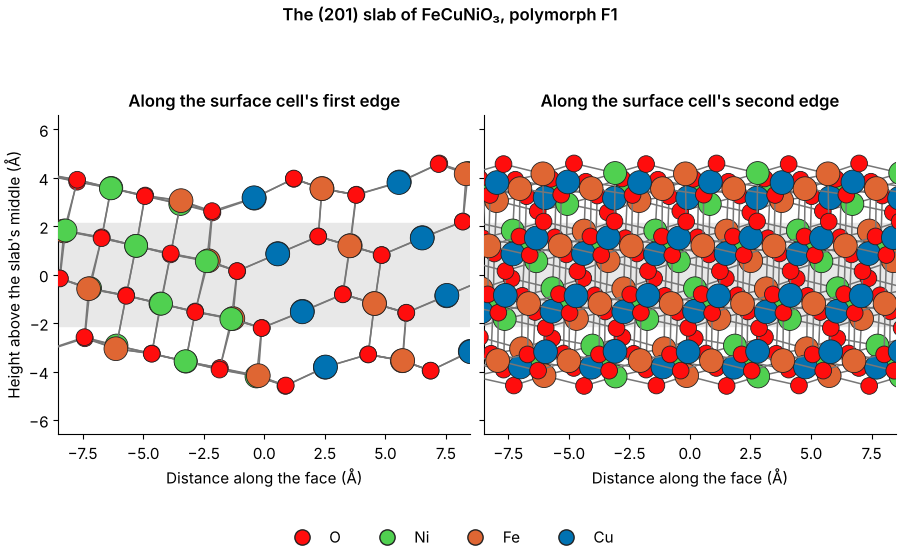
The (201) slab as PET-OMat relaxed it, seen edge on from two directions, with vacuum above and below. The grey band spans the atoms that were held where the crystal has them.

The crystal has a gap of 0.77 eV, but this slab has none. Its sides differ, so charge may pass between them, which PET-OMat can't test. So this γ is rough and has no error bar.

Once relaxed it has O, Ni and Fe outermost. The atom that moved most is Fe 63, by 0.15 Å. The atoms are numbered in the order of VASP's output. In the table x and y lie in the face and z is the height above the slab's middle, all in Å. The move is from the atom's place in the crystal, and a positive outward move is away from the middle. Neighbours are counted out to the bonds' cutoffs.

| Atom | x | y | z | Move | Outward | Neighbours in the crystal, as cut and relaxed |
| --- | --- | --- | --- | --- | --- | --- |
| O 1 | 5.970 | 9.937 | −4.573 | 0.062 | −0.054 | 4, 3, 3 |
| O 2 | 3.028 | 9.921 | −4.590 | 0.054 | −0.029 | 4, 3, 3 |
| O 3 | 2.989 | 15.915 | −3.962 | 0.006 | +0.001 | 4, 3, 3 |
| O 4 | 5.964 | 15.919 | −3.958 | 0.009 | 0.000 | 4, 3, 3 |
| O 5 | 5.936 | 7.201 | −3.916 | 0.024 | −0.016 | 6, 5, 5 |
| O 6 | 3.003 | 7.217 | −3.848 | 0.046 | −0.046 | 6, 5, 5 |
| O 7 | 2.954 | 4.409 | −3.251 | 0.070 | −0.014 | 6, 5, 5 |
| O 8 | 5.985 | 4.402 | −3.262 | 0.057 | +0.035 | 6, 5, 5 |
| O 9 | 2.978 | 13.335 | −3.289 | 0.101 | +0.097 | 4, 4, 4 |
| O 10 | 5.973 | 13.343 | −3.290 | 0.105 | +0.099 | 4, 4, 4 |
| O 11 | 2.962 | 1.640 | −2.624 | 0.093 | +0.085 | 4, 4, 4 |
| O 12 | 5.990 | 1.627 | −2.578 | 0.059 | +0.045 | 4, 4, 4 |
| O 13 | 4.470 | 8.950 | −2.193 | 0.049 | −0.049 | 4, 4, 4 |
| O 14 | 7.472 | 8.937 | −2.203 | 0.029 | −0.029 | 4, 4, 4 |
| O 15 | 4.476 | 14.904 | −1.579 | held |  | 4, 4, 4 |
| O 16 | 7.460 | 14.915 | −1.567 | held |  | 4, 4, 4 |
| O 17 | 4.449 | 6.200 | −1.538 | held |  | 6, 6, 6 |
| O 18 | 1.518 | 6.200 | −1.517 | held |  | 6, 6, 6 |
| O 19 | 4.503 | 3.351 | −0.871 | held |  | 6, 6, 6 |
| O 20 | 1.464 | 3.350 | −0.849 | held |  | 6, 6, 6 |
| O 21 | 7.461 | 12.289 | −0.811 | held |  | 4, 4, 4 |
| O 22 | 4.475 | 12.297 | −0.800 | held |  | 4, 4, 4 |
| O 23 | 4.491 | 0.615 | −0.155 | held |  | 4, 4, 4 |
| O 24 | 1.484 | 0.597 | −0.145 | held |  | 4, 4, 4 |
| O 25 | 2.971 | 7.935 | 0.145 | held |  | 4, 4, 4 |
| O 26 | 5.981 | 7.925 | 0.152 | held |  | 4, 4, 4 |
| O 27 | 5.974 | 13.892 | 0.811 | held |  | 4, 4, 4 |
| O 28 | 2.979 | 13.898 | 0.814 | held |  | 4, 4, 4 |
| O 29 | 2.970 | 5.180 | 0.839 | held |  | 6, 6, 6 |
| O 30 | 5.988 | 5.190 | 0.877 | held |  | 6, 6, 6 |
| O 31 | 5.988 | 2.332 | 1.507 | held |  | 6, 6, 6 |
| O 32 | 2.970 | 2.341 | 1.544 | held |  | 6, 6, 6 |
| O 33 | 5.963 | 11.276 | 1.579 | held |  | 4, 4, 4 |
| O 34 | 2.990 | 11.281 | 1.581 | held |  | 4, 4, 4 |
| O 35 | 2.991 | 17.252 | 2.200 | 0.033 | −0.032 | 4, 4, 4 |
| O 36 | 5.958 | 17.243 | 2.193 | 0.047 | −0.046 | 4, 4, 4 |
| O 37 | 1.526 | 6.910 | 2.571 | 0.060 | +0.042 | 4, 4, 4 |
| O 38 | 4.456 | 6.893 | 2.626 | 0.094 | +0.086 | 4, 4, 4 |
| O 39 | 7.459 | 12.839 | 3.292 | 0.106 | +0.100 | 4, 4, 4 |
| O 40 | 4.479 | 12.855 | 3.306 | 0.106 | +0.101 | 4, 4, 4 |
| O 41 | 1.501 | 4.137 | 3.270 | 0.061 | +0.037 | 6, 5, 5 |
| O 42 | 4.460 | 4.119 | 3.242 | 0.068 | −0.013 | 6, 5, 5 |
| O 43 | 1.501 | 1.324 | 3.839 | 0.064 | −0.061 | 6, 5, 5 |
| O 44 | 4.452 | 1.327 | 3.922 | 0.007 | −0.001 | 6, 5, 5 |
| O 45 | 4.475 | 10.268 | 3.959 | 0.008 | −0.001 | 4, 3, 3 |
| O 46 | 7.463 | 10.268 | 3.972 | 0.003 | +0.001 | 4, 3, 3 |
| O 47 | 4.523 | 16.276 | 4.594 | 0.052 | −0.022 | 4, 3, 3 |
| O 48 | 7.467 | 16.245 | 4.567 | 0.064 | −0.059 | 4, 3, 3 |
| Fe 49 | 4.512 | 8.803 | −4.166 | 0.065 | −0.027 | 6, 5, 5 |
| Fe 50 | 4.477 | 14.746 | −3.552 | 0.143 | −0.028 | 6, 5, 5 |
| Fe 51 | 7.462 | 14.764 | −3.544 | 0.140 | −0.026 | 6, 5, 5 |
| Fe 52 | 4.462 | 2.924 | −3.054 | 0.145 | +0.089 | 6, 5, 5 |
| Fe 53 | 2.978 | 7.752 | −1.808 | held |  | 6, 6, 6 |
| Fe 54 | 5.970 | 13.600 | −1.190 | held |  | 6, 6, 6 |
| Fe 55 | 2.983 | 13.601 | −1.189 | held |  | 6, 6, 6 |
| Fe 56 | 5.964 | 1.798 | −0.579 | held |  | 6, 6, 6 |
| Fe 57 | 1.479 | 6.741 | 0.579 | held |  | 6, 6, 6 |
| Fe 58 | 7.461 | 12.577 | 1.191 | held |  | 6, 6, 6 |
| Fe 59 | 4.477 | 12.598 | 1.202 | held |  | 6, 6, 6 |
| Fe 60 | 1.481 | 0.780 | 1.806 | held |  | 6, 6, 6 |
| Fe 61 | 5.964 | 5.614 | 3.058 | 0.144 | +0.095 | 6, 5, 5 |
| Fe 62 | 2.985 | 11.435 | 3.558 | 0.138 | −0.024 | 6, 5, 5 |
| Fe 63 | 5.969 | 11.426 | 3.553 | 0.149 | −0.029 | 6, 5, 5 |
| Fe 64 | 6.013 | 17.384 | 4.166 | 0.071 | −0.026 | 6, 5, 5 |
| Ni 65 | 1.506 | 8.729 | −4.200 | 0.030 | −0.014 | 6, 5, 5 |
| Ni 66 | 1.479 | 5.813 | −3.586 | 0.025 | +0.006 | 6, 5, 5 |
| Ni 67 | 4.472 | 5.800 | −3.571 | 0.018 | −0.008 | 6, 5, 5 |
| Ni 68 | 1.502 | 2.949 | −2.924 | 0.078 | −0.021 | 6, 5, 5 |
| Ni 69 | 5.973 | 7.691 | −1.828 | held |  | 6, 6, 6 |
| Ni 70 | 5.966 | 4.787 | −1.196 | held |  | 6, 6, 6 |
| Ni 71 | 2.982 | 4.763 | −1.192 | held |  | 6, 6, 6 |
| Ni 72 | 2.989 | 1.858 | −0.560 | held |  | 6, 6, 6 |
| Ni 73 | 4.480 | 6.676 | 0.558 | held |  | 6, 6, 6 |
| Ni 74 | 4.463 | 3.760 | 1.191 | held |  | 6, 6, 6 |
| Ni 75 | 1.501 | 3.760 | 1.192 | held |  | 6, 6, 6 |
| Ni 76 | 4.480 | 0.845 | 1.826 | held |  | 6, 6, 6 |
| Ni 77 | 2.999 | 5.583 | 2.920 | 0.084 | −0.023 | 6, 5, 5 |
| Ni 78 | 2.985 | 2.734 | 3.582 | 0.025 | +0.007 | 6, 5, 5 |
| Ni 79 | 5.953 | 2.718 | 3.567 | 0.025 | −0.012 | 6, 5, 5 |
| Ni 80 | 3.001 | 17.462 | 4.198 | 0.031 | −0.014 | 6, 5, 5 |
| Cu 81 | 2.998 | 11.568 | −3.820 | 0.118 | −0.095 | 2, 2, 2 |
| Cu 82 | 5.976 | 11.577 | −3.808 | 0.108 | −0.090 | 2, 2, 2 |
| Cu 83 | 3.020 | 17.551 | −3.162 | 0.108 | −0.096 | 2, 2, 2 |
| Cu 84 | 5.930 | 17.566 | −3.180 | 0.074 | −0.060 | 2, 2, 2 |
| Cu 85 | 7.451 | 10.615 | −1.532 | held |  | 2, 2, 2 |
| Cu 86 | 4.488 | 10.623 | −1.510 | held |  | 2, 2, 2 |
| Cu 87 | 4.488 | 16.579 | −0.872 | held |  | 2, 2, 2 |
| Cu 88 | 7.451 | 16.591 | −0.850 | held |  | 2, 2, 2 |
| Cu 89 | 5.954 | 9.603 | 0.857 | held |  | 2, 2, 2 |
| Cu 90 | 3.000 | 9.607 | 0.873 | held |  | 2, 2, 2 |
| Cu 91 | 5.982 | 15.567 | 1.514 | held |  | 2, 2, 2 |
| Cu 92 | 2.970 | 15.574 | 1.532 | held |  | 2, 2, 2 |
| Cu 93 | 4.438 | 8.623 | 3.177 | 0.078 | −0.062 | 2, 2, 2 |
| Cu 94 | 1.540 | 8.639 | 3.160 | 0.117 | −0.102 | 2, 2, 2 |
| Cu 95 | 7.465 | 14.605 | 3.804 | 0.110 | −0.095 | 2, 2, 2 |
| Cu 96 | 4.501 | 14.626 | 3.830 | 0.116 | −0.091 | 2, 2, 2 |

These are the cut slab's bonds that have an atom within 2 Å of the outermost ones, with the same pairs of atoms after relaxing.

| Bond | Count | Mean and range as cut (Å) | Relaxed (Å) |
| --- | --- | --- | --- |
| Cu–O | 16 | 1.821 (1.82 to 1.83) | 1.825 (1.81 to 1.85) |
| Fe–O | 46 | 2.042 (1.93 to 2.17) | 2.046 (1.89 to 2.24) |
| Ni–O | 48 | 2.082 (1.99 to 2.16) | 2.073 (1.97 to 2.19) |

No surface stress is taken from this slab, since a held atom is under more than 0.5 eV/Å or has lost a neighbour.

### What the slabs give

| Face | DFT (J/m²) | PET-OMat (J/m²) | Ratio | 2γ in DFT (meV/Å²) |
| --- | --- | --- | --- | --- |
| (201) | 1.224 | 1.157 | 1.06 | 152.7 |

The least work that parts the crystal along (201) is that of making two faces, 2γ = 2.447 J/m², or less once the slab is fully relaxed.

### Other orderings of this polymorph

Each of these is ranked in the same way, and the faces below are calculated in DFT. Its indices refer to its own conventional cell, so they needn't name the same plane.

#### F1-1

It stands for 25% of the weight, and its P2_1/m cell has a = 5.162, b = 3.002 and c = 16.336 Å, α = 90.0°, β = 96.0° and γ = 90.0°. In PET-OMat its faces have (101) 1.079, (102) 1.365, (3 1 −1) 1.474, (010) 1.581, (103) 1.585, (100) 1.642, (104) 1.842, (1 0 −1) 1.923, (119) 2.087, (1 0 −2) 2.114, (1 0 −4) 2.118, (1 0 −5) 2.128, (1 0 −3) 2.151 and (001) 2.434 J/m².

##### The (101) face of F1-1

The slab has 72 atoms in 3 repeats of the crystal, and as cut is 13.9 Å thick between its outermost atoms, with 14.1 Å of vacuum. Its surface cell is 3.002 by 17.639 Å at 90.0°, with an area of 52.95 Å², and its k-mesh is 8×2×1. The cut breaks 4 Fe–O bonds and 4 Ni–O bonds in each surface cell. For speed the projectors are applied in real space, here and in the crystal's run. A symmetry turns one side into the other, so the slab has no dipole. The 26 atoms nearest the middle are held.

The crystal itself is calculated first, in a cell with the same surface vectors and a 8×2×5 mesh, so that errors of the mesh cancel. VASP printed:

```
  FREE ENERGIE OF THE ION-ELECTRON SYSTEM (eV)
  ---------------------------------------------------
  free  energy   TOTEN  =      -243.70628710 eV

  energy  without entropy=     -243.70628710  energy(sigma->0) =     -243.70628710

 POSITION                                       TOTAL-FORCE (eV/Angst)
 -----------------------------------------------------------------------------------
      0.75039      9.93292      2.88770        -0.000000     -0.054904      0.072160
      2.25117      8.17480      4.54251        -0.000000      0.298820     -0.118355
      2.25117     14.48921      1.87739         0.000000     -0.196808      0.252736
      0.75039     12.77618      3.55275        -0.000000      0.059107      0.073690
      2.25117      2.80434      1.19550         0.000000     -0.190275      0.083916
      2.25117      0.19550      0.43667        -0.000000      0.204579     -0.090516
      2.25117      8.88392      0.46123         0.000000     -0.060461     -0.075077
      2.25117     11.72719      1.12627         0.000000      0.055720     -0.073336
      0.75039      7.17090      2.13658        -0.000000      0.186009     -0.262020
      0.75039     15.49570      4.22545        -0.000000     -0.301005      0.122402
      0.75039      3.82528      3.57731         0.000000     -0.200533      0.092671
      0.75039      1.21644      2.81847        -0.000000      0.203265     -0.092243
      0.75039      7.35649      0.21148        -0.000000     -0.268562      0.203827
      2.25117     14.30361      3.80249         0.000000      0.255579     -0.197006
      0.75039      1.49808      0.82177         0.000000     -0.014370     -0.029923
      2.25117      2.52270      3.19220         0.000000      0.016832      0.031204
      2.25117     11.33868      3.18133        -0.000000     -0.025089     -0.028305
      2.25117      8.41504      2.55209         0.000000     -0.062422      0.148901
      0.75039     13.24506      1.46188         0.000000      0.069428     -0.150126
      0.75039     10.32143      0.83264        -0.000000      0.025813      0.034518
      2.25117      4.47287      0.47622         0.000000      0.043434     -0.025639
      2.25117     16.15452      1.14038        -0.000000     -0.070433      0.020153
      0.75039      5.50559      2.87360         0.000000      0.046432     -0.017152
      0.75039     17.18724      3.53775        -0.000000     -0.020155      0.023520
 -----------------------------------------------------------------------------------
    total drift:                                0.000000      0.005800      0.012627
```

Its 24 atoms have −243.7063 eV, or −10.15443 eV each, and its largest force is 0.337 eV/Å. Those leftover forces are taken off the slab's, and the work that they do is added back to its energy, so that only the face moves the atoms.

The slab's point 1:

```
       N       E                     dE             d eps       ncg     rms          rms(c)
DAV:   1    -0.724093698578E+03   -0.72409E+03   -0.17828E+01 35648   0.827E+01    0.125E+01
DAV:   2    -0.723564187540E+03    0.52951E+00   -0.57758E+00 34848   0.437E+01    0.555E+00
DAV:   3    -0.723618660226E+03   -0.54473E-01   -0.28955E+00 36480   0.180E+01    0.418E+00
DAV:   4    -0.723651030430E+03   -0.32370E-01   -0.71942E-01 35888   0.837E+00    0.400E+00
DAV:   5    -0.723645229073E+03    0.58014E-02   -0.22849E-01 36088   0.429E+00    0.368E+00
DAV:   6    -0.723624463303E+03    0.20766E-01   -0.93347E-02 35280   0.614E+00    0.208E+00
DAV:   7    -0.723614936776E+03    0.95265E-02   -0.12027E-01 35488   0.564E+00    0.716E-01
DAV:   8    -0.723626262847E+03   -0.11326E-01   -0.13519E-01 34888   0.332E+00    0.517E-01
DAV:   9    -0.723627714262E+03   -0.14514E-02   -0.24250E-02 36064   0.140E+00    0.379E-01
DAV:  10    -0.723628249831E+03   -0.53557E-03   -0.94627E-03 36328   0.789E-01    0.318E-01
DAV:  11    -0.723628909561E+03   -0.65973E-03   -0.41866E-03 35304   0.580E-01    0.178E-01
DAV:  12    -0.723629422354E+03   -0.51279E-03   -0.18980E-03 34960   0.373E-01    0.174E-01
DAV:  13    -0.723630301234E+03   -0.87888E-03   -0.69177E-04 27672   0.259E-01    0.100E-01
DAV:  14    -0.723631201430E+03   -0.90020E-03   -0.72003E-04 30792   0.204E-01    0.683E-02
DAV:  15    -0.723631564377E+03   -0.36295E-03   -0.29920E-04 25808   0.207E-01    0.439E-02
DAV:  16    -0.723631845436E+03   -0.28106E-03   -0.63153E-05 16432   0.914E-02    0.305E-02
DAV:  17    -0.723632249253E+03   -0.40382E-03   -0.18669E-04 21552   0.799E-02    0.202E-02
DAV:  18    -0.723632546440E+03   -0.29719E-03   -0.40548E-05 15152   0.905E-02    0.158E-02
DAV:  19    -0.723632948406E+03   -0.40197E-03   -0.13671E-04 18512   0.885E-02    0.106E-02
DAV:  20    -0.723633126379E+03   -0.17797E-03   -0.20078E-04 21792   0.707E-02    0.998E-03
DAV:  21    -0.723633223103E+03   -0.96724E-04   -0.23513E-05 14272   0.624E-02    0.927E-03
DAV:  22    -0.723633380199E+03   -0.15710E-03   -0.63086E-05 16528   0.610E-02    0.946E-03
DAV:  23    -0.723633418159E+03   -0.37961E-04   -0.52828E-05 15696   0.545E-02    0.858E-03
DAV:  24    -0.723633451722E+03   -0.33562E-04   -0.19085E-05 13904   0.569E-02    0.760E-03
DAV:  25    -0.723633473476E+03   -0.21754E-04   -0.36115E-05 14440   0.483E-02    0.508E-03
DAV:  26    -0.723633468681E+03    0.47943E-05   -0.29554E-05 14072   0.509E-02
   1 F= -.72363347E+03 E0= -.72363347E+03  d E =-.308498E-30  mag=    30.0000

  FREE ENERGIE OF THE ION-ELECTRON SYSTEM (eV)
  ---------------------------------------------------
  free  energy   TOTEN  =      -723.63346868 eV

  energy  without entropy=     -723.63346868  energy(sigma->0) =     -723.63346868

 POSITION                                       TOTAL-FORCE (eV/Angst)
 -----------------------------------------------------------------------------------
      2.25117      8.24674      7.04535         0.000000      0.366742      0.188093
      2.25117      2.21198      7.71932        -0.000000      0.375917     -0.006231
      2.25117     10.92778      7.72727         0.000000     -0.032432      0.076176
      2.25117     13.72297      8.44653         0.000000      0.074738     -0.112155
      2.25117      4.79822      8.34822         0.000000     -0.344298      0.165677
      2.25117     16.44728      9.04275         0.000000     -0.239497      0.294495
      0.75039      9.19227      9.45755        -0.000000      0.226668     -0.298968
      0.75039      3.23582     10.11074         0.000000      0.260176     -0.215406
      0.75039     11.94475     10.17721         0.000000     -0.018184     -0.015993
      0.75039     14.81293     10.82076        -0.000000      0.011822     -0.042411
      0.75039      5.83535     10.84348         0.000000     -0.326454      0.065754
      0.75039     17.50609     11.50693         0.000000     -0.483616     -0.138085
      2.25117     10.18519     11.82399         0.000000      0.361620     -0.076207
      2.25117      4.21628     12.47214        -0.000000      0.287730     -0.374512
      2.25117     12.90470     12.49670         0.000000      0.014812     -0.072043
      2.25117     15.74797     13.16174        -0.000000      0.045974     -0.172482
      2.25117      6.82512     13.23097         0.000000     -0.204843      0.064346
      2.25117      0.87066     13.91287        -0.000000     -0.205221      0.213291
      0.75039     11.19168     14.17205         0.000000      0.203052     -0.225299
      0.75039      5.23722     14.85395         0.000000      0.211500     -0.065178
      0.75039     13.95370     14.92317        -0.000000     -0.050175      0.170085
      0.75039     16.79696     15.58822         0.000000     -0.018212      0.071964
      0.75039      7.84606     15.61278        -0.000000     -0.286406      0.379526
      0.75039      1.87715     16.26092        -0.000000     -0.366448      0.087908
      2.25117     12.19558     16.57799         0.000000      0.478626      0.143931
      2.25117      6.22531     17.24019         0.000000      0.331315     -0.051362
      2.25117     14.88963     17.26445         0.000000     -0.016044      0.048709
      2.25117      0.11906     17.90742        -0.000000     -0.000306      0.021138
      2.25117      8.82651     17.97298         0.000000     -0.265833      0.177947
      2.25117      2.87052     18.62935         0.000000     -0.249061      0.283492
      0.75039     13.25463     19.03852        -0.000000      0.242401     -0.252176
      0.75039      7.26628     19.73605        -0.000000      0.339827     -0.196006
      0.75039     15.97854     19.63898         0.000000     -0.083499      0.122054
      0.75039      1.13585     20.35635         0.000000      0.007675     -0.064606
      0.75039      9.85173     20.36665        -0.000000     -0.351954     -0.015180
      0.75039      3.81670     21.04058         0.000000     -0.390761     -0.180047
      0.75039      9.36607      7.53769         0.000000     -0.440352      0.202081
      0.75039      3.36786      8.12808         0.000000     -0.141508      0.149160
      2.25117      4.55971     10.41916         0.000000      0.166989      0.090700
      2.25117     16.31536     11.03216        -0.000000      0.328767     -0.168342
      0.75039     11.37727     12.24695        -0.000000     -0.347169      0.169129
      0.75039      5.51886     12.85724         0.000000     -0.163224     -0.114122
      2.25117      6.54348     15.22768        -0.000000      0.156836      0.087149
      2.25117      0.68507     15.83797        -0.000000      0.351014     -0.161584
      0.75039     13.38641     17.05165         0.000000     -0.322850      0.167109
      0.75039      7.49989     17.66331         0.000000     -0.136852     -0.061212
      2.25117      8.69596     19.95135         0.000000      0.159651     -0.088284
      2.25117      2.69603     20.54900        -0.000000      0.457134     -0.198369
      0.75039     12.32428      8.09660        -0.000000     -0.074226      0.378993
      0.75039     15.14962      8.71517        -0.000000      0.049535      0.116998
      2.25117     10.44780      9.82501        -0.000000     -0.110416      0.085633
      2.25117     13.33834     10.46375        -0.000000     -0.007300     -0.099959
      0.75039     14.34221     12.86811        -0.000000      0.108653      0.044174
      0.75039     17.26584     13.49735         0.000000      0.002563     -0.214530
      2.25117     12.43582     14.58757         0.000000     -0.002171      0.216079
      2.25117     15.35946     15.21681         0.000000     -0.113425     -0.042009
      0.75039     16.36263     17.62173         0.000000      0.024649      0.092092
      0.75039      1.61400     18.26011         0.000000      0.129586     -0.081003
      2.25117     14.55107     19.37258         0.000000     -0.030149     -0.144197
      2.25117     17.37682     19.98863        -0.000000      0.075289     -0.383054
      2.25117      6.57375      7.83025         0.000000      0.099240     -0.070422
      2.25117      0.56418      8.48826        -0.000000     -0.066455     -0.014163
      0.75039      7.51692     10.15616         0.000000      0.091663     -0.085202
      0.75039      1.56413     10.83493        -0.000000     -0.037395     -0.014133
      2.25117      8.49365     12.51169        -0.000000      0.058733     -0.034420
      2.25117      2.53597     13.17585         0.000000     -0.008964     -0.008611
      0.75039      9.52637     14.90907         0.000000      0.014060     -0.000498
      0.75039      3.56869     15.57323        -0.000000     -0.060943      0.039875
      2.25117     10.50032     17.25348         0.000000      0.030862      0.009681
      2.25117      4.54557     17.93389        -0.000000     -0.077838      0.061611
      0.75039     11.50154     19.60024         0.000000      0.027834      0.006436
      0.75039      5.49031     20.25499         0.000000     -0.099169      0.066976
 -----------------------------------------------------------------------------------
    total drift:                                0.000000     -0.006063      0.009986
```

The slab's point 2, which is its lowest:

```
       N       E                     dE             d eps       ncg     rms          rms(c)
DAV:   1    -0.669978699446E+03   -0.66998E+03   -0.10308E+03 30680   0.726E+02    0.174E+01
DAV:   2    -0.717492798371E+03   -0.47514E+02   -0.48477E+02 36360   0.114E+02    0.737E+00
DAV:   3    -0.722548204121E+03   -0.50554E+01   -0.48531E+01 36136   0.602E+01    0.459E+00
DAV:   4    -0.723477928834E+03   -0.92972E+00   -0.90707E+00 36440   0.262E+01    0.378E+00
DAV:   5    -0.723648499388E+03   -0.17057E+00   -0.23308E+00 36120   0.133E+01    0.255E+00
DAV:   6    -0.723651163263E+03   -0.26639E-02   -0.63348E-01 36320   0.802E+00    0.158E+00
DAV:   7    -0.723676243872E+03   -0.25081E-01   -0.38466E-01 35992   0.482E+00    0.814E-01
DAV:   8    -0.723690058975E+03   -0.13815E-01   -0.11262E-01 36416   0.277E+00    0.602E-01
DAV:   9    -0.723694756522E+03   -0.46975E-02   -0.39811E-02 36320   0.186E+00    0.370E-01
DAV:  10    -0.723695715691E+03   -0.95917E-03   -0.14834E-02 36320   0.922E-01    0.251E-01
DAV:  11    -0.723696295206E+03   -0.57951E-03   -0.60645E-03 36400   0.693E-01    0.166E-01
DAV:  12    -0.723696395056E+03   -0.99850E-04   -0.23491E-03 35960   0.416E-01    0.112E-01
DAV:  13    -0.723696512859E+03   -0.11780E-03   -0.10177E-03 34608   0.297E-01    0.839E-02
DAV:  14    -0.723696682589E+03   -0.16973E-03   -0.51682E-04 33384   0.186E-01    0.441E-02
DAV:  15    -0.723696822827E+03   -0.14024E-03   -0.15482E-04 22872   0.139E-01    0.336E-02
DAV:  16    -0.723696988241E+03   -0.16541E-03   -0.49172E-05 17064   0.981E-02    0.163E-02
DAV:  17    -0.723697113059E+03   -0.12482E-03   -0.69910E-05 17664   0.738E-02    0.122E-02
DAV:  18    -0.723697176172E+03   -0.63113E-04   -0.34146E-05 14808   0.644E-02    0.107E-02
DAV:  19    -0.723697279523E+03   -0.10335E-03   -0.17037E-05 13712   0.631E-02    0.927E-03
DAV:  20    -0.723697435937E+03   -0.15641E-03   -0.32086E-05 14296   0.641E-02    0.712E-03
DAV:  21    -0.723697565936E+03   -0.13000E-03   -0.88228E-05 16816   0.605E-02    0.680E-03
DAV:  22    -0.723697626473E+03   -0.60537E-04   -0.32204E-05 14216   0.647E-02    0.607E-03
DAV:  23    -0.723697664522E+03   -0.38050E-04   -0.55971E-05 15112   0.507E-02    0.503E-03
DAV:  24    -0.723697700898E+03   -0.36375E-04   -0.31352E-05 13992   0.543E-02    0.406E-03
DAV:  25    -0.723697732136E+03   -0.31238E-04   -0.26871E-05 13760   0.431E-02    0.325E-03
DAV:  26    -0.723697739342E+03   -0.72064E-05   -0.16615E-05 13264   0.482E-02
   1 F= -.72369774E+03 E0= -.72369774E+03  d E =-.432700E-26  mag=    30.0000

  FREE ENERGIE OF THE ION-ELECTRON SYSTEM (eV)
  ---------------------------------------------------
  free  energy   TOTEN  =      -723.69773934 eV

  energy  without entropy=     -723.69773934  energy(sigma->0) =     -723.69773934

 POSITION                                       TOTAL-FORCE (eV/Angst)
 -----------------------------------------------------------------------------------
      2.25117      8.22962      7.16452        -0.000000      0.268678     -0.134437
      2.25117      2.19944      7.75762        -0.000000      0.175748     -0.108736
      2.25117     10.91625      7.78771        -0.000000     -0.055674     -0.065343
      2.25117     13.71852      8.46843        -0.000000      0.053221     -0.040079
      2.25117      4.76098      8.38013        -0.000000     -0.162546      0.070165
      2.25117     16.43540      9.07159         0.000000     -0.191242      0.235088
      0.75039      9.19503      9.50726         0.000000      0.166406     -0.247695
      0.75039      3.23625     10.13747        -0.000000      0.168469     -0.092982
      0.75039     11.94837     10.19944        -0.000000     -0.045912      0.061018
      0.75039     14.80682     10.83230        -0.000000      0.053166      0.068463
      0.75039      5.82668     10.84756        -0.000000     -0.190743      0.093248
      0.75039     17.50609     11.50693        -0.000000     -0.481739     -0.045598
      2.25117     10.18519     11.82399        -0.000000      0.351824      0.107817
      2.25117      4.21628     12.47214        -0.000000      0.283014     -0.268553
      2.25117     12.90470     12.49670        -0.000000      0.024518      0.032809
      2.25117     15.74797     13.16174         0.000000      0.053688     -0.153706
      2.25117      6.82512     13.23097        -0.000000     -0.208960      0.059634
      2.25117      0.87066     13.91287        -0.000000     -0.219439      0.195857
      0.75039     11.19168     14.17205        -0.000000      0.216322     -0.208120
      0.75039      5.23722     14.85395        -0.000000      0.212824     -0.060631
      0.75039     13.95370     14.92317        -0.000000     -0.053170      0.154260
      0.75039     16.79696     15.58822         0.000000     -0.026087     -0.037472
      0.75039      7.84606     15.61278         0.000000     -0.274572      0.275325
      0.75039      1.87715     16.26092        -0.000000     -0.357528     -0.097656
      2.25117     12.19558     16.57799         0.000000      0.485158      0.066495
      2.25117      6.23882     17.23716        -0.000000      0.183108     -0.092894
      2.25117     14.89633     17.25383         0.000000     -0.053165     -0.068196
      2.25117      0.11525     17.88502         0.000000      0.045351     -0.057835
      2.25117      8.82718     17.94941        -0.000000     -0.168359      0.071413
      2.25117      2.87087     18.57639        -0.000000     -0.176750      0.238569
      0.75039     13.27246     19.01592        -0.000000      0.182231     -0.249578
      0.75039      7.30150     19.70541        -0.000000      0.181532     -0.073518
      0.75039     15.98656     19.61823         0.000000     -0.050093      0.039241
      0.75039      1.14796     20.29586         0.000000      0.055399      0.064651
      0.75039      9.86750     20.32299        -0.000000     -0.179453      0.111488
      0.75039      3.83180     20.92466        -0.000000     -0.270952      0.131227
      0.75039      9.35057      7.59744         0.000000     -0.243923      0.222520
      0.75039      3.33606      8.17399         0.000000     -0.010285     -0.031770
      2.25117      4.56366     10.43651        -0.000000      0.033344      0.020587
      2.25117     16.31949     11.05157        -0.000000      0.253166     -0.205353
      0.75039     11.37727     12.24695         0.000000     -0.361532      0.235101
      0.75039      5.51886     12.85724        -0.000000     -0.153661     -0.025690
      2.25117      6.54348     15.22768        -0.000000      0.163766      0.014888
      2.25117      0.68507     15.83797         0.000000      0.365629     -0.229860
      0.75039     13.38374     17.03511        -0.000000     -0.267718      0.205963
      0.75039      7.50024     17.64924        -0.000000     -0.022997     -0.020410
      2.25117      8.72813     19.91178         0.000000      0.008871      0.032016
      2.25117      2.71396     20.48670        -0.000000      0.243133     -0.213238
      0.75039     12.31056      8.16258         0.000000      0.045940      0.019011
      0.75039     15.13892      8.76331        -0.000000      0.040196     -0.162976
      2.25117     10.44382      9.84647        -0.000000     -0.063364      0.125622
      2.25117     13.34130     10.47728        -0.000000     -0.026983     -0.028592
      0.75039     14.34221     12.86811        -0.000000      0.066927      0.082102
      0.75039     17.26584     13.49735        -0.000000      0.031208     -0.166943
      2.25117     12.43582     14.58757         0.000000     -0.028766      0.174610
      2.25117     15.35946     15.21681        -0.000000     -0.079584     -0.076679
      0.75039     16.36196     17.60747         0.000000      0.028498      0.034960
      0.75039      1.62044     18.23851         0.000000      0.078069     -0.130171
      2.25117     14.56881     19.32562        -0.000000     -0.055839      0.140975
      2.25117     17.39333     19.92204        -0.000000     -0.019569     -0.012758
      2.25117      6.53973      7.88458        -0.000000      0.040905     -0.006289
      2.25117      0.54433      8.50152         0.000000     -0.074441      0.034038
      0.75039      7.51078     10.16912         0.000000      0.040545     -0.001444
      0.75039      1.56003     10.83816         0.000000     -0.020211      0.026449
      2.25117      8.49365     12.51169         0.000000      0.053741     -0.020862
      2.25117      2.53597     13.17585        -0.000000     -0.014899      0.004103
      0.75039      9.52637     14.90907        -0.000000      0.017264     -0.011892
      0.75039      3.56869     15.57323        -0.000000     -0.053755      0.026923
      2.25117     10.50216     17.24684        -0.000000      0.045391     -0.026355
      2.25117      4.55445     17.91262        -0.000000     -0.074229      0.016699
      0.75039     11.52355     19.58029        -0.000000      0.046157     -0.028400
      0.75039      5.52112     20.20108         0.000000     -0.025267      0.009376
 -----------------------------------------------------------------------------------
    total drift:                                0.000000      0.018177      0.006400

 magnetization (x)

# of ion       s       p       d       f       tot
--------------------------------------------------
    1       -0.015  -0.248  -0.003   0.000  -0.266
    2        0.016   0.251   0.003   0.000   0.270
    3        0.000  -0.014   0.000   0.000  -0.014
    4       -0.003  -0.034  -0.000   0.000  -0.037
    5        0.019   0.226   0.002   0.000   0.247
    6       -0.001   0.058   0.000   0.000   0.058
    7        0.000  -0.079  -0.000   0.000  -0.079
    8        0.022   0.272   0.003   0.000   0.297
    9       -0.001  -0.026  -0.000   0.000  -0.027
   10        0.002   0.043   0.000   0.000   0.046
   11        0.021   0.245   0.003   0.000   0.268
   12        0.010   0.174   0.002   0.000   0.186
   13       -0.010  -0.172  -0.002   0.000  -0.184
   14        0.021   0.257   0.002   0.000   0.280
   15       -0.003  -0.052  -0.000   0.000  -0.055
   16        0.001   0.038  -0.000   0.000   0.039
   17        0.021   0.247   0.003   0.000   0.271
   18       -0.001   0.054   0.000   0.000   0.053
   19        0.001  -0.047  -0.000   0.000  -0.046
   20        0.021   0.250   0.003   0.000   0.274
   21       -0.001  -0.037   0.000   0.000  -0.039
   22        0.003   0.052   0.000   0.000   0.055
   23        0.021   0.253   0.002   0.000   0.276
   24        0.011   0.177   0.002   0.000   0.189
   25       -0.010  -0.168  -0.001   0.000  -0.179
   26        0.021   0.248   0.003   0.000   0.272
   27       -0.002  -0.043  -0.000   0.000  -0.045
   28        0.001   0.026   0.000   0.000   0.028
   29        0.022   0.271   0.003   0.000   0.295
   30       -0.000   0.086   0.000   0.000   0.085
   31        0.001  -0.053   0.000   0.000  -0.052
   32        0.019   0.230   0.002   0.000   0.251
   33        0.003   0.034   0.000   0.000   0.038
   34       -0.000   0.015  -0.000   0.000   0.014
   35        0.015   0.248   0.003   0.000   0.266
   36        0.015   0.257   0.003   0.000   0.275
   37       -0.018  -0.039  -4.094  -0.001  -4.151
   38        0.021   0.034   4.125   0.001   4.182
   39        0.017   0.014   4.184   0.000   4.216
   40        0.015   0.016   4.148   0.000   4.180
   41       -0.015  -0.017  -4.145  -0.000  -4.178
   42        0.017   0.015   4.190   0.000   4.223
   43        0.017   0.015   4.190   0.000   4.222
   44        0.015   0.018   4.147   0.000   4.179
   45       -0.015  -0.016  -4.146  -0.000  -4.177
   46        0.017   0.014   4.186   0.000   4.219
   47        0.021   0.034   4.124   0.001   4.180
   48        0.018   0.039   4.096   0.001   4.154
   49        0.003   0.002   1.694  -0.000   1.699
   50       -0.006  -0.004  -1.687   0.000  -1.697
   51        0.001   0.004   1.679  -0.000   1.683
   52       -0.001   0.003  -1.693   0.000  -1.692
   53       -0.000  -0.005   1.698  -0.000   1.694
   54       -0.001  -0.002  -1.686   0.000  -1.689
   55        0.001   0.002   1.688  -0.000   1.691
   56        0.000   0.005  -1.698   0.000  -1.694
   57        0.001  -0.003   1.693  -0.000   1.692
   58       -0.001  -0.004  -1.677   0.000  -1.681
   59        0.006   0.004   1.688  -0.000   1.697
   60       -0.003  -0.002  -1.693   0.000  -1.698
   61       -0.001   0.000   0.018  -0.000   0.017
   62        0.011   0.005   0.054   0.001   0.070
   63        0.006   0.004   0.007   0.000   0.016
   64        0.016   0.007   0.062   0.001   0.086
   65        0.001   0.002   0.012   0.000   0.015
   66        0.013   0.006   0.057   0.001   0.077
   67        0.003   0.003   0.014   0.000   0.020
   68        0.016   0.008   0.057   0.001   0.082
   69       -0.000   0.002   0.015   0.000   0.017
   70        0.011   0.005   0.068   0.001   0.085
   71        0.007   0.004   0.008   0.000   0.020
   72        0.017   0.008   0.065   0.001   0.091
--------------------------------------------------
tot          0.452   3.221  25.479   0.008  29.160
```

For each point the relaxation's driver returned the following. Its force is the largest on a free atom, after the crystal's are taken off.

| Point | Energy (eV) | Work added back (eV) | Largest force (eV/Å) | Surface energy (J/m²) | Expected further fall (J/m²) | Electronic cycles |
| --- | --- | --- | --- | --- | --- | --- |
| 1 | −723.6335 | 0.0024 | 0.369 | 1.1329 | 0.0141 | 26 |
| 2 | −723.6977 | −0.0259 | 0.038 | 1.1189 | 0.0001 | 26 |

At the lowest point, γ = (E_slab + W − N e_crystal)/2A = (−723.6977 + (−0.0259) − 72 × (−10.15443))/(2 × 52.95) = 0.06984 eV/Å², or 1.119 J/m². PET-OMat gave 1.079. The largest force on a held atom is 0.49 eV/Å. The relaxation ends here, since the forces on free atoms are under 0.04 eV/Å.

To test the thickness, the same cut is relaxed in PET-OMat with more repeats and a deeper skin of free atoms, in the cut's own symmetry. It returned:

| Atoms | Thickness (Å) | Energy (eV) | Crystal's energy per atom (eV) | γ (J/m²) |
| --- | --- | --- | --- | --- |
| 72 | 13.94 | −409.4117 | −5.785293 | 1.0787 |
| 96 | 18.70 | −548.2771 | −5.785293 | 1.0759 |

Once relaxed it has O and Fe outermost. The atom that moved most is Fe 47, by 0.19 Å. The atoms are numbered in the order of VASP's output. In the table x and y lie in the face and z is the height above the slab's middle, all in Å. The move is from the atom's place in the crystal, and a positive outward move is away from the middle. Neighbours are counted out to the bonds' cutoffs.

| Atom | x | y | z | Move | Outward | Neighbours in the crystal, as cut and relaxed |
| --- | --- | --- | --- | --- | --- | --- |
| O 1 | 2.251 | 8.230 | −6.878 | 0.109 | −0.095 | 4, 3, 3 |
| O 2 | 2.251 | 2.199 | −6.285 | 0.040 | −0.039 | 4, 3, 3 |
| O 3 | 2.251 | 10.916 | −6.255 | 0.050 | −0.045 | 6, 5, 5 |
| O 4 | 2.251 | 13.719 | −5.574 | 0.064 | −0.061 | 6, 5, 5 |
| O 5 | 2.251 | 4.761 | −5.662 | 0.111 | +0.097 | 4, 4, 4 |
| O 6 | 2.251 | 16.435 | −4.971 | 0.108 | +0.087 | 4, 4, 4 |
| O 7 | 0.750 | 9.195 | −4.535 | 0.090 | −0.089 | 4, 4, 4 |
| O 8 | 0.750 | 3.236 | −3.905 | 0.039 | −0.038 | 4, 4, 4 |
| O 9 | 0.750 | 11.948 | −3.843 | 0.031 | −0.030 | 6, 6, 6 |
| O 10 | 0.750 | 14.807 | −3.210 | 0.020 | +0.002 | 6, 6, 6 |
| O 11 | 0.750 | 5.827 | −3.195 | 0.014 | +0.011 | 4, 4, 4 |
| O 12 | 0.750 | 17.506 | −2.536 | held |  | 4, 4, 4 |
| O 13 | 2.251 | 10.185 | −2.218 | held |  | 4, 4, 4 |
| O 14 | 2.251 | 4.216 | −1.570 | held |  | 4, 4, 4 |
| O 15 | 2.251 | 12.905 | −1.546 | held |  | 6, 6, 6 |
| O 16 | 2.251 | 15.748 | −0.881 | held |  | 6, 6, 6 |
| O 17 | 2.251 | 6.825 | −0.811 | held |  | 4, 4, 4 |
| O 18 | 2.251 | 0.871 | −0.130 | held |  | 4, 4, 4 |
| O 19 | 0.750 | 11.192 | 0.130 | held |  | 4, 4, 4 |
| O 20 | 0.750 | 5.237 | 0.811 | held |  | 4, 4, 4 |
| O 21 | 0.750 | 13.954 | 0.881 | held |  | 6, 6, 6 |
| O 22 | 0.750 | 16.797 | 1.546 | held |  | 6, 6, 6 |
| O 23 | 0.750 | 7.846 | 1.570 | held |  | 4, 4, 4 |
| O 24 | 0.750 | 1.877 | 2.218 | held |  | 4, 4, 4 |
| O 25 | 2.251 | 12.196 | 2.536 | held |  | 4, 4, 4 |
| O 26 | 2.251 | 6.239 | 3.195 | 0.016 | +0.011 | 4, 4, 4 |
| O 27 | 2.251 | 14.896 | 3.211 | 0.019 | +0.003 | 6, 6, 6 |
| O 28 | 2.251 | 0.115 | 3.843 | 0.031 | −0.031 | 6, 6, 6 |
| O 29 | 2.251 | 8.827 | 3.907 | 0.037 | −0.036 | 4, 4, 4 |
| O 30 | 2.251 | 2.871 | 4.534 | 0.091 | −0.090 | 4, 4, 4 |
| O 31 | 0.750 | 13.272 | 4.973 | 0.114 | +0.090 | 4, 4, 4 |
| O 32 | 0.750 | 7.301 | 5.663 | 0.111 | +0.097 | 4, 4, 4 |
| O 33 | 0.750 | 15.987 | 5.576 | 0.063 | −0.059 | 6, 5, 5 |
| O 34 | 0.750 | 1.148 | 6.253 | 0.051 | −0.046 | 6, 5, 5 |
| O 35 | 0.750 | 9.867 | 6.281 | 0.045 | −0.044 | 4, 3, 3 |
| O 36 | 0.750 | 3.832 | 6.882 | 0.106 | −0.090 | 4, 3, 3 |
| Fe 37 | 0.750 | 9.351 | −6.445 | 0.106 | −0.104 | 6, 5, 5 |
| Fe 38 | 0.750 | 3.336 | −5.868 | 0.186 | −0.071 | 6, 5, 5 |
| Fe 39 | 2.251 | 4.564 | −3.606 | 0.048 | +0.037 | 6, 6, 6 |
| Fe 40 | 2.251 | 16.319 | −2.991 | 0.033 | +0.032 | 6, 6, 6 |
| Fe 41 | 0.750 | 11.377 | −1.796 | held |  | 6, 6, 6 |
| Fe 42 | 0.750 | 5.519 | −1.185 | held |  | 6, 6, 6 |
| Fe 43 | 2.251 | 6.543 | 1.185 | held |  | 6, 6, 6 |
| Fe 44 | 2.251 | 0.685 | 1.796 | held |  | 6, 6, 6 |
| Fe 45 | 0.750 | 13.384 | 2.993 | 0.034 | +0.034 | 6, 6, 6 |
| Fe 46 | 0.750 | 7.500 | 3.607 | 0.048 | +0.038 | 6, 6, 6 |
| Fe 47 | 2.251 | 8.728 | 5.869 | 0.188 | −0.070 | 6, 5, 5 |
| Fe 48 | 2.251 | 2.714 | 6.444 | 0.107 | −0.105 | 6, 5, 5 |
| Ni 49 | 0.750 | 12.311 | −5.880 | 0.053 | −0.048 | 6, 5, 5 |
| Ni 50 | 0.750 | 15.139 | −5.279 | 0.118 | −0.020 | 6, 5, 5 |
| Ni 51 | 2.251 | 10.444 | −4.196 | 0.022 | −0.013 | 6, 6, 6 |
| Ni 52 | 2.251 | 13.341 | −3.565 | 0.016 | −0.014 | 6, 6, 6 |
| Ni 53 | 0.750 | 14.342 | −1.174 | held |  | 6, 6, 6 |
| Ni 54 | 0.750 | 17.266 | −0.545 | held |  | 6, 6, 6 |
| Ni 55 | 2.251 | 12.436 | 0.545 | held |  | 6, 6, 6 |
| Ni 56 | 2.251 | 15.359 | 1.174 | held |  | 6, 6, 6 |
| Ni 57 | 0.750 | 16.362 | 3.565 | 0.017 | −0.015 | 6, 6, 6 |
| Ni 58 | 0.750 | 1.620 | 4.196 | 0.021 | −0.013 | 6, 6, 6 |
| Ni 59 | 2.251 | 14.569 | 5.283 | 0.124 | −0.016 | 6, 5, 5 |
| Ni 60 | 2.251 | 17.393 | 5.880 | 0.054 | −0.049 | 6, 5, 5 |
| Cu 61 | 2.251 | 6.540 | −6.158 | 0.139 | −0.127 | 2, 2, 2 |
| Cu 62 | 2.251 | 0.544 | −5.541 | 0.082 | −0.080 | 2, 2, 2 |
| Cu 63 | 0.750 | 7.511 | −3.873 | 0.015 | −0.014 | 2, 2, 2 |
| Cu 64 | 0.750 | 1.560 | −3.204 | 0.019 | −0.019 | 2, 2, 2 |
| Cu 65 | 2.251 | 8.494 | −1.531 | held |  | 2, 2, 2 |
| Cu 66 | 2.251 | 2.536 | −0.867 | held |  | 2, 2, 2 |
| Cu 67 | 0.750 | 9.526 | 0.867 | held |  | 2, 2, 2 |
| Cu 68 | 0.750 | 3.569 | 1.531 | held |  | 2, 2, 2 |
| Cu 69 | 2.251 | 10.502 | 3.204 | 0.019 | −0.019 | 2, 2, 2 |
| Cu 70 | 2.251 | 4.554 | 3.870 | 0.019 | −0.017 | 2, 2, 2 |
| Cu 71 | 0.750 | 11.524 | 5.538 | 0.084 | −0.083 | 2, 2, 2 |
| Cu 72 | 0.750 | 5.521 | 6.159 | 0.139 | −0.126 | 2, 2, 2 |

These are the cut slab's bonds that have an atom within 2 Å of the outermost ones, with the same pairs of atoms after relaxing.

| Bond | Count | Mean and range as cut (Å) | Relaxed (Å) |
| --- | --- | --- | --- |
| Cu–O | 8 | 1.821 (1.82 to 1.83) | 1.834 (1.81 to 1.85) |
| Fe–O | 24 | 2.020 (1.93 to 2.16) | 2.012 (1.92 to 2.18) |
| Ni–O | 24 | 2.096 (1.99 to 2.16) | 2.069 (2.01 to 2.11) |

#### F1-5

It stands for 10% of the weight, and its P-1 cell has a = 3.002, b = 5.157 and c = 16.337 Å, α = 87.0°, β = 84.7° and γ = 90.0°. In PET-OMat its faces have (012) 1.325, (011) 1.326, (013) 1.572, (201) 1.578, (131) 1.603, (1 −3 0) 1.603, (014) 1.713, (010) 2.007, (0 1 −1) 2.067, (−1 1 9) 2.102, (0 1 −4) 2.153, (0 1 −2) 2.173, (0 1 −3) 2.207 and (001) 2.431 J/m².

##### The (012) face of F1-5

The slab has 72 atoms in 3 repeats of the crystal, and as cut is 13.0 Å thick between its outermost atoms, with 14.1 Å of vacuum. Its surface cell is 3.002 by 18.851 Å at 85.5°, with an area of 56.42 Å², and its k-mesh is 8×2×1. The cut breaks 4 Fe–O bonds, 4 Ni–O bonds and 1 Cu–O bond in each surface cell. For speed the projectors are applied in real space, here and in the crystal's run. Its two sides differ, so a dipole correction is applied, and the energy is the mean of the two. The 26 atoms nearest the middle are held.

The crystal itself is calculated first, in a cell with the same surface vectors and a 8×2×5 mesh, so that errors of the mesh cancel. VASP printed:

```
  FREE ENERGIE OF THE ION-ELECTRON SYSTEM (eV)
  ---------------------------------------------------
  free  energy   TOTEN  =      -243.23065101 eV

  energy  without entropy=     -243.23065101  energy(sigma->0) =     -243.23065101

 POSITION                                       TOTAL-FORCE (eV/Angst)
 -----------------------------------------------------------------------------------
      1.49536     17.66220      0.53301        -0.000168      0.131375     -0.040455
      1.50175      0.37435      2.39952        -0.001632     -0.028322     -0.147091
      2.99605     10.63995      3.45427         0.001632      0.028322      0.147091
      2.99602     13.46421      3.05935         0.000825      0.000302     -0.100545
      1.49851      3.50814      4.25522        -0.000255      0.190074      0.105008
      2.99929      7.50616      1.59857         0.000255     -0.190074     -0.105008
      3.00269      1.66598      0.20324        -0.000566     -0.198526      0.001059
      1.49490     11.94074      1.19208         0.000566      0.198526     -0.001059
      2.99941      4.82280      2.02157         0.001658      0.183329      0.110662
      1.49839      6.19150      3.83222        -0.001658     -0.183329     -0.110662
      2.99660     16.34167      2.79444        -0.000825     -0.000302      0.100545
      1.49470     14.73610      0.86231         0.000168     -0.131375      0.040455
      1.50135      0.43327      0.46743         0.000462      0.132499      0.092389
      2.99944      4.84840      4.03716         0.001112     -0.004690      0.013465
      2.99624     13.17346      0.92790        -0.000462     -0.132499     -0.092389
      1.49836      6.16590      1.81663        -0.001112      0.004690     -0.013465
      1.49497     11.92920      3.19877         0.002552     -0.034531     -0.045978
      2.99621     16.19915      0.69766         0.000000      0.000000     -0.000000
      1.49514     14.90294      2.92690         0.000000      0.000000     -0.000000
      3.00283     -0.91490      2.65502        -0.002552      0.034531      0.045978
      1.50029      1.92979      3.34427        -0.000208     -0.037700     -0.033064
      2.99751      9.08451      2.50952         0.000208      0.037700      0.033064
      3.00147      3.25790      1.09682        -0.000221     -0.014089     -0.003303
      1.49612     10.34883      0.29850         0.000221      0.014089      0.003303
 -----------------------------------------------------------------------------------
    total drift:                                0.001135     -0.003707     -0.000400
```

Its 24 atoms have −243.2307 eV, or −10.13461 eV each, and its largest force is 0.217 eV/Å. Those leftover forces are taken off the slab's, and the work that they do is added back to its energy, so that only the face moves the atoms.

The slab's point 1:

```
       N       E                     dE             d eps       ncg     rms          rms(c)
DAV:   1    -0.719704469182E+03   -0.71970E+03   -0.50043E-05 15255   0.195E-01    0.149E-01
DAV:   2    -0.719704989819E+03   -0.52064E-03   -0.65512E-04 22770   0.685E-01    0.641E-01
DAV:   3    -0.719704613052E+03    0.37677E-03   -0.88166E-04 28035   0.544E-01    0.822E-02
DAV:   4    -0.719704539088E+03    0.73965E-04   -0.38098E-04 24030   0.818E-02    0.682E-02
DAV:   5    -0.719704592843E+03   -0.53755E-04   -0.25947E-05 17625   0.578E-02    0.680E-02
DAV:   6    -0.719704686738E+03   -0.93895E-04   -0.19285E-05 15105   0.861E-02    0.539E-02
DAV:   7    -0.719704808680E+03   -0.12194E-03   -0.35119E-05 16965   0.823E-02    0.497E-02
DAV:   8    -0.719704973386E+03   -0.16471E-03   -0.55206E-05 17385   0.748E-02    0.536E-02
DAV:   9    -0.719705501326E+03   -0.52794E-03   -0.60623E-04 23475   0.231E-01    0.645E-02
DAV:  10    -0.719705824338E+03   -0.32301E-03   -0.61139E-04 24780   0.174E-01    0.551E-02
DAV:  11    -0.719706084914E+03   -0.26058E-03   -0.29616E-04 23430   0.146E-01    0.666E-02
DAV:  12    -0.719706691526E+03   -0.60661E-03   -0.82717E-04 26640   0.273E-01    0.571E-02
DAV:  13    -0.719706905619E+03   -0.21409E-03   -0.58510E-04 25695   0.184E-01    0.510E-02
DAV:  14    -0.719706962817E+03   -0.57198E-04   -0.35982E-04 23625   0.650E-02    0.618E-02
DAV:  15    -0.719706946476E+03    0.16340E-04   -0.81643E-05 19575   0.416E-02
   1 F= -.71970695E+03 E0= -.71970390E+03  d E =-.608329E-02  mag=    82.1695

  FREE ENERGIE OF THE ION-ELECTRON SYSTEM (eV)
  ---------------------------------------------------
  free  energy   TOTEN  =      -719.70694648 eV

  energy  without entropy=     -719.70086319  energy(sigma->0) =     -719.70390483

 dipolmoment           0.000000      0.000000      0.259492 electrons x Angstroem

 POSITION                                       TOTAL-FORCE (eV/Angst)
 -----------------------------------------------------------------------------------
      3.00114      1.61579      7.03454         0.001967     -0.283836      0.140132
      1.49467     17.68177      7.36726         0.000271      0.012215      0.005648
      1.49521     14.82524      7.64220         0.093175     -0.467112      0.079313
      1.49130     11.97043      7.85098        -0.064200      0.478133     -0.105864
      3.00081      7.49770      8.38405        -0.001069     -0.198972     -0.019592
      2.99839      4.87286      8.75195         0.009347      0.311628      0.171148
      1.50228      0.35778      9.31283        -0.006745     -0.020682     -0.182527
      2.99639     16.33147      9.66279         0.001639     -0.070565     -0.133241
      2.99476     13.44775     10.00504         0.065393     -0.061599     -0.156934
      2.99514     10.61486     10.29998         0.001633      0.016695     -0.058150
      1.49839      6.19703     10.67998        -0.001134     -0.202598     -0.283766
      1.49851      3.50814     11.12198        -0.001039      0.502146     -0.204013
      1.49537     17.86513     11.52847         0.000125     -0.148561      0.009321
      1.49557     15.06977     11.85824        -0.004075      0.351695     -0.054124
      1.49491     12.14368     12.18753         0.002676     -0.643890     -0.059636
      1.49511      9.34832     12.51730        -0.000040      0.008295     -0.221069
      2.99950      4.91374     12.92379        -0.000269     -0.055524     -0.536843
      2.99962      2.23038     13.34680         0.000377      0.322851     -0.078313
      2.99678     16.57350     13.72475        -0.000033      0.057053     -0.068619
      2.99681     13.74924     14.11966        -0.001087     -0.006575      0.413308
      2.99623     10.87178     14.38458        -0.000102     -0.038872     -0.274783
      2.99626      8.04752     14.77949         0.001018     -0.026149      0.075202
      1.49860      3.59908     15.15744        -0.001828      0.059680     -0.226539
      1.49872      0.91572     15.58045        -0.000367      0.548503      0.324590
      1.49558     15.27271     15.98694         0.002490     -0.315700      0.281336
      1.49626     12.50499     16.32147        -0.004623      0.081388      0.153406
      1.49563      9.56440     16.62759        -0.000923     -0.116091      0.172976
      1.49476      6.76943     16.96938        -0.003430      0.184542     -0.022079
      3.00028      2.40258     17.41003         0.002219     -0.421393     -0.127730
      1.49356     18.46340     17.73013        -0.000306      0.315609      0.329987
      2.99510     13.89888     18.26851         0.015937     -0.054753     -0.152038
      2.99811     11.14917     18.53257        -0.008825      0.049429      0.118947
      2.99605      8.32045     18.80484         0.001634      0.026390     -0.194173
      2.99161      5.52831     19.20523         0.018252      0.245826      0.060339
      1.50097      0.86748     19.68988        -0.015459     -0.548013     -0.310967
      2.99356     17.06588     20.00158        -0.000273      0.455379     -0.003788
      1.49994      0.43920      7.38550        -0.004466      0.212479      0.239303
      2.99293     13.29008      7.65065        -0.126153     -0.132672     -0.028812
      1.49954      6.27595      8.70147        -0.016714     -0.009127      0.238965
      2.99948      4.82894     10.86720         0.002881     -0.216410      0.121107
      2.99638     16.63241     11.79265         0.000544     -0.171889      0.011588
      2.99645     10.58104     12.25312        -0.001912      0.490096     -0.051553
      1.49857      3.57347     13.14186        -0.000375     -0.107151      0.328255
      2.99965      2.25598     15.36238         0.000146     -0.584837      0.552934
      2.99729     14.03358     16.29009        -0.004119      0.163692     -0.062897
      2.99595      8.00300     16.74704         0.001110     -0.157980      0.016677
      1.50004      1.05426     17.73862        -0.004810      0.077130     -0.089636
      1.49155     18.32352     19.74114         0.026326      0.053900     -0.144196
      2.99562     16.23034      7.55502         0.016726      0.162800      0.218770
      1.49562     17.84500      9.51100        -0.007696      0.113540     -0.022668
      1.49471     14.86087      9.74651         0.020225      0.157224      0.100153
      1.49389     11.97138      9.95685         0.008165     -0.064312      0.167497
      2.99642     13.60672     12.02289         0.004639      0.064424     -0.027145
      1.49551     15.28425     13.98024         0.005785     -0.085664     -0.081137
      1.49534     12.31051     14.25212        -0.002172      0.110606     -0.074354
      1.49518      9.33677     14.52400        -0.001032     -0.129780      0.093880
      2.99675     11.00253     16.47937         0.010540      0.027510     -0.004619
      1.49556     12.57689     18.44763        -0.007553      0.069747     -0.195576
      1.49533      9.71146     18.71944         0.007021     -0.122973     -0.212106
      1.49189      6.72447     19.00445        -0.006631     -0.185689     -0.265969
      1.49871     10.13217      7.80487        -0.005219     -0.073566      0.131354
      3.00049      3.17711      8.00923        -0.001961     -0.109532     -0.058347
      2.99915      9.00748      9.41280        -0.003157      0.068591     -0.107324
      1.49970      1.92130     10.22958         0.002116     -0.079678     -0.095307
      1.49633      7.75640     11.62372        -0.000127      0.044171      0.112690
      3.00168      0.66547     12.42205        -0.002411     -0.077885     -0.008636
      2.99772      6.49209     13.83475         0.000030      0.112481      0.103928
      2.99533     18.12894     14.66949        -0.000017      0.071367      0.084145
      1.49589      5.15594     16.11041         0.001102      0.026146      0.033075
      1.49506     16.89855     16.82271        -0.000992     -0.069536     -0.012332
      2.99670      4.03741     18.23085        -0.005210      0.132045      0.105582
      2.99664     15.55468     19.05015        -0.006953     -0.125839      0.021846
 -----------------------------------------------------------------------------------
    total drift:                                0.020816      0.033757     -0.074889
```

The slab's point 2, which is its lowest:

```
       N       E                     dE             d eps       ncg     rms          rms(c)
DAV:   1    -0.682925731635E+03   -0.68293E+03   -0.75462E+02 31425   0.626E+02    0.149E+01
DAV:   2    -0.716341127609E+03   -0.33415E+02   -0.33871E+02 38310   0.853E+01    0.749E+00
DAV:   3    -0.719209240816E+03   -0.28681E+01   -0.27690E+01 37980   0.401E+01    0.514E+00
DAV:   4    -0.719684462392E+03   -0.47522E+00   -0.48801E+00 38295   0.163E+01    0.411E+00
DAV:   5    -0.719798359084E+03   -0.11390E+00   -0.11689E+00 38010   0.972E+00    0.485E+00
DAV:   6    -0.719794640318E+03    0.37188E-02   -0.35542E-01 37110   0.813E+00    0.261E+00
DAV:   7    -0.719798362757E+03   -0.37224E-02   -0.15868E-01 37290   0.498E+00    0.286E+00
DAV:   8    -0.719798817636E+03   -0.45488E-03   -0.10182E-01 35460   0.769E+00    0.212E+00
DAV:   9    -0.719798355688E+03    0.46195E-03   -0.10062E-01 38220   0.301E+00    0.169E+00
DAV:  10    -0.719798026734E+03    0.32895E-03   -0.24498E-02 37905   0.237E+00    0.932E-01
DAV:  11    -0.719805383334E+03   -0.73566E-02   -0.16569E-02 37650   0.234E+00    0.112E+00
DAV:  12    -0.719804101465E+03    0.12819E-02   -0.96828E-03 37965   0.129E+00    0.340E-01
DAV:  13    -0.719805351527E+03   -0.12501E-02   -0.36589E-03 37605   0.628E-01    0.193E-01
DAV:  14    -0.719805601298E+03   -0.24977E-03   -0.14664E-03 35745   0.416E-01    0.159E-01
DAV:  15    -0.719805681458E+03   -0.80160E-04   -0.77138E-04 36810   0.240E-01    0.100E-01
DAV:  16    -0.719805801841E+03   -0.12038E-03   -0.24386E-04 31485   0.145E-01    0.641E-02
DAV:  17    -0.719805916485E+03   -0.11464E-03   -0.97584E-05 21000   0.100E-01    0.511E-02
DAV:  18    -0.719806044110E+03   -0.12762E-03   -0.54780E-05 18090   0.972E-02    0.376E-02
DAV:  19    -0.719806170668E+03   -0.12656E-03   -0.82856E-05 19095   0.842E-02    0.386E-02
DAV:  20    -0.719806331575E+03   -0.16091E-03   -0.59325E-05 17850   0.982E-02    0.334E-02
DAV:  21    -0.719806429514E+03   -0.97939E-04   -0.14188E-04 23130   0.764E-02    0.287E-02
DAV:  22    -0.719806469209E+03   -0.39695E-04   -0.72150E-05 19185   0.590E-02    0.327E-02
DAV:  23    -0.719806647555E+03   -0.17835E-03   -0.77123E-05 17475   0.137E-01    0.246E-02
DAV:  24    -0.719806743083E+03   -0.95527E-04   -0.15264E-04 22620   0.125E-01    0.287E-02
DAV:  25    -0.719806746169E+03   -0.30867E-05   -0.16468E-04 24090   0.541E-02
   1 F= -.71980675E+03 E0= -.71980380E+03  d E =-.588390E-02  mag=    82.2526

  FREE ENERGIE OF THE ION-ELECTRON SYSTEM (eV)
  ---------------------------------------------------
  free  energy   TOTEN  =      -719.80674617 eV

  energy  without entropy=     -719.80086227  energy(sigma->0) =     -719.80380422

 dipolmoment           0.000000      0.000000      0.283853 electrons x Angstroem

 POSITION                                       TOTAL-FORCE (eV/Angst)
 -----------------------------------------------------------------------------------
      3.00110      1.59319      7.09432         0.001645     -0.188165     -0.013415
      1.50540     17.65893      7.39785         0.003677      0.099345     -0.040841
      1.50685     14.79613      7.67222        -0.012244     -0.140870      0.012121
      1.42859     11.99996      7.84365         0.060313      0.252231     -0.007549
      2.99177      7.48111      8.42757         0.001636     -0.159568     -0.115826
      2.99483      4.86952      8.78026         0.003745      0.157557      0.093390
      1.50527      0.34687      9.34058        -0.003584     -0.027606     -0.139736
      3.00226     16.32380      9.65759        -0.001091     -0.023165      0.064626
      3.00326     13.44328     10.01459        -0.015187      0.001248     -0.142238
      2.98760     10.61849     10.28651         0.003897      0.051118      0.130056
      1.49624      6.18441     10.70193        -0.002156     -0.150710     -0.121067
      1.49851      3.50814     11.12198        -0.006532      0.323732     -0.152761
      1.49537     17.86513     11.52847         0.006400     -0.209498      0.038808
      1.49557     15.06977     11.85824         0.005170      0.346142     -0.018908
      1.49491     12.14368     12.18753         0.003225     -0.648552     -0.063038
      1.49511      9.34832     12.51730        -0.003016      0.060109     -0.277413
      2.99950      4.91374     12.92379        -0.001246     -0.097464     -0.466863
      2.99962      2.23038     13.34680         0.001056      0.330715     -0.108223
      2.99678     16.57350     13.72475         0.001197      0.013055     -0.125326
      2.99681     13.74924     14.11966        -0.000967     -0.015391      0.353476
      2.99623     10.87178     14.38458         0.001279     -0.003397     -0.391475
      2.99626      8.04752     14.77949         0.003042      0.033843     -0.110377
      1.49860      3.59908     15.15744        -0.000979     -0.033058     -0.291469
      1.49872      0.91572     15.58045         0.000277      0.560520      0.192213
      1.49558     15.27271     15.98694         0.004268     -0.367526      0.141526
      1.49650     12.50058     16.31709         0.000114      0.111811     -0.054544
      1.49674      9.57136     16.61811         0.000576     -0.114038      0.033303
      1.49575      6.77655     16.92605         0.002605      0.194578      0.002413
      3.00031      2.38586     17.40451         0.001850     -0.135047     -0.120414
      1.49363     18.46741     17.70309         0.003030      0.158320      0.052767
      2.99766     13.88715     18.24349         0.002304     -0.041634     -0.157015
      2.99827     11.14907     18.51681        -0.000736     -0.017918      0.094296
      2.99806      8.32278     18.76246         0.002438     -0.017905     -0.103754
      2.99725      5.55202     19.13908         0.004232      0.022054      0.163165
      1.50091      0.81454     19.64333         0.001721     -0.084087     -0.132679
      2.99652     17.06586     19.94443        -0.000719      0.080898      0.080517
      1.49966      0.42544      7.42534        -0.003528      0.143329      0.078808
      2.93943     13.29578      7.66682        -0.039377     -0.137600     -0.027722
      1.49142      6.26711      8.74838        -0.004185      0.013289     -0.026857
      2.99848      4.80919     10.88420         0.002038     -0.009878      0.000694
      2.99638     16.63241     11.79265         0.006155     -0.112725      0.112861
      2.99645     10.58104     12.25312        -0.004758      0.414681     -0.087511
      1.49857      3.57347     13.14186        -0.000766     -0.153460      0.449343
      2.99965      2.25598     15.36238         0.000102     -0.548392      0.484023
      2.99744     14.03477     16.26561        -0.005356      0.148072      0.124771
      2.99728      8.00823     16.73577        -0.001638     -0.153396     -0.069960
      1.49994      1.05129     17.70404        -0.003381     -0.038402      0.045875
      1.49545     18.30491     19.68744         0.002626      0.000949      0.041062
      3.00953     16.22261      7.59181        -0.020142      0.058521      0.043110
      1.49913     17.84293      9.51930        -0.004742      0.033458      0.055609
      1.50181     14.86714      9.76627        -0.009370      0.001160      0.052372
      1.48819     11.97859      9.98242         0.000538     -0.060431     -0.063778
      2.99642     13.60672     12.02289         0.008010      0.078315      0.064442
      1.49551     15.28425     13.98024         0.007162     -0.026157     -0.078979
      1.49534     12.31051     14.25212        -0.000930      0.062489     -0.062465
      1.49518      9.33677     14.52400        -0.000581     -0.165589      0.068157
      2.99874     11.00540     16.46897         0.002161     -0.003978      0.038141
      1.49680     12.57202     18.40855        -0.003796      0.029744      0.072673
      1.49756      9.70667     18.68082        -0.006547      0.014552     -0.044451
      1.49636      6.72262     18.93911         0.008320     -0.006019      0.064448
      1.48314     10.16006      7.84897        -0.004063     -0.023888      0.020998
      2.99845      3.16610      8.04318        -0.000495     -0.022458      0.007456
      2.98676      9.01397      9.40113         0.000153      0.020262      0.031019
      1.50234      1.91936     10.23306         0.000532     -0.033605     -0.020796
      1.49633      7.75640     11.62372        -0.002809      0.022259      0.157202
      3.00168      0.66547     12.42205        -0.001036     -0.068997      0.013730
      2.99772      6.49209     13.83475         0.000602      0.120555      0.108916
      2.99533     18.12894     14.66949         0.000525      0.061744      0.070349
      1.49646      5.15554     16.09888         0.000993      0.019328     -0.006899
      1.49444     16.90096     16.80204         0.000527     -0.001362      0.009280
      2.99798      4.03937     18.20326         0.004256      0.011900      0.015607
      2.99669     15.51971     19.05539         0.001558     -0.009949     -0.039277
 -----------------------------------------------------------------------------------
    total drift:                               -0.013352     -0.009539      0.088644

 magnetization (x)

# of ion       s       p       d       f       tot
--------------------------------------------------
    1        0.016   0.262   0.003   0.000   0.280
    2        0.023   0.209   0.003   0.000   0.234
    3        0.022   0.176   0.003   0.000   0.200
    4        0.016   0.141   0.003   0.000   0.160
    5        0.015   0.214   0.002   0.000   0.231
    6        0.019   0.237   0.002   0.000   0.258
    7        0.020   0.244   0.002   0.000   0.266
    8        0.027   0.219   0.003   0.000   0.249
    9        0.022   0.190   0.003   0.000   0.214
   10        0.018   0.190   0.002   0.000   0.209
   11        0.022   0.273   0.003   0.000   0.298
   12        0.021   0.256   0.003   0.000   0.279
   13        0.021   0.252   0.003   0.000   0.275
   14        0.028   0.237   0.004   0.000   0.269
   15        0.028   0.243   0.003   0.000   0.275
   16        0.021   0.244   0.003   0.000   0.267
   17        0.021   0.261   0.002   0.000   0.285
   18        0.021   0.252   0.003   0.000   0.276
   19        0.019   0.221   0.002   0.000   0.241
   20        0.026   0.210   0.003   0.000   0.239
   21        0.026   0.210   0.003   0.000   0.240
   22        0.018   0.199   0.002   0.000   0.219
   23        0.021   0.244   0.003   0.000   0.267
   24        0.021   0.252   0.002   0.000   0.275
   25        0.020   0.249   0.003   0.000   0.272
   26        0.029   0.244   0.004   0.000   0.277
   27        0.029   0.245   0.004   0.000   0.278
   28        0.022   0.262   0.003   0.000   0.287
   29        0.020   0.226   0.003   0.000   0.248
   30        0.023   0.278   0.002   0.000   0.303
   31        0.017   0.181   0.002   0.000   0.199
   32        0.020   0.149   0.003   0.000   0.172
   33        0.020   0.177   0.002   0.000   0.200
   34        0.007  -0.006   0.001   0.000   0.002
   35        0.019   0.325   0.003   0.000   0.348
   36        0.014   0.148   0.002   0.000   0.164
   37        0.019   0.043   4.116   0.001   4.179
   38        0.016   0.019   3.718   0.000   3.753
   39        0.020   0.033   4.127   0.001   4.180
   40        0.017   0.014   4.179   0.001   4.211
   41        0.017   0.027   4.178   0.001   4.223
   42        0.017   0.024   4.191   0.000   4.234
   43        0.017   0.015   4.188   0.000   4.221
   44        0.017   0.015   4.195   0.000   4.227
   45        0.017   0.023   4.179   0.000   4.220
   46        0.017   0.023   4.181   0.000   4.222
   47        0.018   0.018   4.183   0.001   4.219
   48        0.024   0.033   4.101   0.001   4.160
   49        0.011   0.013   1.734   0.000   1.759
   50        0.006   0.006   1.731   0.000   1.743
   51        0.007   0.007   1.739   0.000   1.753
   52        0.008   0.007   1.742   0.000   1.757
   53        0.007   0.009   1.738   0.000   1.754
   54        0.007   0.009   1.736   0.000   1.752
   55        0.008   0.009   1.742   0.000   1.759
   56        0.007   0.009   1.734   0.000   1.751
   57        0.007   0.008   1.739   0.000   1.754
   58        0.013   0.012   1.717   0.000   1.742
   59        0.013   0.014   1.722   0.000   1.749
   60        0.012   0.015   1.632   0.000   1.659
   61        0.010   0.003   0.020   0.000   0.034
   62        0.017   0.008   0.071   0.001   0.097
   63        0.007   0.007   0.052   0.001   0.067
   64        0.013   0.007   0.082   0.001   0.103
   65        0.015   0.008   0.063   0.001   0.086
   66        0.016   0.009   0.064   0.001   0.090
   67        0.011   0.009   0.059   0.001   0.080
   68        0.010   0.008   0.049   0.001   0.068
   69        0.013   0.010  -0.012   0.001   0.012
   70        0.014   0.010   0.033   0.001   0.058
   71       -0.013   0.008  -0.157   0.001  -0.162
   72        0.003   0.009  -0.061   0.001  -0.048
--------------------------------------------------
tot          1.192   8.412  70.602   0.020  80.225
```

For each point the relaxation's driver returned the following. Its force is the largest on a free atom, after the crystal's are taken off.

| Point | Energy (eV) | Work added back (eV) | Largest force (eV/Å) | Surface energy (J/m²) | Expected further fall (J/m²) | Electronic cycles |
| --- | --- | --- | --- | --- | --- | --- |
| 1 | −719.7039 | −0.0341 | 0.432 | 1.4134 | 0.0137 | 15 |
| 2 | −719.8038 | −0.0255 | 0.113 | 1.4004 | 0.0008 | 25 |

At the lowest point, γ = (E_slab + W − N e_crystal)/2A = (−719.8038 + (−0.0255) − 72 × (−10.13461))/(2 × 56.42) = 0.08741 eV/Å², or 1.400 J/m². PET-OMat gave 1.325. The largest force on a held atom is 0.73 eV/Å. The relaxation ends here, since a further step is expected to gain under 0.004 J/m².

The crystal has a gap of 0.72 eV, but this slab has none. The vacuum levels of its two sides differ by 0.91 eV, so it is polar, and charge can cross it by an amount that depends on the thickness. PET-OMat has no long-range field and can't test that, so this γ is rough and has no error bar.

Once relaxed it has O and Fe outermost on top and O, Fe and Ni below. The atom that moved most is Cu 61, by 0.71 Å. The atoms are numbered in the order of VASP's output. In the table x and y lie in the face and z is the height above the slab's middle, all in Å. The move is from the atom's place in the crystal, and a positive outward move is away from the middle. Neighbours are counted out to the bonds' cutoffs.

| Atom | x | y | z | Move | Outward | Neighbours in the crystal, as cut and relaxed |
| --- | --- | --- | --- | --- | --- | --- |
| O 1 | 3.001 | 1.593 | −6.460 | 0.077 | −0.024 | 4, 3, 3 |
| O 2 | 1.505 | 17.659 | −6.157 | 0.011 | +0.002 | 6, 5, 5 |
| O 3 | 1.507 | 14.796 | −5.882 | 0.084 | +0.057 | 6, 5, 5 |
| O 4 | 1.429 | 12.000 | −5.711 | 0.233 | +0.215 | 4, 4, 4 |
| O 5 | 2.992 | 7.481 | −5.127 | 0.046 | +0.038 | 4, 3, 3 |
| O 6 | 2.995 | 4.870 | −4.774 | 0.118 | +0.108 | 4, 4, 4 |
| O 7 | 1.505 | 0.347 | −4.214 | 0.079 | −0.074 | 4, 4, 4 |
| O 8 | 3.002 | 16.324 | −3.897 | 0.019 | +0.004 | 6, 6, 6 |
| O 9 | 3.003 | 13.443 | −3.540 | 0.091 | −0.088 | 6, 6, 6 |
| O 10 | 2.988 | 10.618 | −3.268 | 0.042 | +0.035 | 4, 4, 4 |
| O 11 | 1.496 | 6.184 | −2.853 | 0.008 | −0.003 | 4, 4, 4 |
| O 12 | 1.499 | 3.508 | −2.432 | held |  | 4, 4, 4 |
| O 13 | 1.495 | 17.865 | −2.026 | held |  | 4, 4, 4 |
| O 14 | 1.496 | 15.070 | −1.696 | held |  | 6, 6, 6 |
| O 15 | 1.495 | 12.144 | −1.367 | held |  | 6, 6, 6 |
| O 16 | 1.495 | 9.348 | −1.037 | held |  | 4, 4, 4 |
| O 17 | 2.999 | 4.914 | −0.631 | held |  | 4, 4, 4 |
| O 18 | 3.000 | 2.230 | −0.208 | held |  | 4, 4, 4 |
| O 19 | 2.997 | 16.573 | 0.170 | held |  | 4, 4, 4 |
| O 20 | 2.997 | 13.749 | 0.565 | held |  | 6, 6, 6 |
| O 21 | 2.996 | 10.872 | 0.830 | held |  | 6, 6, 6 |
| O 22 | 2.996 | 8.048 | 1.225 | held |  | 4, 4, 4 |
| O 23 | 1.499 | 3.599 | 1.603 | held |  | 4, 4, 4 |
| O 24 | 1.499 | 0.916 | 2.026 | held |  | 4, 4, 4 |
| O 25 | 1.496 | 15.273 | 2.432 | held |  | 4, 4, 4 |
| O 26 | 1.496 | 12.501 | 2.763 | 0.023 | 0.000 | 6, 6, 6 |
| O 27 | 1.497 | 9.571 | 3.064 | 0.034 | −0.028 | 6, 6, 6 |
| O 28 | 1.496 | 6.777 | 3.372 | 0.054 | −0.050 | 4, 4, 4 |
| O 29 | 3.000 | 2.386 | 3.850 | 0.068 | +0.022 | 4, 4, 4 |
| O 30 | 1.494 | 18.467 | 4.149 | 0.109 | −0.102 | 4, 4, 4 |
| O 31 | 2.998 | 13.887 | 4.689 | 0.112 | +0.060 | 4, 4, 4 |
| O 32 | 2.998 | 11.149 | 4.962 | 0.062 | −0.061 | 6, 5, 5 |
| O 33 | 2.998 | 8.323 | 5.208 | 0.092 | −0.081 | 6, 5, 5 |
| O 34 | 2.997 | 5.552 | 5.585 | 0.138 | −0.099 | 4, 3, 3 |
| O 35 | 1.501 | 0.815 | 6.089 | 0.194 | +0.027 | 4, 3, 3 |
| O 36 | 2.997 | 17.066 | 6.390 | 0.106 | −0.094 | 4, 3, 3 |
| Fe 37 | 1.500 | 0.425 | −6.129 | 0.092 | −0.091 | 6, 5, 5 |
| Fe 38 | 2.939 | 13.296 | −5.888 | 0.186 | +0.128 | 6, 5, 5 |
| Fe 39 | 1.491 | 6.267 | −4.806 | 0.120 | −0.065 | 6, 5, 5 |
| Fe 40 | 2.998 | 4.809 | −2.670 | 0.044 | +0.020 | 6, 6, 6 |
| Fe 41 | 2.996 | 16.632 | −1.762 | held |  | 6, 6, 6 |
| Fe 42 | 2.996 | 10.581 | −1.301 | held |  | 6, 6, 6 |
| Fe 43 | 1.499 | 3.573 | −0.413 | held |  | 6, 6, 6 |
| Fe 44 | 3.000 | 2.256 | 1.808 | held |  | 6, 6, 6 |
| Fe 45 | 2.997 | 14.035 | 2.711 | 0.015 | +0.014 | 6, 6, 6 |
| Fe 46 | 2.997 | 8.008 | 3.181 | 0.031 | +0.024 | 6, 6, 6 |
| Fe 47 | 1.500 | 1.051 | 4.150 | 0.125 | +0.104 | 6, 6, 6 |
| Fe 48 | 1.495 | 18.305 | 6.133 | 0.201 | −0.133 | 6, 5, 5 |
| Ni 49 | 3.010 | 16.223 | −5.963 | 0.038 | −0.027 | 6, 5, 5 |
| Ni 50 | 1.499 | 17.843 | −4.035 | 0.034 | +0.002 | 6, 6, 6 |
| Ni 51 | 1.502 | 14.867 | −3.788 | 0.046 | +0.027 | 6, 6, 6 |
| Ni 52 | 1.488 | 11.979 | −3.572 | 0.097 | +0.083 | 6, 6, 6 |
| Ni 53 | 2.996 | 13.607 | −1.532 | held |  | 6, 6, 6 |
| Ni 54 | 1.496 | 15.284 | 0.426 | held |  | 6, 6, 6 |
| Ni 55 | 1.495 | 12.311 | 0.698 | held |  | 6, 6, 6 |
| Ni 56 | 1.495 | 9.337 | 0.970 | held |  | 6, 6, 6 |
| Ni 57 | 2.999 | 11.005 | 2.915 | 0.015 | −0.012 | 6, 6, 6 |
| Ni 58 | 1.497 | 12.572 | 4.854 | 0.124 | −0.030 | 6, 5, 5 |
| Ni 59 | 1.498 | 9.707 | 5.126 | 0.032 | −0.030 | 6, 5, 5 |
| Ni 60 | 1.496 | 6.723 | 5.385 | 0.049 | −0.043 | 6, 5, 5 |
| Cu 61 | 1.483 | 10.160 | −5.705 | 0.709 | −0.684 | 2, 1, 1 |
| Cu 62 | 2.998 | 3.166 | −5.511 | 0.122 | −0.080 | 2, 2, 2 |
| Cu 63 | 2.987 | 9.014 | −4.153 | 0.076 | −0.025 | 2, 2, 2 |
| Cu 64 | 1.502 | 1.919 | −3.321 | 0.024 | −0.022 | 2, 2, 2 |
| Cu 65 | 1.496 | 7.756 | −1.931 | held |  | 2, 2, 2 |
| Cu 66 | 3.002 | 0.665 | −1.132 | held |  | 2, 2, 2 |
| Cu 67 | 2.998 | 6.492 | 0.280 | held |  | 2, 2, 2 |
| Cu 68 | 2.995 | 18.129 | 1.115 | held |  | 2, 2, 2 |
| Cu 69 | 1.496 | 5.156 | 2.544 | 0.019 | +0.017 | 2, 2, 2 |
| Cu 70 | 1.494 | 16.901 | 3.248 | 0.086 | −0.078 | 2, 2, 2 |
| Cu 71 | 2.998 | 4.039 | 4.649 | 0.166 | −0.090 | 2, 2, 2 |
| Cu 72 | 2.997 | 15.520 | 5.501 | 0.074 | −0.073 | 2, 2, 2 |

These are the cut slab's bonds that have an atom within 2 Å of the outermost ones, with the same pairs of atoms after relaxing.

| Bond | Count | Mean and range as cut (Å) | Relaxed (Å) |
| --- | --- | --- | --- |
| Cu–O | 8 | 1.822 (1.82 to 1.83) | 1.821 (1.78 to 1.86) |
| Fe–O | 24 | 2.039 (1.93 to 2.17) | 2.027 (1.92 to 2.35) |
| Ni–O | 24 | 2.082 (2.00 to 2.15) | 2.067 (1.91 to 2.20) |

Over the orderings F1-4, F1-1 and F1-5, which stand for 100% of the weight at 300 K, the lowest face in DFT averages roughly 1.22 J/m². No spread is given, since the mean includes a slab with no error bar. The weighted mean is (0.647 × 1.224 + 0.250 × 1.119 + 0.102 × 1.400)/0.999 = 1.216 J/m².

### Result

The one face calculated in r²SCAN+rVV10+U, (201), has roughly 1.22 J/m², with O, Ni and Fe outermost. Its cut breaks 8 Ni–O bonds and 8 Fe–O bonds in each surface cell. Making two such faces takes at most 2γ = 2.45 J/m², or 153 meV/Å². PET-OMat gives 1.16 for it. In PET-OMat the 12 faces run from 1.16 to 2.40 J/m².

By PET-OMat's energies the equilibrium crystal has the most area on (1 1 −2) (50% of its area), (201) (34%) and (1 1 −1) (15%), with a mean of 1.25 J/m².

### Limits

The faces are clean, in vacuum and at 0 K, and have the crystal's own composition. A rearrangement that one shake missed, a reconstruction in a larger cell, another termination or adsorbed molecules could lower them. The relaxation of (201) ended with forces of up to 0.96 eV/Å. Its next step was expected to gain 0.048 J/m², and later ones could gain more. (201) has one DFT point, at PET-OMat's geometry. The two sides of (201) differ, so its energy is their mean. The shape lacks (6 2 −1) and (229), which gave no usable slab and might take a share of it. The (201) slab has lost the crystal's gap, so its γ is rough.

The orderings also differ in spin order: the spins start parallel in F1-4 and F1-5, and opposed in F1-1. Their differences, and any mean or spread, include that effect.

Further known sources of error: the slab's atoms that were held still.

## Optical transitions of the defects in polymorph F1 of FeCuNiO₃

Light moves an electron faster than the atoms can follow. So a defect absorbs at its level's distance from a band plus the energy by which its new charge then relaxes, and emits at that distance less the relaxation of its old one. Each of those relaxation energies needs one charge calculated with the atoms where the other charge had left them.

The supercell of 96 atoms, the settings of VASP's r²SCAN+rVV10+U, the formation energy and the crystal's chemical potentials are those of the native point defects. There the perfect cell's energy was −951.0962 eV, and the band edges gave E_v = 5.236 eV and a gap of 1.00 eV.

In such a cell the atoms screen the old charge q′, and only the electrons screen the new one, q. A unit charge's images cost 0.2247 eV with the electronic permittivity (as DFT gave it for the dielectric response, with principal values of 5.30, 6.04 and 6.11) and 0.0650 eV with the static one, so the relaxed atoms hold a charge p = −q′(1 − 0.0650/0.2247). After Gake, Kumagai, Freysoldt and Oba, the correction is then the old charge's own, less 0.2247(q′ + p)², plus 0.2247(q + p)², less (q + p)C + (q − q′)C′. C is the constant by which the sudden change of potential at the far atoms differs from a point charge's, and C′ is the old charge's such constant, from its table. That point charge is put on the atom with the largest share of the orbital, if that is over a quarter, and otherwise on the defect. A transition's error bar has those two constants' scatter and the two states' change with k. Levels in the gap were taken with common defects first. The list needn't be complete, and some of its defects may be rare.

### The Cu-on-Fe antisite (0/−1)

Among the native defects, the two relaxed states gave these values.

| State | E_defect − E_perfect (eV) | Far atoms' constant (V) | E_corr (eV) | E_f against the pure elements, at E_F = 0 (eV) |
|---|---|---|---|---|
| Cu-on-Fe antisite at 0 | 5.000 | 0.000 | 0.000 | 3.36 |
| Cu-on-Fe antisite at −1 | 10.401 | −0.018 | 0.047 | 3.58 |

At charge 0, with the atoms of charge −1, VASP ended with these iterations and levels, in eV.

```
       N       E                     dE             d eps       ncg     rms          rms(c)
...
DAV:  28    -0.945973004139E+03    0.11241E-02   -0.17524E-02  2896   0.551E-01    0.827E-01
DAV:  29    -0.945973608882E+03   -0.60474E-03   -0.10503E-02  2864   0.521E-01    0.796E-01
DAV:  30    -0.945973158154E+03    0.45073E-03   -0.14797E-03  1304   0.330E-01    0.468E-01
DAV:  31    -0.945972662619E+03    0.49554E-03   -0.41223E-03  1800   0.272E-01    0.167E-01
DAV:  32    -0.945973074847E+03   -0.41223E-03   -0.49755E-03  2344   0.197E-01    0.299E-01
DAV:  33    -0.945973015586E+03    0.59262E-04   -0.32510E-04   864   0.144E-01
   1 F= -.94597302E+03 E0= -.94596805E+03  d E =-.992520E-02  mag=     3.0000

  free  energy   TOTEN  =      -945.97301559 eV
  energy  without entropy=     -945.96309038  energy(sigma->0) =     -945.96805298

 spin component 1
 k-point     1 :       0.2300   -0.1880    0.0420
  band No.  band energies     occupation
    374       4.8890      1.00000
    375       4.9801      1.00000
    376       4.9984      1.00000
    377       5.0658      1.00000
    378       5.0924      0.99961
    379       5.1326      0.69535
    380       5.1471      0.30505
    381       5.7637      0.00000
    382       6.4031      0.00000
    383       6.4109      0.00000
    384       6.4902      0.00000
    385       6.4923      0.00000
 spin component 2
 k-point     1 :       0.2300   -0.1880    0.0420
  band No.  band energies     occupation
    371       4.7871      1.00000
    372       4.8764      1.00000
    373       4.9019      1.00000
    374       4.9732      1.00000
    375       5.0017      1.00000
    376       5.0177      1.00000
    377       6.3707      0.00000
    378       6.3967      0.00000
    379       6.4655      0.00000
    380       6.4749      0.00000
    381       6.4819      0.00000
    382       6.5015      0.00000
```

Its potentials at the atoms were these, and are compared with those of the old charge's relaxed cell. Its atoms are O 1 to 48, Fe 49 to 63, Ni 64 to 79 and Cu 80 to 96.

```
       1 -73.5326       2 -73.8717       3 -73.5804       4 -73.8584       5 -73.9746
       6 -73.9218       7 -73.7823       8 -73.5908       9 -73.6125      10 -73.9240
      11 -73.9410      12 -73.9158      13 -73.5880      14 -73.8892      15 -73.6069
      16 -73.8391      17 -73.9554      18 -73.9324      19 -73.5107      20 -73.5892
      21 -73.5392      22 -73.9157      23 -73.9747      24 -73.9498      25 -73.5670
      26 -73.6703      27 -73.5815      28 -73.8201      29 -73.9948      30 -73.9112
      31 -73.7837      32 -73.5986      33 -73.5652      34 -73.9208      35 -73.9282
      36 -73.9194      37 -73.5659      38 -73.8934      39 -73.6096      40 -73.8391
      41 -73.9558      42 -73.9358      43 -73.6856      44 -73.6087      45 -73.5338
      46 -73.9258      47 -73.9685      48 -73.9499      49 -51.7036      50 -51.7601
      51 -51.7496      52 -51.6712      53 -51.7082      54 -51.7638      55 -51.7771
      56 -51.4485      57 -51.7049      58 -51.7705      59 -51.7464      60 -51.6423
      61 -51.6996      62 -51.7595      63 -51.7751      64 -91.8031      65 -91.5093
      66 -91.5326      67 -91.8111      68 -91.8259      69 -91.4585      70 -91.5092
      71 -91.7822      72 -91.8081      73 -91.4609      74 -91.5139      75 -91.8212
      76 -91.8159      77 -91.4710      78 -91.5392      79 -91.6954      80 -71.8184
      81 -70.7003      82 -70.5005      83 -70.5389      84 -70.5369      85 -70.5320
      86 -70.5413      87 -70.6536      88 -70.5815      89 -70.6455      90 -70.5017
      91 -70.4912      92 -70.5267      93 -70.5251      94 -70.5396      95 -70.5452
      96 -70.5723
```

Here p = 0.711, and C = 0.093 V with a scatter of 0.213 V, so the correction is 0.047 − 0.2247 × (−0.289)² + 0.2247 × (0.711)² − (0.711)(0.093) − (+1)(−0.018) = +0.094 eV. Charge 0 then relaxes by (−945.9680 + (0.094)) − (−946.0966 + (0.000)) = 0.22 eV. At these atoms the hole is spread widely enough to count as a band's, so the defect's own relaxation energy may be larger than this.

At charge −1, with the atoms of charge 0, VASP ended with these iterations and levels, in eV.

```
       N       E                     dE             d eps       ncg     rms          rms(c)
...
DAV:  29    -0.940464348464E+03    0.16797E-02   -0.10630E-02  2832   0.662E-01    0.233E-01
DAV:  30    -0.940465207416E+03   -0.85895E-03   -0.62699E-03  2280   0.343E-01    0.217E-01
DAV:  31    -0.940465483781E+03   -0.27636E-03   -0.17337E-03  1840   0.180E-01    0.207E-01
DAV:  32    -0.940465863184E+03   -0.37940E-03   -0.26190E-04   896   0.206E-01    0.143E-01
DAV:  33    -0.940466056558E+03   -0.19337E-03   -0.10864E-03  1328   0.293E-01    0.946E-02
DAV:  34    -0.940466149044E+03   -0.92486E-04   -0.14215E-03  1776   0.124E-01
   1 F= -.94046615E+03 E0= -.94046615E+03  d E =-.257371E-11  mag=     6.0000

  free  energy   TOTEN  =      -940.46614904 eV
  energy  without entropy=     -940.46614904  energy(sigma->0) =     -940.46614904

 spin component 1
 k-point     1 :       0.2300   -0.1880    0.0420
  band No.  band energies     occupation
    376       4.9746      1.00000
    377       4.9902      1.00000
    378       5.1366      1.00000
    379       5.2489      1.00000
    380       5.3294      1.00000
    381       5.5756      1.00000
    382       6.3992      0.00000
    383       6.4104      0.00000
    384       6.4892      0.00000
    385       6.4964      0.00000
    386       6.5474      0.00000
    387       6.5813      0.00000
 spin component 2
 k-point     1 :       0.2300   -0.1880    0.0420
  band No.  band energies     occupation
    370       4.8959      1.00000
    371       4.9697      1.00000
    372       5.1677      1.00000
    373       5.2671      1.00000
    374       5.3479      1.00000
    375       5.9171      1.00000
    376       6.2355      0.00000
    377       6.2683      0.00000
    378       6.3642      0.00000
    379       6.3874      0.00000
    380       6.4056      0.00000
    381       6.4349      0.00000
```

Its potentials at the atoms were these, and are compared with those of the old charge's relaxed cell. Its atoms are O 1 to 48, Fe 49 to 63, Ni 64 to 79 and Cu 80 to 96.

```
       1 -73.3638       2 -73.0537       3 -73.8435       4 -73.9374       5 -73.8667
       6 -73.9680       7 -73.8637       8 -73.8027       9 -73.4900      10 -74.1799
      11 -73.9170      12 -74.0059      13 -73.6101      14 -73.8555      15 -73.8386
      16 -74.0629      17 -73.9239      18 -74.0039      19 -73.2689      20 -73.7090
      21 -73.1414      22 -74.1574      23 -73.8550      24 -73.9767      25 -73.4890
      26 -73.1872      27 -73.8453      28 -73.9020      29 -73.8635      30 -73.9698
      31 -73.8666      32 -73.7981      33 -73.4518      34 -74.1764      35 -73.9010
      36 -74.0185      37 -73.5706      38 -73.8422      39 -73.8384      40 -74.0618
      41 -73.9257      42 -74.0045      43 -73.1994      44 -73.7102      45 -73.3030
      46 -74.1614      47 -73.8812      48 -73.9822      49 -51.9168      50 -51.7255
      51 -51.7540      52 -51.6040      53 -51.8762      54 -51.7420      55 -51.7088
      56 -51.1260      57 -51.9164      58 -51.7258      59 -51.7547      60 -51.5882
      61 -51.8771      62 -51.7488      63 -51.7083      64 -91.8066      65 -91.2912
      66 -91.7906      67 -91.9517      68 -91.9540      69 -91.2860      70 -91.7479
      71 -91.7466      72 -91.8023      73 -91.3075      74 -91.7694      75 -91.9702
      76 -91.9558      77 -91.2804      78 -91.7637      79 -91.5228      80 -70.8209
      81 -70.1731      82 -70.5839      83 -70.2983      84 -70.6256      85 -70.3774
      86 -70.5934      87 -70.2469      88 -70.6238      89 -70.1927      90 -70.5841
      91 -70.2916      92 -70.6262      93 -70.3699      94 -70.5940      95 -70.2299
      96 -70.6261
```

Here p = 0.000, and C = −0.060 V with a scatter of 0.122 V, so the correction is 0.000 − 0.2247 × (0.000)² + 0.2247 × (−1.000)² − (−1.000)(−0.060) − (−1)(0.000) = +0.165 eV. Charge −1 then relaxes by (−940.4661 + (0.165)) − (−940.6951 + (0.047)) = 0.35 eV.

The level is the difference of the two formation energies, 3.58 − (3.36) = 0.21 eV above the valence band. A carrier spread out at the other charge's atoms, so the marked energies may be only bounds, with no band shape.

| The carrier comes from or goes to the | Zero-phonon line (eV) | Absorption (eV) | Emission (eV) | Width at 300 K (eV) |
|---|---|---|---|---|
| conduction band | 1.00 − 0.21 = 0.78 | 0.78 + 0.22 = 1.01 ± 0.20 or more | 0.78 − 0.35 = 0.44 ± 0.15 |  |
| valence band | 0.21 | 0.21 + 0.35 = 0.56 ± 0.15 | 0.21 − 0.22 = −0.01 ± 0.20 or less (so no light) |  |

### The Cu-on-Ni antisite (0/−1)

Among the native defects, the two relaxed states gave these values.

| State | E_defect − E_perfect (eV) | Far atoms' constant (V) | E_corr (eV) | E_f against the pure elements, at E_F = 0 (eV) |
|---|---|---|---|---|
| Cu-on-Ni antisite at 0 | 1.865 | 0.000 | 0.000 | 2.17 |
| Cu-on-Ni antisite at −1 | 7.702 | −0.013 | 0.052 | 2.82 |

At charge 0, with the atoms of charge −1, VASP ended with these iterations and levels, in eV.

```
       N       E                     dE             d eps       ncg     rms          rms(c)
DAV:   1    -0.948943905109E+03   -0.94894E+03   -0.38603E-03   896   0.622E-01    0.709E-01
DAV:   2    -0.948943732793E+03    0.17232E-03   -0.29802E-03   912   0.161E-01    0.459E-01
DAV:   3    -0.948943624271E+03    0.10852E-03   -0.75275E-04   880   0.110E-01
   1 F= -.94894362E+03 E0= -.94894178E+03  d E =-.369768E-02  mag=     1.0000

  free  energy   TOTEN  =      -948.94362427 eV
  energy  without entropy=     -948.93992659  energy(sigma->0) =     -948.94177543

 spin component 1
 k-point     1 :       0.2300   -0.1880    0.0420
  band No.  band energies     occupation
    372       4.9693      1.00000
    373       5.0477      1.00000
    374       5.1068      1.00000
    375       5.1308      1.00000
    376       5.1626      0.99973
    377       5.1904      0.93285
    378       5.2327      0.06742
    379       6.3955      0.00000
    380       6.4425      0.00000
    381       6.5113      0.00000
    382       6.5371      0.00000
    383       6.5665      0.00000
 spin component 2
 k-point     1 :       0.2300   -0.1880    0.0420
  band No.  band energies     occupation
    371       4.9042      1.00000
    372       4.9923      1.00000
    373       5.0103      1.00000
    374       5.0853      1.00000
    375       5.1122      1.00000
    376       5.1457      1.00000
    377       6.3576      0.00000
    378       6.4607      0.00000
    379       6.5009      0.00000
    380       6.5286      0.00000
    381       6.5426      0.00000
    382       6.5988      0.00000
```

Its potentials at the atoms were these, and are compared with those of the old charge's relaxed cell. Its atoms are O 1 to 48, Fe 49 to 64, Ni 65 to 79 and Cu 80 to 96.

```
       1 -73.8028       2 -73.9738       3 -73.6899       4 -74.2052       5 -73.8283
       6 -73.8329       7 -73.9471       8 -73.7475       9 -73.6727      10 -73.9364
      11 -73.8229      12 -73.8465      13 -73.6425      14 -73.9213      15 -73.5910
      16 -73.8497      17 -73.8428      18 -73.8390      19 -73.8629      20 -73.7735
      21 -73.5459      22 -73.9457      23 -73.8424      24 -73.8594      25 -73.9928
      26 -73.9006      27 -73.6640      28 -74.0810      29 -73.8430      30 -73.8388
      31 -73.9068      32 -73.7947      33 -73.6504      34 -73.9370      35 -73.8172
      36 -73.8446      37 -73.6424      38 -73.9326      39 -73.6208      40 -73.8530
      41 -73.8402      42 -73.8503      43 -73.9935      44 -73.6506      45 -73.5257
      46 -73.9553      47 -73.8299      48 -73.8672      49 -51.7443      50 -51.6615
      51 -51.6460      52 -51.6431      53 -51.7191      54 -51.8359      55 -51.6563
      56 -51.6565      57 -51.7426      58 -51.7091      59 -51.6481      60 -51.6433
      61 -51.7170      62 -51.7245      63 -51.6535      64 -51.6583      65 -91.6598
      66 -91.6997      67 -91.9794      68 -91.9206      69 -91.4627      70 -91.5710
      71 -91.9815      72 -92.0603      73 -91.6351      74 -91.6908      75 -92.0050
      76 -91.8112      77 -91.5601      78 -91.5731      79 -91.9644      80 -71.0213
      81 -70.4388      82 -70.4012      83 -70.4531      84 -70.4268      85 -70.4911
      86 -70.4196      87 -70.4732      88 -70.4634      89 -70.4591      90 -70.4247
      91 -70.3957      92 -70.4418      93 -70.4600      94 -70.4367      95 -70.3957
      96 -70.5073
```

Here p = 0.711, and C = 0.070 V with a scatter of 0.176 V, so the correction is 0.052 − 0.2247 × (−0.289)² + 0.2247 × (0.711)² − (0.711)(0.070) − (+1)(−0.013) = +0.110 eV. Charge 0 then relaxes by (−948.9418 + (0.110)) − (−949.2310 + (0.000)) = 0.40 eV.

At charge −1, with the atoms of charge 0, VASP ended with these iterations and levels, in eV.

```
       N       E                     dE             d eps       ncg     rms          rms(c)
...
DAV:  29    -0.943093020395E+03    0.81682E-03   -0.13055E-02  2800   0.593E-01    0.669E-01
DAV:  30    -0.943094196460E+03   -0.11761E-02   -0.13766E-02  2896   0.481E-01    0.719E-01
DAV:  31    -0.943094315496E+03   -0.11904E-03   -0.33949E-03  2208   0.293E-01    0.604E-01
DAV:  32    -0.943093773159E+03    0.54234E-03   -0.10143E-03  1184   0.246E-01    0.365E-01
DAV:  33    -0.943094096977E+03   -0.32382E-03   -0.79056E-03  2856   0.331E-01    0.162E-01
DAV:  34    -0.943094053593E+03    0.43383E-04   -0.13386E-03  1280   0.238E-01
   1 F= -.94309405E+03 E0= -.94309396E+03  d E =-.180944E-03  mag=     2.0000

  free  energy   TOTEN  =      -943.09405359 eV
  energy  without entropy=     -943.09387265  energy(sigma->0) =     -943.09396312

 spin component 1
 k-point     1 :       0.2300   -0.1880    0.0420
  band No.  band energies     occupation
    373       5.0037      1.00000
    374       5.0447      1.00000
    375       5.0910      1.00000
    376       5.1630      1.00000
    377       5.5662      1.00000
    378       5.6767      1.00000
    379       6.3307      0.00000
    380       6.3682      0.00000
    381       6.3693      0.00000
    382       6.4382      0.00000
    383       6.4618      0.00000
    384       6.4714      0.00000
 spin component 2
 k-point     1 :       0.2300   -0.1880    0.0420
  band No.  band energies     occupation
    371       4.9847      1.00000
    372       5.0594      1.00000
    373       5.0813      1.00000
    374       5.1409      1.00000
    375       5.6883      1.00000
    376       6.2718      0.99798
    377       6.3531      0.00202
    378       6.4238      0.00000
    379       6.4537      0.00000
    380       6.4765      0.00000
    381       6.5139      0.00000
    382       6.5820      0.00000
```

Its potentials at the atoms were these, and are compared with those of the old charge's relaxed cell. Its atoms are O 1 to 48, Fe 49 to 64, Ni 65 to 79 and Cu 80 to 96.

```
       1 -73.4128       2 -74.0124       3 -73.4693       4 -73.4452       5 -73.9947
       6 -73.9764       7 -73.9524       8 -73.4092       9 -73.7390      10 -73.9254
      11 -73.9857      12 -73.9771      13 -73.7270      14 -74.0690      15 -73.5993
      16 -73.8877      17 -73.9611      18 -73.9240      19 -73.6127      20 -73.6133
      21 -73.7106      22 -73.7685      23 -73.9546      24 -73.9652      25 -73.3741
      26 -73.9882      27 -73.4895      28 -73.4868      29 -73.9994      30 -73.9768
      31 -73.9330      32 -73.6202      33 -73.7328      34 -73.9340      35 -73.9879
      36 -73.9714      37 -73.7403      38 -74.0933      39 -73.6593      40 -73.8730
      41 -73.9651      42 -73.9263      43 -73.8693      44 -73.5972      45 -73.6716
      46 -73.7396      47 -73.9602      48 -73.9477      49 -51.6869      50 -51.4400
      51 -51.7747      52 -51.7755      53 -51.8037      54 -51.0543      55 -51.6886
      56 -51.7182      57 -51.7208      58 -51.6690      59 -51.7727      60 -51.7776
      61 -51.7913      62 -51.1725      63 -51.6768      64 -51.7196      65 -91.6051
      66 -91.4836      67 -91.8572      68 -91.9605      69 -91.5527      70 -91.5643
      71 -91.8257      72 -91.7116      73 -91.4233      74 -91.4497      75 -91.8621
      76 -91.8957      77 -91.6804      78 -91.5419      79 -91.8245      80 -69.5819
      81 -70.5517      82 -70.3990      83 -70.5178      84 -70.4680      85 -70.5515
      86 -70.4235      87 -70.5114      88 -70.4364      89 -70.5495      90 -70.4046
      91 -70.5221      92 -70.4708      93 -70.5529      94 -70.4260      95 -70.5043
      96 -70.4213
```

Here p = 0.000, and C = −0.069 V with a scatter of 0.156 V, so the correction is 0.000 − 0.2247 × (0.000)² + 0.2247 × (−1.000)² − (−1.000)(−0.069) − (−1)(0.000) = +0.156 eV. Charge −1 then relaxes by (−943.0940 + (0.156)) − (−943.3941 + (0.052)) = 0.40 eV. At these atoms the electron is spread widely enough to count as a band's, so the defect's own relaxation energy may be larger than this.

The level is the difference of the two formation energies, 2.82 − (2.17) = 0.65 eV above the valence band. A carrier spread out at the other charge's atoms, so the marked energies may be only bounds, with no band shape.

| The carrier comes from or goes to the | Zero-phonon line (eV) | Absorption (eV) | Emission (eV) | Width at 300 K (eV) |
|---|---|---|---|---|
| conduction band | 1.00 − 0.65 = 0.34 | 0.34 + 0.40 = 0.74 ± 0.16 | 0.34 − 0.40 = −0.06 ± 0.17 or less (so no light) |  |
| valence band | 0.65 | 0.65 + 0.40 = 1.06 ± 0.17 or more | 0.65 − 0.40 = 0.25 ± 0.16 |  |

### The O interstitial (0/−1)

Among the native defects, the two relaxed states gave these values.

| State | E_defect − E_perfect (eV) | Far atoms' constant (V) | E_corr (eV) | E_f against the pure elements, at E_F = 0 (eV) |
|---|---|---|---|---|
| O interstitial at 0 | −5.967 | 0.000 | 0.000 | −0.29 |
| O interstitial at −1 | −0.264 | −0.125 | −0.060 | 0.12 |

At charge 0, with the atoms of charge −1, VASP ended with these iterations and levels, in eV.

```
       N       E                     dE             d eps       ncg     rms          rms(c)
...
DAV:  27    -0.956872722729E+03   -0.24978E-03   -0.61945E-03  2904   0.529E-01    0.373E-01
DAV:  28    -0.956872519001E+03    0.20373E-03   -0.23300E-03  1944   0.215E-01    0.336E-01
DAV:  29    -0.956872317530E+03    0.20147E-03   -0.60937E-04  1128   0.133E-01    0.325E-01
DAV:  30    -0.956871952918E+03    0.36461E-03   -0.14307E-03  1472   0.342E-01    0.237E-01
DAV:  31    -0.956871970199E+03   -0.17281E-04   -0.22784E-03  1760   0.276E-01    0.193E-01
DAV:  32    -0.956871964027E+03    0.61722E-05   -0.86822E-04  1128   0.115E-01
   1 F= -.95687196E+03 E0= -.95687184E+03  d E =-.238109E-03  mag=    -0.0000

  free  energy   TOTEN  =      -956.87196403 eV
  energy  without entropy=     -956.87172592  energy(sigma->0) =     -956.87184497

 spin component 1
 k-point     1 :       0.2300   -0.1880    0.0420
  band No.  band energies     occupation
    374       4.7755      1.00000
    375       4.8551      1.00000
    376       4.9843      1.00000
    377       5.1048      1.00000
    378       5.2002      1.00000
    379       5.2610      0.99726
    380       5.3395      0.00274
    381       6.4590      0.00000
    382       6.4817      0.00000
    383       6.5529      0.00000
    384       6.5842      0.00000
    385       6.6329      0.00000
 spin component 2
 k-point     1 :       0.2300   -0.1880    0.0420
  band No.  band energies     occupation
    374       4.7482      1.00000
    375       4.7659      1.00000
    376       4.9960      1.00000
    377       5.1059      1.00000
    378       5.1888      1.00000
    379       5.2664      1.00000
    380       5.8886      0.00000
    381       6.3590      0.00000
    382       6.4175      0.00000
    383       6.4698      0.00000
    384       6.5111      0.00000
    385       6.5309      0.00000
```

Its potentials at the atoms were these, and are compared with those of the old charge's relaxed cell. Its atoms are O 1 to 49, Fe 50 to 65, Ni 66 to 81 and Cu 82 to 97.

```
       1 -73.4372       2 -73.7684       3 -73.6116       4 -73.7799       5 -73.8642
       6 -73.9385       7 -73.6968       8 -73.1078       9 -73.4054      10 -73.8561
      11 -73.8265      12 -73.8649      13 -73.4313      14 -73.7130      15 -73.8252
      16 -73.4201      17 -73.8933      18 -74.0477      19 -73.7017      20 -73.5652
      21 -73.4370      22 -74.0214      23 -73.8611      24 -73.9957      25 -73.4358
      26 -73.7568      27 -73.5827      28 -73.7776      29 -73.8433      30 -73.8475
      31 -73.5951      32 -73.4837      33 -73.4075      34 -73.9100      35 -73.8283
      36 -73.8814      37 -73.4339      38 -73.7554      39 -73.5687      40 -73.4295
      41 -73.8459      42 -74.0019      43 -73.7248      44 -73.5839      45 -73.4400
      46 -74.0018      47 -73.8724      48 -73.9815      49 -73.5360      50 -51.5219
      51 -51.4887      52 -51.6950      53 -51.7504      54 -51.5048      55 -51.7241
      56 -51.7722      57 -51.7056      58 -51.5239      59 -51.5392      60 -51.6895
      61 -51.5798      62 -51.5048      63 -51.6803      64 -51.7858      65 -51.7273
      66 -91.6002      67 -91.3529      68 -91.4233      69 -91.6371      70 -91.6320
      71 -91.3376      72 -91.5076      73 -91.7305      74 -91.6992      75 -91.3252
      76 -91.4215      77 -91.6443      78 -91.5359      79 -91.3694      80 -91.5210
      81 -91.7257      82 -70.3402      83 -70.5217      84 -70.2933      85 -71.3722
      86 -70.3033      87 -71.5803      88 -70.3026      89 -70.8504      90 -70.3388
      91 -70.6424      92 -70.2947      93 -71.3905      94 -70.3649      95 -70.6496
      96 -70.3180      97 -70.8844
```

Here p = 0.711, and C = 0.064 V with a scatter of 0.094 V, so the correction is −0.060 − 0.2247 × (−0.289)² + 0.2247 × (0.711)² − (0.711)(0.064) − (+1)(−0.125) = +0.114 eV. Charge 0 then relaxes by (−956.8718 + (0.114)) − (−957.0635 + (0.000)) = 0.31 eV.

At charge −1, with the atoms of charge 0, VASP ended with these iterations and levels, in eV.

```
       N       E                     dE             d eps       ncg     rms          rms(c)
...
DAV:  22    -0.951145489203E+03   -0.46480E-02   -0.69421E-02  2328   0.113E+00    0.702E-01
DAV:  23    -0.951146205192E+03   -0.71599E-03   -0.14424E-02  1976   0.548E-01    0.553E-01
DAV:  24    -0.951145513552E+03    0.69164E-03   -0.74131E-03  2712   0.746E-01    0.373E-01
DAV:  25    -0.951145573216E+03   -0.59664E-04   -0.52046E-03  2464   0.336E-01    0.266E-01
DAV:  26    -0.951145797258E+03   -0.22404E-03   -0.48585E-03  2568   0.483E-01    0.306E-01
DAV:  27    -0.951145885329E+03   -0.88071E-04   -0.65394E-04  1048   0.201E-01
   1 F= -.95114589E+03 E0= -.95114589E+03  d E =-.254882E-24  mag=     1.0000

  free  energy   TOTEN  =      -951.14588533 eV
  energy  without entropy=     -951.14588533  energy(sigma->0) =     -951.14588533

 spin component 1
 k-point     1 :       0.2300   -0.1880    0.0420
  band No.  band energies     occupation
    375       5.0128      1.00000
    376       5.0610      1.00000
    377       5.0974      1.00000
    378       5.3024      1.00000
    379       5.6028      1.00000
    380       5.8536      1.00000
    381       6.2826      0.00000
    382       6.3120      0.00000
    383       6.4466      0.00000
    384       6.5317      0.00000
    385       6.5452      0.00000
    386       6.5841      0.00000
 spin component 2
 k-point     1 :       0.2300   -0.1880    0.0420
  band No.  band energies     occupation
    374       4.9789      1.00000
    375       5.0218      1.00000
    376       5.1028      1.00000
    377       5.1393      1.00000
    378       5.4680      1.00000
    379       6.1787      1.00000
    380       6.4901      0.00000
    381       6.5539      0.00000
    382       6.6440      0.00000
    383       6.6826      0.00000
    384       6.7403      0.00000
    385       6.7557      0.00000
```

Its potentials at the atoms were these, and are compared with those of the old charge's relaxed cell. Its atoms are O 1 to 49, Fe 50 to 65, Ni 66 to 81 and Cu 82 to 97.

```
       1 -73.7945       2 -74.1324       3 -73.4422       4 -73.8515       5 -73.8587
       6 -73.7723       7 -74.0305       8 -73.3463       9 -73.7796      10 -73.4718
      11 -73.8241      12 -73.5968      13 -73.7856      14 -74.0823      15 -73.1933
      16 -73.5942      17 -73.8206      18 -73.4842      19 -74.0348      20 -73.6273
      21 -73.8008      22 -73.7060      23 -73.7836      24 -73.6854      25 -73.7923
      26 -74.1170      27 -73.4265      28 -73.8508      29 -73.8383      30 -73.6985
      31 -73.9658      32 -73.5785      33 -73.7797      34 -73.4893      35 -73.8225
      36 -73.6096      37 -73.7877      38 -74.1122      39 -73.2716      40 -73.6010
      41 -73.7899      42 -73.6876      43 -74.0533      44 -73.6945      45 -73.7992
      46 -73.7060      47 -73.7793      48 -73.6876      49 -72.5417      50 -51.8569
      51 -51.0969      52 -51.5832      53 -51.5821      54 -51.8417      55 -51.4376
      56 -51.5058      57 -51.4439      58 -51.8576      59 -51.2892      60 -51.5914
      61 -51.4435      62 -51.8414      63 -51.4158      64 -51.5162      65 -51.4893
      66 -91.9220      67 -91.7334      68 -91.3655      69 -91.8956      70 -91.8736
      71 -91.7435      72 -91.3241      73 -91.9668      74 -91.9380      75 -91.7331
      76 -91.3617      77 -91.8976      78 -91.9020      79 -91.7521      80 -91.3372
      81 -91.9600      82 -70.5279      83 -70.2194      84 -70.4699      85 -70.5715
      86 -70.4787      87 -70.2162      88 -70.4722      89 -70.2578      90 -70.5126
      91 -70.2844      92 -70.4722      93 -70.6862      94 -70.5023      95 -70.1540
      96 -70.4665      97 -70.2636
```

Here p = 0.000, and C = −0.069 V with a scatter of 0.088 V, so the correction is 0.000 − 0.2247 × (0.000)² + 0.2247 × (−1.000)² − (−1.000)(−0.069) − (−1)(0.000) = +0.155 eV. Charge −1 then relaxes by (−951.1459 + (0.155)) − (−951.3606 + (−0.060)) = 0.43 eV.

The level is the difference of the two formation energies, 0.12 − (−0.29) = 0.41 eV above the valence band. Between the two relaxed structures the atoms move by ΔQ = √(Σ m Δr²) = 2.23 amu^½ Å, and the furthest by 0.24 Å. ΔQ counts only the supercell's atoms, so the frequency takes the relaxation energies E′ before any correction, 0.192 eV at charge 0 and 0.215 eV at −1. Taking that one coordinate as harmonic, ħω = ħ√(2E′)/ΔQ is then 18.0 and 19.0 meV. The Huang–Rhys factors, the corrected energies over those, are 17.0 and 22.6. An emission band's width is √(8 ln 2) S_g ħω_g √(coth(ħω_e/2kT)/S_e), where g is the state that it ends in and e the one that it starts from.

| The carrier comes from or goes to the | Zero-phonon line (eV) | Absorption (eV) | Emission (eV) | Width at 300 K (eV) |
|---|---|---|---|---|
| conduction band | 1.00 − 0.41 = 0.59 | 0.59 + 0.31 = 0.89 ± 0.20 | 0.59 − 0.43 = 0.16 ± 0.10 | 0.42 |
| valence band | 0.41 | 0.41 + 0.43 = 0.84 ± 0.10 | 0.41 − 0.31 = 0.10 ± 0.20 | 0.26 |

### The Fe-on-Cu antisite (+1/0)

Among the native defects, the two relaxed states gave these values.

| State | E_defect − E_perfect (eV) | Far atoms' constant (V) | E_corr (eV) | E_f against the pure elements, at E_F = 0 (eV) |
|---|---|---|---|---|
| Fe-on-Cu antisite at +1 | −8.480 | 0.035 | 0.030 | −1.58 |
| Fe-on-Cu antisite at 0 | −2.489 | 0.000 | 0.000 | −0.85 |

At charge +1, with the atoms of charge 0, VASP ended with these iterations and levels, in eV.

```
       N       E                     dE             d eps       ncg     rms          rms(c)
...
DAV:  24    -0.959354064468E+03   -0.22625E-02   -0.13986E-02  2584   0.521E-01    0.426E-01
DAV:  25    -0.959357552798E+03   -0.34883E-02   -0.21237E-02  2728   0.480E-01    0.303E-01
DAV:  26    -0.959358113869E+03   -0.56107E-03   -0.50489E-03  2048   0.294E-01    0.284E-01
DAV:  27    -0.959357897497E+03    0.21637E-03   -0.50554E-03  2672   0.234E-01    0.183E-01
DAV:  28    -0.959358214183E+03   -0.31669E-03   -0.32685E-03  2352   0.184E-01    0.153E-01
DAV:  29    -0.959358371172E+03   -0.15699E-03   -0.58536E-04  1032   0.127E-01
   1 F= -.95935837E+03 E0= -.95935837E+03  d E =-.347130E-13  mag=     4.0000

  free  energy   TOTEN  =      -959.35837117 eV
  energy  without entropy=     -959.35837117  energy(sigma->0) =     -959.35837117

 spin component 1
 k-point     1 :       0.2300   -0.1880    0.0420
  band No.  band energies     occupation
    371       4.8663      1.00000
    372       4.8766      1.00000
    373       4.9208      1.00000
    374       5.2214      1.00000
    375       5.3204      1.00000
    376       5.3816      1.00000
    377       6.4809      0.00000
    378       6.5109      0.00000
    379       6.5819      0.00000
    380       6.5942      0.00000
    381       6.6689      0.00000
    382       6.6784      0.00000
 spin component 2
 k-point     1 :       0.2300   -0.1880    0.0420
  band No.  band energies     occupation
    367       4.7952      1.00000
    368       4.9048      1.00000
    369       4.9120      1.00000
    370       5.2406      1.00000
    371       5.3182      1.00000
    372       5.3931      1.00000
    373       5.8622      0.00000
    374       6.1414      0.00000
    375       6.2207      0.00000
    376       6.2613      0.00000
    377       6.2872      0.00000
    378       6.4580      0.00000
```

Its potentials at the atoms were these, and are compared with those of the old charge's relaxed cell. Its atoms are O 1 to 48, Fe 49 to 65, Ni 66 to 81 and Cu 82 to 96.

```
       1 -73.5493       2 -73.6953       3 -73.9379       4 -73.9761       5 -73.7866
       6 -74.0938       7 -73.8142       8 -73.8986       9 -73.3629      10 -74.2854
      11 -73.7931      12 -73.9098      13 -73.5719      14 -73.6912      15 -73.9133
      16 -74.1344      17 -73.7974      18 -73.8285      19 -73.7508      20 -73.8475
      21 -73.3652      22 -74.0947      23 -73.7189      24 -73.8350      25 -73.5492
      26 -73.6959      27 -73.8176      28 -73.9750      29 -73.8272      30 -73.9216
      31 -73.7972      32 -73.8322      33 -73.3651      34 -74.2813      35 -73.7917
      36 -73.9074      37 -73.5713      38 -73.6922      39 -73.8417      40 -74.1399
      41 -73.7534      42 -73.8486      43 -73.7588      44 -73.7515      45 -73.3669
      46 -74.0969      47 -73.7189      48 -73.8413      49 -51.4827      50 -52.2209
      51 -51.6732      52 -51.6705      53 -49.7376      54 -51.4983      55 -52.0030
      56 -51.6090      57 -51.5913      58 -51.4823      59 -51.9626      60 -51.6744
      61 -51.6418      62 -51.4986      63 -51.8757      64 -51.6099      65 -51.6035
      66 -91.8591      67 -91.3565      68 -91.8136      69 -91.9540      70 -91.9682
      71 -91.3518      72 -91.7546      73 -91.8709      74 -91.8591      75 -91.3417
      76 -91.8056      77 -91.9545      78 -91.8797      79 -91.3700      80 -91.7564
      81 -91.8711      82 -70.1966      83 -70.1478      84 -70.9459      85 -70.1785
      86 -70.5286      87 -70.1454      88 -70.6829      89 -70.2051      90 -70.9331
      91 -70.1477      92 -70.9014      93 -70.1682      94 -70.5440      95 -70.1447
      96 -70.7307
```

Here p = 0.000, and C = 0.037 V with a scatter of 0.104 V, so the correction is 0.000 − 0.2247 × (0.000)² + 0.2247 × (1.000)² − (1.000)(0.037) − (+1)(0.000) = +0.187 eV. Charge +1 then relaxes by (−959.3584 + (0.187)) − (−959.5758 + (0.030)) = 0.37 eV.

At charge 0, with the atoms of charge +1, VASP ended with these iterations and levels, in eV.

```
       N       E                     dE             d eps       ncg     rms          rms(c)
...
DAV:  22    -0.953453464684E+03   -0.25887E-02   -0.24083E-02  2304   0.100E+00    0.797E-01
DAV:  23    -0.953454479755E+03   -0.10151E-02   -0.17880E-02  2680   0.546E-01    0.678E-01
DAV:  24    -0.953454932927E+03   -0.45317E-03   -0.93667E-03  2320   0.721E-01    0.524E-01
DAV:  25    -0.953454381197E+03    0.55173E-03   -0.10527E-02  2872   0.541E-01    0.232E-01
DAV:  26    -0.953454555855E+03   -0.17466E-03   -0.55086E-03  2752   0.253E-01    0.161E-01
DAV:  27    -0.953454632077E+03   -0.76222E-04   -0.59487E-04   968   0.120E-01
   1 F= -.95345463E+03 E0= -.95345463E+03  d E =-.323541E-12  mag=     3.0000

  free  energy   TOTEN  =      -953.45463208 eV
  energy  without entropy=     -953.45463208  energy(sigma->0) =     -953.45463208

 spin component 1
 k-point     1 :       0.2300   -0.1880    0.0420
  band No.  band energies     occupation
    371       4.8678      1.00000
    372       4.9380      1.00000
    373       5.0183      1.00000
    374       5.0941      1.00000
    375       5.1445      1.00000
    376       5.2222      1.00000
    377       6.3060      0.00000
    378       6.3344      0.00000
    379       6.4518      0.00000
    380       6.4926      0.00000
    381       6.5026      0.00000
    382       6.5570      0.00000
 spin component 2
 k-point     1 :       0.2300   -0.1880    0.0420
  band No.  band energies     occupation
    368       4.9329      1.00000
    369       5.0146      1.00000
    370       5.0964      1.00000
    371       5.1537      1.00000
    372       5.2296      1.00000
    373       6.1777      1.00000
    374       6.4357      0.00000
    375       6.5052      0.00000
    376       6.5318      0.00000
    377       6.6017      0.00000
    378       6.6193      0.00000
    379       6.6327      0.00000
```

Its potentials at the atoms were these, and are compared with those of the old charge's relaxed cell. Its atoms are O 1 to 48, Fe 49 to 65, Ni 66 to 81 and Cu 82 to 96.

```
       1 -73.7947       2 -74.0932       3 -73.4940       4 -73.9001       5 -73.9157
       6 -73.8924       7 -73.9835       8 -73.6324       9 -73.7695      10 -73.6487
      11 -73.8995      12 -73.7826      13 -73.7812      14 -74.0835      15 -73.4071
      16 -73.7365      17 -73.9223      18 -73.7913      19 -74.0156      20 -73.7709
      21 -73.7678      22 -73.8204      23 -73.8333      24 -73.7905      25 -73.7956
      26 -74.0973      27 -73.4432      28 -73.9041      29 -73.9695      30 -73.7408
      31 -73.9854      32 -73.6718      33 -73.7708      34 -73.6299      35 -73.9021
      36 -73.7707      37 -73.7823      38 -74.0792      39 -73.4573      40 -73.7337
      41 -73.8701      42 -73.8133      43 -74.0279      44 -73.6565      45 -73.7686
      46 -73.8245      47 -73.8354      48 -73.7847      49 -51.8358      50 -51.0404
      51 -51.6899      52 -51.6823      53 -48.6241      54 -51.8250      55 -51.6941
      56 -51.6149      57 -51.5765      58 -51.8362      59 -51.2067      60 -51.6890
      61 -51.6469      62 -51.8257      63 -51.3848      64 -51.6070      65 -51.6061
      66 -91.9665      67 -91.7199      68 -91.4883      69 -91.9485      70 -91.9346
      71 -91.7254      72 -91.4872      73 -91.9972      74 -91.9857      75 -91.7117
      76 -91.4903      77 -91.9475      78 -91.9062      79 -91.7311      80 -91.4867
      81 -91.9996      82 -70.5020      83 -70.4533      84 -70.3969      85 -70.4795
      86 -70.2703      87 -70.4446      88 -70.3803      89 -70.5132      90 -70.3503
      91 -70.4534      92 -70.3605      93 -70.4671      94 -70.2928      95 -70.4455
      96 -70.3927
```

Here p = −0.711, and C = −0.078 V with a scatter of 0.147 V, so the correction is 0.030 − 0.2247 × (0.289)² + 0.2247 × (−0.711)² − (−0.711)(−0.078) − (−1)(0.035) = +0.104 eV. Charge 0 then relaxes by (−953.4546 + (0.104)) − (−953.5848 + (0.000)) = 0.23 eV. At these atoms the electron is spread widely enough to count as a band's, so the defect's own relaxation energy may be larger than this.

The level is the difference of the two formation energies, −0.85 − (−1.58) = 0.73 eV above the valence band. At charge 0 an electron is on a host Fe 4.3 Å away. A carrier spread out at the other charge's atoms, so the marked energies may be only bounds, with no band shape.

| The carrier comes from or goes to the | Zero-phonon line (eV) | Absorption (eV) | Emission (eV) | Width at 300 K (eV) |
|---|---|---|---|---|
| conduction band | 1.00 − 0.73 = 0.27 | 0.27 + 0.37 = 0.65 ± 0.11 | 0.27 − 0.23 = 0.04 ± 0.13 or less |  |
| valence band | 0.73 | 0.73 + 0.23 = 0.96 ± 0.13 or more | 0.73 − 0.37 = 0.35 ± 0.11 |  |

### The Ni-on-Cu antisite (+1/0)

Among the native defects, the two relaxed states gave these values.

| State | E_defect − E_perfect (eV) | Far atoms' constant (V) | E_corr (eV) | E_f against the pure elements, at E_F = 0 (eV) |
|---|---|---|---|---|
| Ni-on-Cu antisite at +1 | −5.350 | 0.012 | 0.053 | −0.36 |
| Ni-on-Cu antisite at 0 | 0.239 | 0.000 | 0.000 | −0.06 |

At charge +1, with the atoms of charge 0, VASP ended with these iterations and levels, in eV.

```
       N       E                     dE             d eps       ncg     rms          rms(c)
DAV:   1    -0.956357693655E+03   -0.95636E+03   -0.11121E-02   840   0.272E-01    0.574E-01
DAV:   2    -0.956357308556E+03    0.38510E-03   -0.12164E-03   872   0.164E-01    0.495E-01
DAV:   3    -0.956357173696E+03    0.13486E-03   -0.82489E-04   872   0.702E-02
   1 F= -.95635717E+03 E0= -.95635694E+03  d E =-.475032E-03  mag=     2.0000

  free  energy   TOTEN  =      -956.35717370 eV
  energy  without entropy=     -956.35669866  energy(sigma->0) =     -956.35693618

 spin component 1
 k-point     1 :       0.2300   -0.1880    0.0420
  band No.  band energies     occupation
    371       4.7660      1.00000
    372       4.8352      1.00000
    373       4.9059      1.00000
    374       5.0855      1.00000
    375       5.1785      1.00000
    376       5.2428      1.00000
    377       6.4387      0.00000
    378       6.4575      0.00000
    379       6.5399      0.00000
    380       6.5671      0.00000
    381       6.6265      0.00000
    382       6.6501      0.00000
 spin component 2
 k-point     1 :       0.2300   -0.1880    0.0420
  band No.  band energies     occupation
    369       4.8181      1.00000
    370       4.8573      1.00000
    371       4.9546      1.00000
    372       5.1552      1.00000
    373       5.2310      1.00000
    374       5.3091      0.99408
    375       5.3803      0.00592
    376       6.2993      0.00000
    377       6.3625      0.00000
    378       6.4123      0.00000
    379       6.4976      0.00000
    380       6.5344      0.00000
```

Its potentials at the atoms were these, and are compared with those of the old charge's relaxed cell. Its atoms are O 1 to 48, Fe 49 to 64, Ni 65 to 81 and Cu 82 to 96.

```
       1 -73.5239       2 -73.7756       3 -74.0038       4 -73.9139       5 -73.8124
       6 -74.1856       7 -73.7206       8 -73.6454       9 -73.4541      10 -74.0808
      11 -73.8157      12 -73.9232      13 -73.5139      14 -73.7651      15 -73.6754
      16 -73.8395      17 -73.7926      18 -73.8116      19 -73.7337      20 -73.6455
      21 -73.4621      22 -74.0891      23 -73.7646      24 -73.8793      25 -73.5236
      26 -73.7848      27 -73.8077      28 -73.9121      29 -73.8415      30 -73.9579
      31 -73.7216      32 -73.6476      33 -73.4476      34 -74.0562      35 -73.8159
      36 -73.8975      37 -73.5122      38 -73.7672      39 -73.6879      40 -73.8401
      41 -73.7882      42 -73.8229      43 -73.7331      44 -73.6300      45 -73.4500
      46 -74.1126      47 -73.7552      48 -73.9057      49 -51.5468      50 -51.7758
      51 -51.7320      52 -51.6947      53 -51.5348      54 -51.9299      55 -51.6210
      56 -51.6270      57 -51.5428      58 -51.7762      59 -51.7338      60 -51.6691
      61 -51.5320      62 -51.8344      63 -51.6159      64 -51.6384      65 -91.8062
      66 -91.3960      67 -91.7124      68 -91.8003      69 -92.1991      70 -91.7937
      71 -91.3922      72 -91.5944      73 -91.8072      74 -91.8189      75 -91.3940
      76 -91.7218      77 -91.8010      78 -91.7836      79 -91.3973      80 -91.5999
      81 -91.8056      82 -70.3161      83 -70.2967      84 -70.9342      85 -70.2851
      86 -70.4812      87 -70.3094      88 -70.6260      89 -70.3479      90 -70.6859
      91 -70.2594      92 -70.6960      93 -70.2976      94 -70.5461      95 -70.2545
      96 -70.8124
```

Here p = 0.000, and C = 0.056 V with a scatter of 0.119 V, so the correction is 0.000 − 0.2247 × (0.000)² + 0.2247 × (1.000)² − (1.000)(0.056) − (+1)(0.000) = +0.169 eV. Charge +1 then relaxes by (−956.3569 + (0.169)) − (−956.4464 + (0.053)) = 0.21 eV.

At charge 0, with the atoms of charge +1, VASP ended with these iterations and levels, in eV.

```
       N       E                     dE             d eps       ncg     rms          rms(c)
...
DAV:  27    -0.950547193720E+03   -0.11916E-03   -0.39712E-03  1840   0.258E-01    0.272E-01
DAV:  28    -0.950547693296E+03   -0.49958E-03   -0.71130E-03  2520   0.277E-01    0.219E-01
DAV:  29    -0.950548935595E+03   -0.12423E-02   -0.90676E-03  2104   0.333E-01    0.178E-01
DAV:  30    -0.950550024459E+03   -0.10889E-02   -0.61333E-03  2128   0.196E-01    0.222E-01
DAV:  31    -0.950550303599E+03   -0.27914E-03   -0.12013E-03  1088   0.912E-02    0.226E-01
DAV:  32    -0.950550250994E+03    0.52605E-04   -0.12343E-04   872   0.412E-02
   1 F= -.95055025E+03 E0= -.95055025E+03  d E =-.212067E-19  mag=     1.0000

  free  energy   TOTEN  =      -950.55025099 eV
  energy  without entropy=     -950.55025099  energy(sigma->0) =     -950.55025099

 spin component 1
 k-point     1 :       0.2300   -0.1880    0.0420
  band No.  band energies     occupation
    371       5.0106      1.00000
    372       5.0538      1.00000
    373       5.1227      1.00000
    374       5.1723      1.00000
    375       5.2806      1.00000
    376       5.3403      1.00000
    377       6.3151      0.00000
    378       6.3226      0.00000
    379       6.4607      0.00000
    380       6.5563      0.00000
    381       6.5997      0.00000
    382       6.6240      0.00000
 spin component 2
 k-point     1 :       0.2300   -0.1880    0.0420
  band No.  band energies     occupation
    370       5.1429      1.00000
    371       5.1928      1.00000
    372       5.2617      1.00000
    373       5.3333      1.00000
    374       5.6464      1.00000
    375       5.7150      1.00000
    376       6.4362      0.00000
    377       6.4958      0.00000
    378       6.5626      0.00000
    379       6.5751      0.00000
    380       6.6216      0.00000
    381       6.6580      0.00000
```

Its potentials at the atoms were these, and are compared with those of the old charge's relaxed cell. Its atoms are O 1 to 48, Fe 49 to 64, Ni 65 to 81 and Cu 82 to 96.

```
       1 -73.8185       2 -74.0897       3 -73.1628       4 -73.9467       5 -73.7926
       6 -73.3599       7 -74.0273       8 -73.7162       9 -73.7658      10 -73.8494
      11 -73.7609      12 -73.6658      13 -73.8345      14 -74.0856      15 -73.5860
      16 -73.9678      17 -73.8450      18 -73.7339      19 -74.0370      20 -73.7920
      21 -73.7713      22 -73.8376      23 -73.8085      24 -73.6859      25 -73.8169
      26 -74.0911      27 -73.5146      28 -73.9395      29 -73.8198      30 -73.6662
      31 -74.0290      32 -73.7321      33 -73.7699      34 -73.8577      35 -73.7769
      36 -73.6734      37 -73.8305      38 -74.0816      39 -73.5926      40 -73.9705
      41 -73.8271      42 -73.7472      43 -74.0389      44 -73.7692      45 -73.7718
      46 -73.8322      47 -73.8056      48 -73.6694      49 -51.8334      50 -51.6665
      51 -51.4897      52 -51.4865      53 -51.8348      54 -51.5433      55 -51.5906
      56 -51.5726      57 -51.8328      58 -51.6520      59 -51.4800      60 -51.5608
      61 -51.8353      62 -51.6770      63 -51.5884      64 -51.5756      65 -92.0053
      66 -91.7341      67 -91.4706      68 -92.0151      69 -89.0545      70 -92.0336
      71 -91.7366      72 -91.5867      73 -92.0296      74 -92.0075      75 -91.7336
      76 -91.4722      77 -92.0179      78 -92.0343      79 -91.7380      80 -91.5845
      81 -92.0280      82 -70.4478      83 -70.3938      84 -70.3221      85 -70.4416
      86 -70.2739      87 -70.4189      88 -70.2876      89 -70.4511      90 -70.3543
      91 -70.3994      92 -70.2960      93 -70.4346      94 -70.2713      95 -70.4174
      96 -70.3257
```

Here p = −0.711, and C = −0.043 V with a scatter of 0.081 V, so the correction is 0.053 − 0.2247 × (0.289)² + 0.2247 × (−0.711)² − (−0.711)(−0.043) − (−1)(0.012) = +0.129 eV. Charge 0 then relaxes by (−950.5503 + (0.129)) − (−950.8574 + (0.000)) = 0.44 eV.

The level is the difference of the two formation energies, −0.06 − (−0.36) = 0.30 eV above the valence band. Between the two relaxed structures the atoms move by ΔQ = √(Σ m Δr²) = 1.27 amu^½ Å, and the furthest by 0.09 Å. ΔQ counts only the supercell's atoms, so the frequency takes the relaxation energies E′ before any correction, 0.089 eV at charge +1 and 0.307 eV at 0. Taking that one coordinate as harmonic, ħω = ħ√(2E′)/ΔQ is then 21.5 and 39.8 meV. The Huang–Rhys factors, the corrected energies over those, are 9.6 and 11.0. An emission band's width is √(8 ln 2) S_g ħω_g √(coth(ħω_e/2kT)/S_e), where g is the state that it ends in and e the one that it starts from.

| The carrier comes from or goes to the | Zero-phonon line (eV) | Absorption (eV) | Emission (eV) | Width at 300 K (eV) |
|---|---|---|---|---|
| conduction band | 1.00 − 0.30 = 0.70 | 0.70 + 0.21 = 0.90 ± 0.15 | 0.70 − 0.44 = 0.26 ± 0.13 | 0.53 |
| valence band | 0.30 | 0.30 + 0.44 = 0.74 ± 0.13 | 0.30 − 0.21 = 0.10 ± 0.15 | 0.18 |

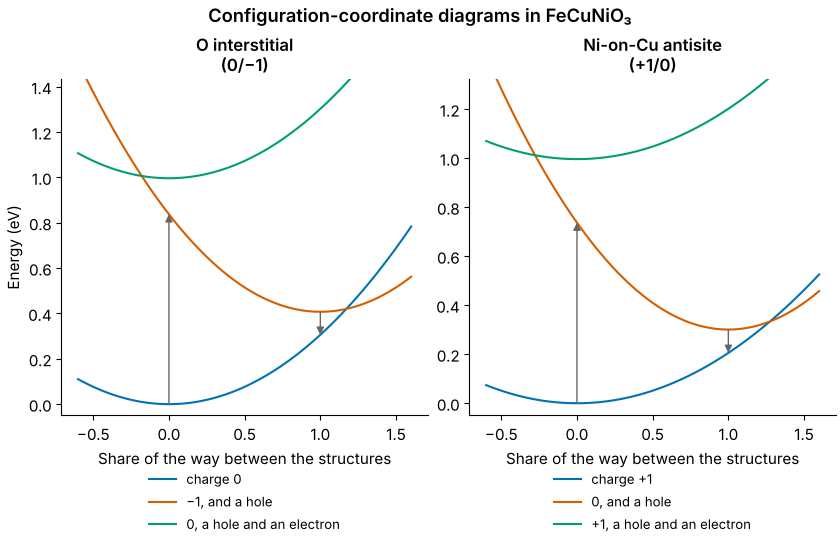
For two transitions that have a band shape, each charge state's energy along the straight line between the two relaxed structures, drawn as a parabola through its two calculated points. The arrow up is absorption of an electron from the valence band into the defect, and any arrow down is emission as a hole is caught. The green curve is the blue one raised by the gap.

### Limits

Only two points fix each parabola, so a large change of structure is described roughly. No transition's strength was calculated, nor the rate at which it would pass without light, so these are where bands would lie and not how bright they would be. An absorption above the gap would be hidden by the crystal's own. The error bars leave out the cell's size and the functional.
